# Simulated properties of MnAsTe4F, polymorph S1

The nominal charges in MnAsTe4F are Mn +4, As +5, Te -2 and F -1. A structure search gave the polymorphs and their orderings their names. “The learned potential” is the interatomic potential of that search. PET-MAD and PET-OMat are open learned potentials, and are named wherever they're used. Our DFT code, like VASP, is a plane-wave DFT code. These logs supplement a report on the compound, whose other calculations supply the inputs that aren't derived here.

S1, an ordered state, as relaxed in r²SCAN+rVV10 with no U, in fractional coordinates:
P21/m; a 9.809, b 4.053, c 10.329, α 90.0, β 114.9, γ 90.0
Mn 2e 0.958 0.750 0.353
Te 2e 0.162 0.750 0.913
Te 2e 0.745 0.250 0.625
Te 2e 0.641 0.750 0.303
Te 2e 0.224 0.250 0.159
As 2e 0.580 0.250 0.113
F 2e 0.968 0.250 0.421
Mn has 7 Te/F at 2.13–3.21 Å; As has 3 Te at 2.66–2.71 Å; Te–Te contacts of 2.93–3.10 Å.
By those neighbours, the Mn polyhedra share edges with one another and form chains; the As polyhedra share corners with one another and form chains. All the bonds between cations and anions together form isolated groups and chains.

A calculation below may use another cell or other axes, or relax the structure again.

## The Hubbard U of MnAsTe4F, polymorph S1

Semilocal functionals spread the electrons of a partly filled d or f shell too far, because each electron partly repels itself. DFT+U adds a penalty on fractional occupations of that shell, and its strength U has to come from somewhere. Here it is calculated in two ways, in VASP 6.6.1 with r²SCAN.

The structure is polymorph S1. These are its lattice vectors in Å, and its atoms with their fractional coordinates:

```
   0.0000   -4.0531    0.0000
  -9.8094    0.0000   -0.0229
   4.3647    0.0000   -9.3615
1 F 0.2500 0.0318 0.5791
2 F 0.7500 0.9682 0.4209
3 Mn 0.7500 0.0421 0.6469
4 Mn 0.2500 0.9579 0.3531
5 As 0.2500 0.4203 0.8867
6 As 0.7500 0.5797 0.1133
7 Te 0.7500 0.8383 0.0870
8 Te 0.2500 0.2550 0.3750
9 Te 0.7500 0.3591 0.6965
10 Te 0.2500 0.7757 0.8407
11 Te 0.7500 0.7450 0.6250
12 Te 0.2500 0.1617 0.9130
13 Te 0.2500 0.6409 0.3035
14 Te 0.7500 0.2243 0.1593
```

### The U that matches a hybrid functional

A hybrid functional removes part of the same self-interaction error as a U does, with no parameter for each element. So one way to fix U is to ask at which value r²SCAN+U leaves the same moment on the open shell as HSE06 does. That moment measures how far the shell's electrons are shared with its neighbours. All these runs have the cell of 14 atoms, a 3×2×2 k-mesh and a cutoff of 500 eV, so that they can be compared directly. The U has Dudarev's form, in which it stands for U − J. Every run starts from the orbitals at U = 4 eV, directly or through its neighbours in U, and is restarted if it doesn't settle, sometimes from free atoms. The inputs shown are excerpts, and the cycles shown are the last start's last. HSE06 has PRECFOCK = Fast. In the tables of moments, ion 3 is Mn, ion 4 is Mn.

#### r²SCAN+U at U = 0 eV

```
DAV:   9    -0.280850227973E+03   -0.41527E-04   -0.89314E-05  3420   0.610E-02    0.151E-02
DAV:  10    -0.280850231168E+03   -0.31948E-05   -0.48214E-06  1660   0.323E-02
   1 F= -.28085023E+03 E0= -.28084952E+03  d E =-.142756E-02  mag=     9.8874

 magnetization (x)
# of ion       s       p       d       f       tot
    3        0.026   0.023   4.308   0.000   4.358
    4        0.026   0.023   4.308   0.000   4.358
```

| Spin | Highest filled level (eV) | Lowest empty level (eV) |
| --- | --- | --- |
| 1 | 5.1254 | 5.1717 |
| 2 | 5.1539 | 5.3204 |

The number of filled bands differs between k-points. A band crosses the Fermi level on this mesh, so there is no gap.

#### r²SCAN+U at U = 2 eV

```
DAV:  10    -0.279699832700E+03   -0.26336E-04   -0.25674E-05  2300   0.653E-02    0.105E-02
DAV:  11    -0.279699836552E+03   -0.38514E-05   -0.71541E-06  1650   0.467E-02
   1 F= -.27969984E+03 E0= -.27969957E+03  d E =-.538605E-03  mag=     9.9864

 magnetization (x)
# of ion       s       p       d       f       tot
    3        0.026   0.023   4.396   0.000   4.446
    4        0.026   0.023   4.396   0.000   4.446
```

| Spin | Highest filled level (eV) | Lowest empty level (eV) |
| --- | --- | --- |
| 1 | 5.1189 | 5.2900 |
| 2 | 5.0738 | 5.1781 |

The gap is 5.1781 − (5.1189) = 0.0592 eV.

#### r²SCAN+U at U = 4 eV

```
ENCUT = 500
LASPH = True
LMAXMIX = 6
EDIFF = 1.4e-05
ISMEAR = 0
SIGMA = 0.03
ISPIN = 2
LDAU = True
LDAUTYPE = 2
LDAUL = -1 2 -1 -1
LDAUU = 0 4 0 0
LDAUJ = 0 0 0 0
METAGGA = R2SCAN
ISTART = 0
ICHARG = 2
```

```
DAV:  17    -0.278674479048E+03    0.20276E-04   -0.68031E-05  3210   0.174E-01    0.172E-02
DAV:  18    -0.278674487036E+03   -0.79884E-05   -0.83016E-06  2000   0.587E-02
   1 F= -.27867449E+03 E0= -.27867431E+03  d E =-.361437E-03  mag=     9.9919

 magnetization (x)
# of ion       s       p       d       f       tot
    3        0.026   0.023   4.457   0.001   4.508
    4        0.026   0.023   4.457   0.001   4.508
```

| Spin | Highest filled level (eV) | Lowest empty level (eV) |
| --- | --- | --- |
| 1 | 5.1187 | 5.2798 |
| 2 | 5.0797 | 5.1888 |

The gap is 5.1888 − (5.1187) = 0.0701 eV.

#### r²SCAN+U at U = 6 eV

```
DAV:  10    -0.277744557972E+03   -0.15864E-04   -0.57959E-05  2750   0.848E-02    0.130E-02
DAV:  11    -0.277744557612E+03    0.36019E-06   -0.91974E-06  1950   0.581E-02
   1 F= -.27774456E+03 E0= -.27774442E+03  d E =-.271500E-03  mag=     9.9942

 magnetization (x)
# of ion       s       p       d       f       tot
    3        0.027   0.023   4.506   0.001   4.556
    4        0.027   0.023   4.506   0.001   4.556
```

| Spin | Highest filled level (eV) | Lowest empty level (eV) |
| --- | --- | --- |
| 1 | 5.1195 | 5.2735 |
| 2 | 5.0839 | 5.1967 |

The gap is 5.1967 − (5.1195) = 0.0772 eV.

#### r²SCAN+U at U = 8 eV

```
DAV:  10    -0.276891132801E+03   -0.27332E-04   -0.64003E-05  2860   0.837E-02    0.143E-02
DAV:  11    -0.276891132199E+03    0.60157E-06   -0.97437E-06  1990   0.473E-02
   1 F= -.27689113E+03 E0= -.27689102E+03  d E =-.215309E-03  mag=     9.9956

 magnetization (x)
# of ion       s       p       d       f       tot
    3        0.026   0.023   4.545   0.001   4.595
    4        0.026   0.023   4.545   0.001   4.595
```

| Spin | Highest filled level (eV) | Lowest empty level (eV) |
| --- | --- | --- |
| 1 | 5.1194 | 5.2682 |
| 2 | 5.0863 | 5.2018 |

The gap is 5.2018 − (5.1194) = 0.0824 eV.

#### r²SCAN+U at U = 10 eV

```
DAV:  10    -0.276101106460E+03   -0.30328E-04   -0.73215E-05  2950   0.885E-02    0.164E-02
DAV:  11    -0.276101108909E+03   -0.24496E-05   -0.12212E-05  2000   0.515E-02
   1 F= -.27610111E+03 E0= -.27610102E+03  d E =-.177745E-03  mag=     9.9965

 magnetization (x)
# of ion       s       p       d       f       tot
    3        0.026   0.023   4.577   0.001   4.627
    4        0.026   0.023   4.577   0.001   4.627
```

| Spin | Highest filled level (eV) | Lowest empty level (eV) |
| --- | --- | --- |
| 1 | 5.1189 | 5.2637 |
| 2 | 5.0879 | 5.2054 |

The gap is 5.2054 − (5.1189) = 0.0865 eV.

#### HSE06

```
ENCUT = 500
LASPH = True
LMAXMIX = 6
EDIFF = 5.6e-05
ISMEAR = 0
SIGMA = 0.03
ISPIN = 2
GGA = PE
LHFCALC = True
HFSCREEN = 0.20787
PRECFOCK = Fast
ISTART = 1
ICHARG = 0
```

```
DAV:   4    -0.864234642963E+02    0.16336E-06   -0.12404E-05  1640   0.713E-02    0.849E-02
DAV:   5    -0.864234647424E+02   -0.44611E-06   -0.95602E-06  1620   0.520E-02
   1 F= -.86423465E+02 E0= -.86423465E+02  d E =-.746876E-08  mag=    10.0000

 magnetization (x)
# of ion       s       p       d       f       tot
    3        0.019   0.021   4.391   0.000   4.431
    4        0.019   0.021   4.391   0.000   4.431
```

| Spin | Highest filled level (eV) | Lowest empty level (eV) |
| --- | --- | --- |
| 1 | 4.9358 | 5.2390 |
| 2 | 4.9097 | 5.1449 |

The gap is 5.1449 − (4.9358) = 0.2091 eV.

#### Matching

HSE06's gap is 0.2091 eV, and the scan's gaps run from 0.0000 to 0.0865 eV. No two neighbouring runs with a gap and HSE06's spin state lie on either side of it, so the gap fixes no U.

Mn's mean moment is 4.3910 μB in HSE06, and 4.3080 and 4.3960 at U = 0 and 2 eV. So U = 0 + 2 × (4.3910 − 4.3080) / (4.3960 − 4.3080) = 1.89 eV. Atom by atom the same working gives 1.89, 1.89, and those that match have a standard deviation of 0.00 eV. The moment changes by 0.0440 μB per eV there, so its last printed digit is worth 0.02 eV. In quadrature these give ± 0.02 eV, which is numerical only.

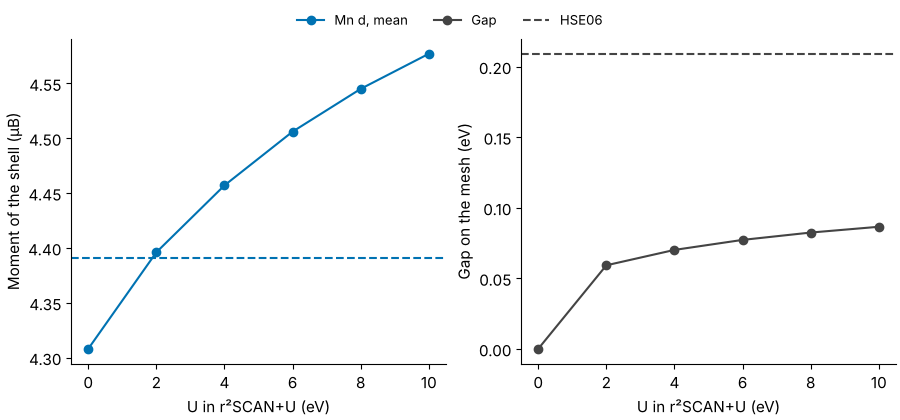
The open shell's moment (left) and the gap (right) in r²SCAN+U against U. The dashed lines are HSE06's values on the same cell and k-mesh.

### Linear response

The exact energy is straight between whole numbers of electrons, and a semilocal functional's is curved. DFT+U assumes that the same should hold for one shell. Linear response measures that curvature. The levels of one atom's shell are lowered by a small amount α, and the shell's electrons N are counted. With the density held the answer is χ₀ = dN/dα, which comes from the orbitals mixing anew, and in a metal also from their refilling. Once the density is self-consistent it is χ, which the electrons' repulsion has made smaller. Then U = 1/χ − 1/χ₀. In VASP the shift is LDAUTYPE = 3, whose LDAUU and LDAUJ lower the two spins' levels. It can't be joined with a U, so the state that answers is plain r²SCAN's. A meta-GGA's potential depends on the kinetic-energy density too, so that is held along with the density. The occupation matrices are held with them, which is why the bare count is read from the table of charges. Only the shifted atom's own answer is inverted, and not the matrix over all sites.

#### Mn (atom 3), in a cell of 14 atoms

The cell is the primitive one, which puts the shifted atom's nearest image 4.05 Å away, and the k-mesh is 7×3×3. The shifted atom is made a species of its own, so these outputs number the ions anew, with it as ion 1. Of the other Mn, ion 14 lies 3.45 Å from it.

The main lines of the ground state's input and its cycles, both from its last start if it needed several, the shell's occupation matrix for each spin, and the charges and moments:

```
ENCUT = 500
LASPH = True
LMAXMIX = 6
EDIFF = 2.8e-07
ISMEAR = 0
SIGMA = 0.1
ISPIN = 2
METAGGA = R2SCAN
LDAU = True
LDAUTYPE = 3
LDAUL = 2 -1 -1 -1 2
LDAUU = 0 0 0 0 0
LDAUJ = 0 0 0 0 0
ISTART = 0
ICHARG = 2
```

```
       N       E                     dE             d eps       ncg     rms          rms(c)
DAV:   1     0.113188007952E+04    0.11319E+04   -0.53589E+04 12360   0.339E+03
DAV:   2    -0.894970093111E+02   -0.12214E+04   -0.11376E+04 10545   0.112E+03
DAV:   3    -0.298003970490E+03   -0.20851E+03   -0.20049E+03 11880   0.246E+02
DAV:   4    -0.313585963792E+03   -0.15582E+02   -0.15342E+02 11610   0.659E+01
DAV:   5    -0.314262219377E+03   -0.67626E+00   -0.67394E+00 10365   0.142E+01
DAV:   6    -0.314336565154E+03   -0.74346E-01   -0.74313E-01 12300   0.584E+00    0.418E+01
DAV:   7    -0.281223329153E+03    0.33113E+02   -0.72746E+01 12090   0.886E+01    0.194E+01
DAV:   8    -0.280938079894E+03    0.28525E+00   -0.46898E+00 12750   0.343E+01    0.140E+01
DAV:   9    -0.280797792830E+03    0.14029E+00   -0.25298E+00 12690   0.179E+01    0.806E+00
DAV:  10    -0.280806131282E+03   -0.83385E-02   -0.12479E+00 12930   0.113E+01    0.596E+00
DAV:  11    -0.280822908232E+03   -0.16777E-01   -0.47789E-01 12420   0.693E+00    0.169E+00
DAV:  12    -0.280835124377E+03   -0.12216E-01   -0.46000E-02 11970   0.270E+00    0.756E-01
DAV:  13    -0.280838196758E+03   -0.30724E-02   -0.27155E-02 11955   0.263E+00    0.492E-01
DAV:  14    -0.280838946477E+03   -0.74972E-03   -0.51699E-03 12630   0.788E-01    0.271E-01
DAV:  15    -0.280838516486E+03    0.42999E-03   -0.28885E-03 12555   0.112E+00    0.115E-01
DAV:  16    -0.280838510514E+03    0.59718E-05   -0.61227E-04 13320   0.352E-01    0.774E-02
DAV:  17    -0.280838407088E+03    0.10343E-03   -0.14252E-04 11580   0.253E-01    0.305E-02
DAV:  18    -0.280838372107E+03    0.34981E-04   -0.44226E-05 12780   0.103E-01    0.237E-02
DAV:  19    -0.280838385354E+03   -0.13247E-04   -0.86770E-06 12930   0.201E-02    0.148E-02
DAV:  20    -0.280838402984E+03   -0.17631E-04   -0.16814E-06  9855   0.154E-02    0.681E-03
DAV:  21    -0.280838406759E+03   -0.37751E-05   -0.14143E-06  9195   0.237E-02    0.255E-03
DAV:  22    -0.280838401390E+03    0.53691E-05   -0.22601E-07  5430   0.991E-03    0.195E-03
DAV:  23    -0.280838401916E+03   -0.52614E-06   -0.20616E-07  5325   0.438E-03    0.966E-04
DAV:  24    -0.280838402961E+03   -0.10443E-05   -0.94048E-08  5340   0.735E-03    0.466E-04
DAV:  25    -0.280838403148E+03   -0.18692E-06   -0.39217E-08  5340   0.253E-03
   1 F= -.28083840E+03 E0= -.28083686E+03  d E =-.308555E-02  mag=     9.9560
```

```
spin component  1
  0.8968 -0.0019  0.0000  0.0000  0.0000
 -0.0019  0.9005  0.0000  0.0000  0.0000
  0.0000  0.0000  0.9056 -0.0020  0.0147
  0.0000  0.0000 -0.0020  0.8923 -0.0008
  0.0000  0.0000  0.0147 -0.0008  0.9151
spin component  2
  0.0126 -0.0024  0.0000  0.0000  0.0000
 -0.0024  0.0291  0.0000  0.0000  0.0000
  0.0000  0.0000  0.0498 -0.0078 -0.0206
  0.0000  0.0000 -0.0078  0.0145  0.0098
  0.0000  0.0000 -0.0206  0.0098  0.0776
```

```
 total charge
# of ion       s       p       d       f       tot
    1        2.093   6.030   4.672   0.007  12.802
   14        2.093   6.030   4.672   0.007  12.802

 magnetization (x)
# of ion       s       p       d       f       tot
    1        0.026   0.023   4.310   0.000   4.360
   14        0.026   0.023   4.310   0.000   4.360
```

The two traces add to 4.5103 + 0.1836 = 4.6939 d electrons. The table of charges is a slightly different projection, and has 4.672. A run with the density held has this input, and a self-consistent one ICHARG = 1 in place of 11:

```
ENCUT = 500
LASPH = True
LMAXMIX = 6
EDIFF = 2.8e-07
ISMEAR = 0
SIGMA = 0.1
ISPIN = 2
METAGGA = R2SCAN
LDAU = True
LDAUTYPE = 3
LDAUL = 2 -1 -1 -1 2
LDAUU = 0.1 0.0 0.0 0.0 0.0
LDAUJ = 0.1 0.0 0.0 0.0 0.0
ISTART = 1
ICHARG = 11
```

With the density held, and LDAUU = 0 and LDAUJ = 0, which should give back the ground state:

```
DAV:   5    -0.280838403157E+03   -0.22555E-09   -0.47007E-09  4950   0.109E-03
DAV:   6    -0.280838403158E+03   -0.78580E-09   -0.34121E-09  4725   0.813E-04
   1 F= -.28083840E+03 E0= -.28083686E+03  d E =-.308555E-02  mag=     9.9560

 total charge
# of ion       s       p       d       f       tot
    1        2.093   6.030   4.672   0.007  12.802
   14        2.093   6.030   4.672   0.007  12.802

 magnetization (x)
# of ion       s       p       d       f       tot
    1        0.026   0.023   4.310   0.000   4.360
   14        0.026   0.023   4.310   0.000   4.360
```

With the density held, and LDAUU = 0.1 and LDAUJ = 0.1:

```
DAV:   5    -0.281308334123E+03   -0.11754E-07   -0.12122E-07  5100   0.407E-03
DAV:   6    -0.281308334131E+03   -0.73742E-08   -0.76039E-08  5160   0.295E-03
   1 F= -.28130833E+03 E0= -.28130682E+03  d E =-.303563E-02  mag=     9.9560

 total charge
# of ion       s       p       d       f       tot
    1        2.093   6.030   4.683   0.007  12.813
   14        2.093   6.030   4.672   0.007  12.802

 magnetization (x)
# of ion       s       p       d       f       tot
    1        0.026   0.023   4.311   0.000   4.360
   14        0.026   0.023   4.310   0.000   4.360
```

With the density held, and LDAUU = -0.1 and LDAUJ = -0.1:

```
DAV:   5    -0.280369573366E+03   -0.11081E-07   -0.10753E-07  5070   0.376E-03
DAV:   6    -0.280369573372E+03   -0.61409E-08   -0.66799E-08  5055   0.284E-03
   1 F= -.28036957E+03 E0= -.28036800E+03  d E =-.314493E-02  mag=     9.9560

 total charge
# of ion       s       p       d       f       tot
    1        2.093   6.030   4.661   0.007  12.791
   14        2.093   6.030   4.672   0.007  12.802

 magnetization (x)
# of ion       s       p       d       f       tot
    1        0.026   0.023   4.309   0.000   4.358
   14        0.026   0.023   4.310   0.000   4.360
```

Self-consistent, with LDAUU = 0.1 and LDAUJ = 0.1:

```
DAV:  11    -0.281308025597E+03   -0.41610E-06   -0.30107E-08  5100   0.248E-03    0.142E-04
DAV:  12    -0.281308025657E+03   -0.59952E-07   -0.21996E-08  5025   0.219E-03
   1 F= -.28130803E+03 E0= -.28130649E+03  d E =-.306617E-02  mag=     9.9564

spin component  1
  0.8973 -0.0019  0.0000  0.0000  0.0000
 -0.0019  0.9011  0.0000  0.0000  0.0000
  0.0000  0.0000  0.9063 -0.0020  0.0145
  0.0000  0.0000 -0.0020  0.8928 -0.0007
  0.0000  0.0000  0.0145 -0.0007  0.9156
spin component  2
  0.0127 -0.0024  0.0000  0.0000  0.0000
 -0.0024  0.0295  0.0000  0.0000  0.0000
  0.0000  0.0000  0.0505 -0.0079 -0.0210
  0.0000  0.0000 -0.0079  0.0147  0.0100
  0.0000  0.0000 -0.0210  0.0100  0.0787
```

The traces are 4.5131 + 0.1861 = 4.6992.

Self-consistent, with LDAUU = -0.1 and LDAUJ = -0.1:

```
DAV:  11    -0.280369319783E+03    0.39112E-06   -0.30880E-08  5145   0.238E-03    0.133E-04
DAV:  12    -0.280369319788E+03   -0.50313E-08   -0.24236E-08  4830   0.264E-03
   1 F= -.28036932E+03 E0= -.28036777E+03  d E =-.310661E-02  mag=     9.9556

spin component  1
  0.8963 -0.0019  0.0000  0.0000  0.0000
 -0.0019  0.8999  0.0000  0.0000  0.0000
  0.0000  0.0000  0.9050 -0.0019  0.0149
  0.0000  0.0000 -0.0019  0.8917 -0.0008
  0.0000  0.0000  0.0149 -0.0008  0.9145
spin component  2
  0.0124 -0.0024  0.0000  0.0000  0.0000
 -0.0024  0.0287  0.0000  0.0000  0.0000
  0.0000  0.0000  0.0491 -0.0077 -0.0201
  0.0000  0.0000 -0.0077  0.0143  0.0097
  0.0000  0.0000 -0.0201  0.0097  0.0765
```

The traces are 4.5074 + 0.1810 = 4.6884.

With the density held, and LDAUU = 0.05 and LDAUJ = 0.05:

```
DAV:   5    -0.281073230876E+03   -0.12325E-07   -0.11639E-07  5160   0.441E-03
DAV:   6    -0.281073230884E+03   -0.75379E-08   -0.76142E-08  5055   0.293E-03
   1 F= -.28107323E+03 E0= -.28107170E+03  d E =-.305952E-02  mag=     9.9560

 total charge
# of ion       s       p       d       f       tot
    1        2.093   6.030   4.678   0.007  12.807
   14        2.093   6.030   4.672   0.007  12.802

 magnetization (x)
# of ion       s       p       d       f       tot
    1        0.026   0.023   4.311   0.000   4.360
   14        0.026   0.023   4.310   0.000   4.360
```

With the density held, and LDAUU = -0.05 and LDAUJ = -0.05:

```
DAV:   5    -0.280603850646E+03   -0.12129E-07   -0.11918E-07  4950   0.432E-03
DAV:   6    -0.280603850654E+03   -0.75670E-08   -0.78454E-08  4995   0.299E-03
   1 F= -.28060385E+03 E0= -.28060229E+03  d E =-.311394E-02  mag=     9.9560

 total charge
# of ion       s       p       d       f       tot
    1        2.093   6.030   4.667   0.007  12.797
   14        2.093   6.030   4.672   0.007  12.802

 magnetization (x)
# of ion       s       p       d       f       tot
    1        0.026   0.023   4.310   0.000   4.359
   14        0.026   0.023   4.310   0.000   4.360
```

Self-consistent, with LDAUU = 0.05 and LDAUJ = 0.05:

```
DAV:  10    -0.281073146864E+03   -0.40949E-06   -0.29726E-08  5130   0.254E-03    0.139E-04
DAV:  11    -0.281073147006E+03   -0.14196E-06   -0.18229E-08  4935   0.201E-03
   1 F= -.28107315E+03 E0= -.28107161E+03  d E =-.307569E-02  mag=     9.9562

spin component  1
  0.8971 -0.0019  0.0000  0.0000  0.0000
 -0.0019  0.9008  0.0000  0.0000  0.0000
  0.0000  0.0000  0.9060 -0.0020  0.0146
  0.0000  0.0000 -0.0020  0.8925 -0.0008
  0.0000  0.0000  0.0146 -0.0008  0.9153
spin component  2
  0.0126 -0.0024  0.0000  0.0000  0.0000
 -0.0024  0.0293  0.0000  0.0000  0.0000
  0.0000  0.0000  0.0501 -0.0079 -0.0208
  0.0000  0.0000 -0.0079  0.0146  0.0099
  0.0000  0.0000 -0.0208  0.0099  0.0782
```

The traces are 4.5117 + 0.1848 = 4.6965.

Self-consistent, with LDAUU = -0.05 and LDAUJ = -0.05:

```
DAV:  10    -0.280603794041E+03    0.52128E-06   -0.26584E-08  5100   0.250E-03    0.127E-04
DAV:  11    -0.280603793926E+03    0.11474E-06   -0.15421E-08  4920   0.199E-03
   1 F= -.28060379E+03 E0= -.28060225E+03  d E =-.309587E-02  mag=     9.9558

spin component  1
  0.8966 -0.0019  0.0000  0.0000  0.0000
 -0.0019  0.9002  0.0000  0.0000  0.0000
  0.0000  0.0000  0.9053 -0.0020  0.0148
  0.0000  0.0000 -0.0020  0.8920 -0.0008
  0.0000  0.0000  0.0148 -0.0008  0.9148
spin component  2
  0.0125 -0.0024  0.0000  0.0000  0.0000
 -0.0024  0.0289  0.0000  0.0000  0.0000
  0.0000  0.0000  0.0494 -0.0078 -0.0203
  0.0000  0.0000 -0.0078  0.0144  0.0097
  0.0000  0.0000 -0.0203  0.0097  0.0770
```

The traces are 4.5089 + 0.1822 = 4.6911.

With the density held, and LDAUU = 0.1 and LDAUJ = -0.1:

```
DAV:   5    -0.281271629556E+03   -0.11594E-07   -0.12058E-07  5055   0.404E-03
DAV:   6    -0.281271629564E+03   -0.79417E-08   -0.75495E-08  5055   0.289E-03
   1 F= -.28127163E+03 E0= -.28127012E+03  d E =-.301524E-02  mag=     9.9560

 total charge
# of ion       s       p       d       f       tot
    1        2.093   6.030   4.673   0.007  12.803
   14        2.093   6.030   4.672   0.007  12.802

 magnetization (x)
# of ion       s       p       d       f       tot
    1        0.026   0.023   4.321   0.000   4.370
   14        0.026   0.023   4.310   0.000   4.360
```

With the density held, and LDAUU = -0.1 and LDAUJ = 0.1:

```
DAV:   5    -0.280406280479E+03   -0.10255E-07   -0.10817E-07  5115   0.380E-03
DAV:   6    -0.280406280486E+03   -0.73196E-08   -0.67340E-08  5160   0.290E-03
   1 F= -.28040628E+03 E0= -.28040470E+03  d E =-.316685E-02  mag=     9.9560

 total charge
# of ion       s       p       d       f       tot
    1        2.093   6.030   4.671   0.007  12.801
   14        2.093   6.030   4.672   0.007  12.802

 magnetization (x)
# of ion       s       p       d       f       tot
    1        0.026   0.023   4.299   0.000   4.349
   14        0.026   0.023   4.310   0.000   4.360
```

Self-consistent, with LDAUU = 0.1 and LDAUJ = -0.1:

```
DAV:   9    -0.281271690429E+03    0.50354E-06   -0.51543E-08  5205   0.348E-03    0.464E-04
DAV:  10    -0.281271690179E+03    0.24961E-06   -0.33109E-08  5115   0.285E-03
   1 F= -.28127169E+03 E0= -.28127018E+03  d E =-.301854E-02  mag=     9.9575

spin component  1
  0.8978 -0.0019  0.0000  0.0000  0.0000
 -0.0019  0.9017  0.0000  0.0000  0.0000
  0.0000  0.0000  0.9070 -0.0020  0.0142
  0.0000  0.0000 -0.0020  0.8934 -0.0007
  0.0000  0.0000  0.0142 -0.0007  0.9163
spin component  2
  0.0122 -0.0024  0.0000  0.0000  0.0000
 -0.0024  0.0282  0.0000  0.0000  0.0000
  0.0000  0.0000  0.0483 -0.0076 -0.0195
  0.0000  0.0000 -0.0076  0.0140  0.0095
  0.0000  0.0000 -0.0195  0.0095  0.0751
```

The traces are 4.5162 + 0.1778 = 4.6940.

Self-consistent, with LDAUU = -0.1 and LDAUJ = 0.1:

```
DAV:   9    -0.280406312527E+03   -0.84579E-06   -0.64691E-08  5250   0.406E-03    0.397E-04
DAV:  10    -0.280406312711E+03   -0.18406E-06   -0.34608E-08  5130   0.306E-03
   1 F= -.28040631E+03 E0= -.28040473E+03  d E =-.316443E-02  mag=     9.9543

spin component  1
  0.8958 -0.0019  0.0000  0.0000  0.0000
 -0.0019  0.8993  0.0000  0.0000  0.0000
  0.0000  0.0000  0.9042 -0.0019  0.0153
  0.0000  0.0000 -0.0019  0.8911 -0.0009
  0.0000  0.0000  0.0153 -0.0009  0.9138
spin component  2
  0.0129 -0.0025  0.0000  0.0000  0.0000
 -0.0025  0.0301  0.0000  0.0000  0.0000
  0.0000  0.0000  0.0514 -0.0081 -0.0217
  0.0000  0.0000 -0.0081  0.0150  0.0102
  0.0000  0.0000 -0.0217  0.0102  0.0802
```

The traces are 4.5042 + 0.1896 = 4.6938.

For shifts of ±0.1 eV, χ₀ = (4.683 − 4.661) / 0.2 = 0.11000 and χ = (4.6992 − 4.6884) / 0.2 = 0.05400 electrons per eV. So U = 1/χ − 1/χ₀ = 18.52 − 9.09 = 9.43 eV, which the rounding of the printed numbers leaves uncertain by 0.28.

The energy falls by Nα + χα²/2, so the last cycles' energies give the same quantities by another road: χ₀ = (2 × (-280.8384032) − (-281.3083341) − (-280.3695734)) / 0.1² = 0.11012, and χ = (2 × (-280.8384031) − (-281.3080257) − (-280.3693198)) / 0.1² = 0.05391. From these U = 9.47 eV.

For shifts of ±0.05 eV, χ₀ = (4.678 − 4.667) / 0.1 = 0.11000 and χ = (4.6965 − 4.6911) / 0.1 = 0.05400 electrons per eV. So U = 1/χ − 1/χ₀ = 18.52 − 9.09 = 9.43 eV, which the rounding of the printed numbers leaves uncertain by 0.56.

The energy falls by Nα + χα²/2, so the last cycles' energies give the same quantities by another road: χ₀ = (2 × (-280.8384032) − (-281.0732309) − (-280.6038507)) / 0.05² = 0.11009, and χ = (2 × (-280.8384031) − (-281.0731470) − (-280.6037939)) / 0.05² = 0.05385. From these U = 9.49 eV.

For Hund's J the two spins are counted apart. With the density held they are half the sum and half the difference of the charge and the moment.

| Run | Lowering of ↑ (eV) | Of ↓ (eV) | ↑ electrons | ↓ electrons |
| --- | --- | --- | --- | --- |
| bare | 0.1 | 0.1 | 4.4970 | 0.1860 |
| bare | -0.1 | -0.1 | 4.4850 | 0.1760 |
| bare | 0.1 | -0.1 | 4.4970 | 0.1760 |
| bare | -0.1 | 0.1 | 4.4850 | 0.1860 |
| screened | 0.1 | 0.1 | 4.5131 | 0.1861 |
| screened | -0.1 | -0.1 | 4.5074 | 0.1810 |
| screened | 0.1 | -0.1 | 4.5162 | 0.1778 |
| screened | -0.1 | 0.1 | 4.5042 | 0.1896 |

Half the sum of the two kinds of shift's slopes is the answer to ↑ alone, and half their difference that to ↓ alone. With a row for each spin that answers and a column for each that is shifted, χ₀ = [[0.0600, 0.0000], [0.0000, 0.0500]] and χ = [[0.0443, -0.0158], [-0.0167, 0.0422]]. Then f = χ⁻¹ − χ₀⁻¹ = [[9.65, 9.81], [10.43, 7.56]] eV, and J = (f↑↓ + f↓↑ − f↑↑ − f↓↓) / 4 = 0.76 eV. With no numerical error f↑↓ and f↓↑ would be equal. That formula weighs the two spins equally. Under opposite shifts they really change by a = 0.0600 and b = -0.0590 per eV, and with those weights J = −((f↑↑ − f↓↑)a + (f↑↓ − f↓↓)b) / (2(a − b)) = 0.76 eV. The latter is the one quoted, and moving the printed numbers at random by their rounding moves it by 0.180 eV.

#### Mn (atom 3), in a cell of 42 atoms

The cell is the primitive one repeated 3×1×1, which puts the shifted atom's nearest image 9.81 Å away, and the k-mesh is 3×3×3. The shifted atom is made a species of its own, so these outputs number the ions anew, with it as ion 1. Of the other Mn, ion 38 lies 3.45 Å from it, ion 39 lies 4.05 Å from it, ion 40 lies 3.45 Å from it, ion 41 lies 4.05 Å from it, ion 42 lies 6.69 Å from it.

The main lines of the ground state's input and its cycles, both from its last start if it needed several, the shell's occupation matrix for each spin, and the charges and moments:

```
ENCUT = 500
LASPH = True
LMAXMIX = 6
EDIFF = 8.4e-07
ISMEAR = 0
SIGMA = 0.1
ISPIN = 2
METAGGA = R2SCAN
LDAU = True
LDAUTYPE = 3
LDAUL = 2 -1 -1 -1 2
LDAUU = 0 0 0 0 0
LDAUJ = 0 0 0 0 0
ISTART = 0
ICHARG = 2
```

```
       N       E                     dE             d eps       ncg     rms          rms(c)
DAV:   1     0.748371669465E+04    0.74837E+04   -0.11097E+05 16570   0.389E+03
DAV:   2     0.149104502302E+04   -0.59927E+04   -0.55472E+04 11930   0.148E+03
DAV:   3    -0.408713062633E+03   -0.18998E+04   -0.17591E+04 16070   0.526E+02
DAV:   4    -0.860916758884E+03   -0.45220E+03   -0.42211E+03 18140   0.327E+02
DAV:   5    -0.932025121577E+03   -0.71108E+02   -0.66119E+02 18620   0.149E+02
DAV:   6    -0.941074187163E+03   -0.90491E+01   -0.83846E+01 18910   0.372E+01    0.707E+01
DAV:   7    -0.841834141453E+03    0.99240E+02   -0.13330E+02 16300   0.993E+01    0.336E+01
DAV:   8    -0.842960421134E+03   -0.11263E+01   -0.19945E+01 17820   0.350E+01    0.237E+01
DAV:   9    -0.842154365095E+03    0.80606E+00   -0.12923E+01 17210   0.321E+01    0.128E+01
DAV:  10    -0.842628560805E+03   -0.47420E+00   -0.41881E+00 17380   0.111E+01    0.103E+01
DAV:  11    -0.842512411636E+03    0.11615E+00   -0.77761E-01 17030   0.853E+00    0.485E+00
DAV:  12    -0.842501111447E+03    0.11300E-01   -0.55298E-01 17290   0.454E+00    0.105E+00
DAV:  13    -0.842513809475E+03   -0.12698E-01   -0.44353E-02 17390   0.124E+00    0.582E-01
DAV:  14    -0.842516224795E+03   -0.24153E-02   -0.86152E-03 16900   0.734E-01    0.335E-01
DAV:  15    -0.842516148949E+03    0.75846E-04   -0.30493E-03 17350   0.461E-01    0.202E-01
DAV:  16    -0.842515814524E+03    0.33442E-03   -0.13270E-03 17560   0.410E-01    0.985E-02
DAV:  17    -0.842515714414E+03    0.10011E-03   -0.46773E-04 17310   0.165E-01    0.576E-02
DAV:  18    -0.842515701771E+03    0.12643E-04   -0.16668E-04 17200   0.121E-01    0.426E-02
DAV:  19    -0.842515750931E+03   -0.49160E-04   -0.62389E-05 16880   0.750E-02    0.268E-02
DAV:  20    -0.842515810499E+03   -0.59568E-04   -0.16290E-05 14500   0.396E-02    0.117E-02
DAV:  21    -0.842515812341E+03   -0.18421E-05   -0.46552E-06 10840   0.195E-02    0.421E-03
DAV:  22    -0.842515811886E+03    0.45523E-06   -0.70534E-07  7500   0.140E-02
   1 F= -.84251581E+03 E0= -.84251136E+03  d E =-.889381E-02  mag=    29.8858
```

```
spin component  1
  0.8968 -0.0018  0.0000  0.0000  0.0000
 -0.0018  0.9004  0.0000  0.0000  0.0000
  0.0000  0.0000  0.9058 -0.0021  0.0147
  0.0000  0.0000 -0.0021  0.8923 -0.0007
  0.0000  0.0000  0.0147 -0.0007  0.9151
spin component  2
  0.0126 -0.0024  0.0000  0.0000  0.0000
 -0.0024  0.0291  0.0000  0.0000  0.0000
  0.0000  0.0000  0.0498 -0.0079 -0.0206
  0.0000  0.0000 -0.0079  0.0144  0.0098
  0.0000  0.0000 -0.0206  0.0098  0.0776
```

```
 total charge
# of ion       s       p       d       f       tot
    1        2.093   6.030   4.672   0.007  12.802
   38        2.093   6.030   4.672   0.007  12.802
   39        2.093   6.030   4.672   0.007  12.802
   40        2.093   6.030   4.672   0.007  12.802
   41        2.093   6.030   4.672   0.007  12.802
   42        2.093   6.030   4.672   0.007  12.802

 magnetization (x)
# of ion       s       p       d       f       tot
    1        0.026   0.023   4.310   0.000   4.360
   38        0.026   0.023   4.310   0.000   4.360
   39        0.026   0.023   4.310   0.000   4.360
   40        0.026   0.023   4.310   0.000   4.360
   41        0.026   0.023   4.310   0.000   4.360
   42        0.026   0.023   4.310   0.000   4.360
```

The two traces add to 4.5104 + 0.1835 = 4.6939 d electrons. The table of charges is a slightly different projection, and has 4.672. A run with the density held has this input, and a self-consistent one ICHARG = 1 in place of 11:

```
ENCUT = 500
LASPH = True
LMAXMIX = 6
EDIFF = 8.4e-07
ISMEAR = 0
SIGMA = 0.1
ISPIN = 2
METAGGA = R2SCAN
LDAU = True
LDAUTYPE = 3
LDAUL = 2 -1 -1 -1 2
LDAUU = 0.1 0.0 0.0 0.0 0.0
LDAUJ = 0.1 0.0 0.0 0.0 0.0
ISTART = 1
ICHARG = 11
```

With the density held, and LDAUU = 0 and LDAUJ = 0, which should give back the ground state:

```
DAV:   5    -0.842515815466E+03   -0.33659E-07   -0.33780E-07  6270   0.646E-03
DAV:   6    -0.842515815492E+03   -0.25597E-07   -0.25633E-07  6180   0.544E-03
   1 F= -.84251582E+03 E0= -.84251137E+03  d E =-.889269E-02  mag=    29.8858

 total charge
# of ion       s       p       d       f       tot
    1        2.093   6.030   4.672   0.007  12.802
   38        2.093   6.030   4.672   0.007  12.802
   39        2.093   6.030   4.672   0.007  12.802
   40        2.093   6.030   4.672   0.007  12.802
   41        2.093   6.030   4.672   0.007  12.802
   42        2.093   6.030   4.672   0.007  12.802

 magnetization (x)
# of ion       s       p       d       f       tot
    1        0.026   0.023   4.310   0.000   4.360
   38        0.026   0.023   4.310   0.000   4.360
   39        0.026   0.023   4.310   0.000   4.360
   40        0.026   0.023   4.310   0.000   4.360
   41        0.026   0.023   4.310   0.000   4.360
   42        0.026   0.023   4.310   0.000   4.360
```

With the density held, and LDAUU = 0.1 and LDAUJ = 0.1:

```
DAV:   5    -0.842985750771E+03   -0.10098E-06   -0.10019E-06  6710   0.102E-02
DAV:   6    -0.842985750839E+03   -0.67521E-07   -0.68523E-07  6320   0.762E-03
   1 F= -.84298575E+03 E0= -.84298134E+03  d E =-.882402E-02  mag=    29.8858

 total charge
# of ion       s       p       d       f       tot
    1        2.093   6.030   4.683   0.007  12.813
   38        2.093   6.030   4.672   0.007  12.802
   39        2.093   6.030   4.672   0.007  12.802
   40        2.093   6.030   4.672   0.007  12.802
   41        2.093   6.030   4.672   0.007  12.802
   42        2.093   6.030   4.672   0.007  12.802

 magnetization (x)
# of ion       s       p       d       f       tot
    1        0.026   0.023   4.311   0.000   4.361
   38        0.026   0.023   4.310   0.000   4.360
   39        0.026   0.023   4.310   0.000   4.360
   40        0.026   0.023   4.310   0.000   4.360
   41        0.026   0.023   4.310   0.000   4.360
   42        0.026   0.023   4.310   0.000   4.360
```

With the density held, and LDAUU = -0.1 and LDAUJ = -0.1:

```
DAV:   5    -0.842046985349E+03   -0.95155E-07   -0.94909E-07  6740   0.951E-03
DAV:   6    -0.842046985414E+03   -0.64625E-07   -0.65386E-07  6330   0.756E-03
   1 F= -.84204699E+03 E0= -.84204250E+03  d E =-.897302E-02  mag=    29.8858

 total charge
# of ion       s       p       d       f       tot
    1        2.093   6.030   4.661   0.007  12.791
   38        2.093   6.030   4.672   0.007  12.802
   39        2.093   6.030   4.672   0.007  12.802
   40        2.093   6.030   4.672   0.007  12.802
   41        2.093   6.030   4.672   0.007  12.802
   42        2.093   6.030   4.672   0.007  12.802

 magnetization (x)
# of ion       s       p       d       f       tot
    1        0.026   0.023   4.309   0.000   4.359
   38        0.026   0.023   4.310   0.000   4.360
   39        0.026   0.023   4.310   0.000   4.360
   40        0.026   0.023   4.310   0.000   4.360
   41        0.026   0.023   4.310   0.000   4.360
   42        0.026   0.023   4.310   0.000   4.360
```

Self-consistent, with LDAUU = 0.1 and LDAUJ = 0.1:

```
DAV:  10    -0.842985443424E+03   -0.89882E-06   -0.35345E-07  6150   0.517E-03    0.737E-04
DAV:  11    -0.842985443649E+03   -0.22447E-06   -0.24416E-07  6030   0.696E-03
   1 F= -.84298544E+03 E0= -.84298101E+03  d E =-.886622E-02  mag=    29.8862

spin component  1
  0.8973 -0.0018  0.0000  0.0000  0.0000
 -0.0018  0.9010  0.0000  0.0000  0.0000
  0.0000  0.0000  0.9064 -0.0021  0.0145
  0.0000  0.0000 -0.0021  0.8928 -0.0007
  0.0000  0.0000  0.0145 -0.0007  0.9156
spin component  2
  0.0127 -0.0024  0.0000  0.0000  0.0000
 -0.0024  0.0295  0.0000  0.0000  0.0000
  0.0000  0.0000  0.0505 -0.0080 -0.0210
  0.0000  0.0000 -0.0080  0.0146  0.0100
  0.0000  0.0000 -0.0210  0.0100  0.0787
```

The traces are 4.5131 + 0.1860 = 4.6991.

Self-consistent, with LDAUU = -0.1 and LDAUJ = -0.1:

```
DAV:   9    -0.842046730318E+03    0.12240E-06   -0.34244E-07  6240   0.886E-03    0.652E-04
DAV:  10    -0.842046729753E+03    0.56460E-06   -0.36153E-07  6300   0.475E-03
   1 F= -.84204673E+03 E0= -.84204227E+03  d E =-.891903E-02  mag=    29.8855

spin component  1
  0.8963 -0.0018  0.0000  0.0000  0.0000
 -0.0018  0.8999  0.0000  0.0000  0.0000
  0.0000  0.0000  0.9051 -0.0021  0.0149
  0.0000  0.0000 -0.0021  0.8917 -0.0008
  0.0000  0.0000  0.0149 -0.0008  0.9146
spin component  2
  0.0124 -0.0024  0.0000  0.0000  0.0000
 -0.0024  0.0287  0.0000  0.0000  0.0000
  0.0000  0.0000  0.0491 -0.0078 -0.0201
  0.0000  0.0000 -0.0078  0.0142  0.0097
  0.0000  0.0000 -0.0201  0.0097  0.0765
```

The traces are 4.5076 + 0.1809 = 4.6885.

With the density held, and LDAUU = 0.1 and LDAUJ = -0.1:

```
DAV:   5    -0.842949050737E+03   -0.93249E-07   -0.93615E-07  6740   0.953E-03
DAV:   6    -0.842949050802E+03   -0.65505E-07   -0.64720E-07  6330   0.753E-03
   1 F= -.84294905E+03 E0= -.84294465E+03  d E =-.879907E-02  mag=    29.8858

 total charge
# of ion       s       p       d       f       tot
    1        2.093   6.030   4.673   0.007  12.803
   38        2.093   6.030   4.672   0.007  12.802
   39        2.093   6.030   4.672   0.007  12.802
   40        2.093   6.030   4.672   0.007  12.802
   41        2.093   6.030   4.672   0.007  12.802
   42        2.093   6.030   4.672   0.007  12.802

 magnetization (x)
# of ion       s       p       d       f       tot
    1        0.026   0.023   4.321   0.000   4.370
   38        0.026   0.023   4.310   0.000   4.360
   39        0.026   0.023   4.310   0.000   4.360
   40        0.026   0.023   4.310   0.000   4.360
   41        0.026   0.023   4.310   0.000   4.360
   42        0.026   0.023   4.310   0.000   4.360
```

With the density held, and LDAUU = -0.1 and LDAUJ = 0.1:

```
DAV:   5    -0.842083686256E+03   -0.10086E-06   -0.10148E-06  6710   0.102E-02
DAV:   6    -0.842083686326E+03   -0.69733E-07   -0.69190E-07  6320   0.765E-03
   1 F= -.84208369E+03 E0= -.84207919E+03  d E =-.899852E-02  mag=    29.8858

 total charge
# of ion       s       p       d       f       tot
    1        2.093   6.030   4.671   0.007  12.801
   38        2.093   6.030   4.672   0.007  12.802
   39        2.093   6.030   4.672   0.007  12.802
   40        2.093   6.030   4.672   0.007  12.802
   41        2.093   6.030   4.672   0.007  12.802
   42        2.093   6.030   4.672   0.007  12.802

 magnetization (x)
# of ion       s       p       d       f       tot
    1        0.026   0.023   4.299   0.000   4.349
   38        0.026   0.023   4.310   0.000   4.360
   39        0.026   0.023   4.310   0.000   4.360
   40        0.026   0.023   4.310   0.000   4.360
   41        0.026   0.023   4.310   0.000   4.360
   42        0.026   0.023   4.310   0.000   4.360
```

Self-consistent, with LDAUU = 0.1 and LDAUJ = -0.1:

```
DAV:   9    -0.842949114297E+03    0.11687E-06   -0.32683E-07  6280   0.520E-03    0.704E-04
DAV:  10    -0.842949114042E+03    0.25488E-06   -0.19421E-07  6240   0.570E-03
   1 F= -.84294911E+03 E0= -.84294471E+03  d E =-.880302E-02  mag=    29.8874

spin component  1
  0.8978 -0.0018  0.0000  0.0000  0.0000
 -0.0018  0.9017  0.0000  0.0000  0.0000
  0.0000  0.0000  0.9071 -0.0021  0.0142
  0.0000  0.0000 -0.0021  0.8934 -0.0006
  0.0000  0.0000  0.0142 -0.0006  0.9163
spin component  2
  0.0122 -0.0023  0.0000  0.0000  0.0000
 -0.0023  0.0281  0.0000  0.0000  0.0000
  0.0000  0.0000  0.0483 -0.0076 -0.0195
  0.0000  0.0000 -0.0076  0.0140  0.0095
  0.0000  0.0000 -0.0195  0.0095  0.0751
```

The traces are 4.5163 + 0.1777 = 4.6940.

Self-consistent, with LDAUU = -0.1 and LDAUJ = 0.1:

```
DAV:   9    -0.842083718447E+03   -0.36044E-06   -0.24550E-07  6400   0.515E-03    0.497E-04
DAV:  10    -0.842083718808E+03   -0.36130E-06   -0.16473E-07  6240   0.468E-03
   1 F= -.84208372E+03 E0= -.84207922E+03  d E =-.899391E-02  mag=    29.8842

spin component  1
  0.8957 -0.0018  0.0000  0.0000  0.0000
 -0.0018  0.8992  0.0000  0.0000  0.0000
  0.0000  0.0000  0.9043 -0.0021  0.0152
  0.0000  0.0000 -0.0021  0.8911 -0.0008
  0.0000  0.0000  0.0152 -0.0008  0.9138
spin component  2
  0.0129 -0.0024  0.0000  0.0000  0.0000
 -0.0024  0.0301  0.0000  0.0000  0.0000
  0.0000  0.0000  0.0514 -0.0081 -0.0217
  0.0000  0.0000 -0.0081  0.0149  0.0102
  0.0000  0.0000 -0.0217  0.0102  0.0802
```

The traces are 4.5041 + 0.1895 = 4.6936.

For shifts of ±0.1 eV, χ₀ = (4.683 − 4.661) / 0.2 = 0.11000 and χ = (4.6991 − 4.6885) / 0.2 = 0.05300 electrons per eV. So U = 1/χ − 1/χ₀ = 18.87 − 9.09 = 9.78 eV, which the rounding of the printed numbers leaves uncertain by 0.29.

The energy falls by Nα + χα²/2, so the last cycles' energies give the same quantities by another road: χ₀ = (2 × (-842.5158155) − (-842.9857508) − (-842.0469854)) / 0.1² = 0.11053, and χ = (2 × (-842.5158119) − (-842.9854436) − (-842.0467298)) / 0.1² = 0.05496. From these U = 9.15 eV.

For Hund's J the two spins are counted apart. With the density held they are half the sum and half the difference of the charge and the moment.

| Run | Lowering of ↑ (eV) | Of ↓ (eV) | ↑ electrons | ↓ electrons |
| --- | --- | --- | --- | --- |
| bare | 0.1 | 0.1 | 4.4970 | 0.1860 |
| bare | -0.1 | -0.1 | 4.4850 | 0.1760 |
| bare | 0.1 | -0.1 | 4.4970 | 0.1760 |
| bare | -0.1 | 0.1 | 4.4850 | 0.1860 |
| screened | 0.1 | 0.1 | 4.5131 | 0.1860 |
| screened | -0.1 | -0.1 | 4.5076 | 0.1809 |
| screened | 0.1 | -0.1 | 4.5163 | 0.1777 |
| screened | -0.1 | 0.1 | 4.5041 | 0.1895 |

Half the sum of the two kinds of shift's slopes is the answer to ↑ alone, and half their difference that to ↓ alone. With a row for each spin that answers and a column for each that is shifted, χ₀ = [[0.0600, 0.0000], [0.0000, 0.0500]] and χ = [[0.0442, -0.0168], [-0.0168, 0.0422]]. Then f = χ⁻¹ − χ₀⁻¹ = [[9.92, 10.54], [10.54, 7.85]] eV, and J = (f↑↓ + f↓↑ − f↑↑ − f↓↓) / 4 = 0.83 eV. With no numerical error f↑↓ and f↓↑ would be equal. That formula weighs the two spins equally. Under opposite shifts they really change by a = 0.0610 and b = -0.0590 per eV, and with those weights J = −((f↑↑ − f↓↑)a + (f↑↓ − f↓↓)b) / (2(a − b)) = 0.82 eV. The latter is the one quoted, and moving the printed numbers at random by their rounding moves it by 0.179 eV.

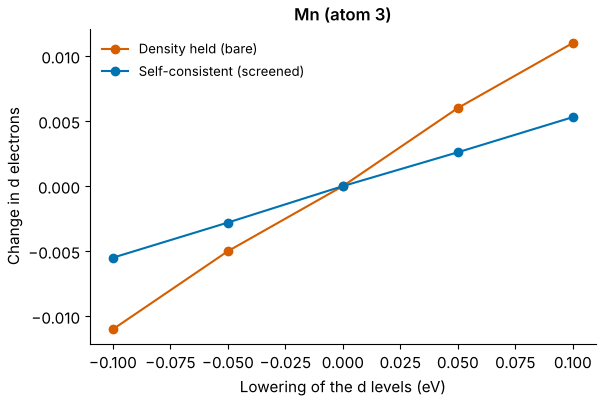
The electrons that one atom's shell gains as its levels are lowered, in the cell of 14 atoms. U is the inverse slope of the screened line less that of the bare one.

#### Results of the linear response

Mn (atom 3) has U = 9.15 eV in the cell of 42 atoms, from the energies, since the counts have too few digits. Its errors are 0.63 eV from the difference between counts and energies, 0.02 eV from halving the shift (by the energies), 0.32 eV from the change from the smaller cell, or 0.71 eV in quadrature. Its J is 0.82 ± 0.19 eV, with 0.18 from the printed digits, 0.01 from the weighting of the spins, 0.06 from the cell.

### The U that is adopted

All of this crystal's polymorphs share one U for each element, so that their results can be compared. It was fixed on polymorph S1, and is rounded to 0.1 eV. Mn takes the U that matches HSE06's moment, since a d shell's sharing of electrons with its neighbours sets bond lengths and magnetic couplings.

| Element | U (eV) | Fixed by |
| --- | --- | --- |
| Mn | 1.9 | HSE06's moment |

```
```

### Limits

The open shells' moments start parallel. That need not be the lowest spin order, so gaps in another order or on another k-mesh will differ. There is no spin–orbit coupling, and the atoms are held where r²SCAN+rVV10 put them. The runs leave out rVV10. A U belongs to the projectors on which it acts, here those of VASP's Mn_sv_GW, and doesn't carry over to another code or another PAW file. Plain r²SCAN makes this state a metal. On so few k-points a small gap may be only a spacing of levels. The linear response includes the refilling of levels. Only the atoms named were shifted. Any other kind of site may answer differently, which the errors leave out. A matched U is a fit to HSE06, and the linear response's is a curvature of r²SCAN's energy, so the two need not agree, and neither's error covers their difference. The response's U is taken from the energies, as the counts have too few digits, for Mn (atom 3).

## Elastic constants of MnAsTe4F, polymorph S1

The elastic tensor says how hard the crystal is to deform in each way, and so whether it is mechanically stable, how stiff a polycrystal or a film of it would be, and how fast sound travels in it. It is found here by straining the cell a little, relaxing the atoms and reading the stress.

### The set-up

The calculations are in VASP, with the projector augmented-wave method, plane waves up to 600 eV and r²SCAN+rVV10 with a Hubbard U of 1.9 eV on Mn's d shell (fitted to HSE06's moment). The cell has 14 atoms, and its k-mesh is 6×3×3, centred on Γ. There is no spin–orbit coupling. Every distorted cell keeps that mesh and the same Fourier grids, of which the finer is 90×200×216, so that the errors of the grids cancel between cells. VASP calculates one fixed geometry at a time, which is called a point, and a quasi-Newton optimiser outside it moves the atoms between points, with a first guess at the curvatures that it corrects as it goes. The U comes from a separate calculation on this compound, and is held fixed as the cell is strained. No error bar here covers its uncertainty. The spins are in the lowest collinear order that fits this cell. A larger cell may hold a lower one. The cell's moment is 0.00 μB, and the moments within the atoms' spheres are -4.20, 4.20 μB on Mn.

The U and these settings move the minimum a little, so the cell was relaxed again, from where an earlier relaxation had ended, and then the atoms alone. The points' volumes were 372.61, 380.10, 375.86, 375.09, 375.09, 375.09, 375.09, 375.09 and 375.09 Å³. The second is a deliberate change, which tests the stress against the energy. A soft crystal's stress depends strongly on where its atoms sit, so the limit on forces is 3 meV/Å, or 6 after eight points. VASP's input for the last of these points was:

```
ENCUT = 600
PREC = Normal
LASPH = True
GGA_COMPAT = False
LMAXMIX = 6
LREAL = False
ISIF = 2
ALGO = Normal
EDIFF = 7e-07
NELM = 100
NELMIN = 14
NBANDS = 74
ISMEAR = 0
SIGMA = 0.03
NGXF = 90
NGYF = 200
NGZF = 216
NGX = 30
NGY = 64
NGZ = 64
AMIX = 0.2
AMIX_MAG = 0.6
BMIX_MAG = 0.3
AMIN = 0.03
ISPIN = 2
MAGMOM = 0.0 0.0 -4.352 4.352 0.0 0.0 0.0 0.0 0.0 0.0 0.0 0.0 0.0 0.0
LDAU = True
LDAUTYPE = 2
LDAUL = -1 2 -1 -1
LDAUU = 0.0 1.9 0.0 0.0
LDAUJ = 0 0 0 0
METAGGA = R2SCAN
LUSE_VDW = True
IVDW_NL = 2
BPARAM = 11.95
CPARAM = 0.0093
```

At the first point the electrons settled in these cycles, whose columns are the step, the energy in eV, its change, the change of the band energy, the number of evaluations, and the residuals of the orbitals and of the density:

```
DAV:   1     0.137300813983E+04    0.13730E+04   -0.60122E+04  9570   0.439E+03
DAV:   2    -0.406151801360E+01   -0.13771E+04   -0.13236E+04  8910   0.148E+03
DAV:   3    -0.281156019270E+03   -0.27709E+03   -0.26698E+03 10770   0.350E+02
DAV:   4    -0.306816342973E+03   -0.25660E+02   -0.24717E+02  9885   0.100E+02
DAV:   5    -0.308464892878E+03   -0.16485E+01   -0.15661E+01  9270   0.256E+01
DAV:   6    -0.308642869117E+03   -0.17798E+00   -0.17630E+00  9780   0.102E+01    0.392E+01
DAV:   7    -0.274929715131E+03    0.33713E+02   -0.93869E+01 10290   0.132E+02    0.221E+01
DAV:   8    -0.275580919420E+03   -0.65120E+00   -0.97054E+00 10905   0.521E+01    0.159E+01
DAV:   9    -0.276192458580E+03   -0.61154E+00   -0.26540E+00 11040   0.212E+01    0.914E+00
DAV:  10    -0.275992651134E+03    0.19981E+00   -0.23318E+00 10830   0.197E+01    0.717E+00
DAV:  11    -0.276255024428E+03   -0.26237E+00   -0.48749E-01 10815   0.173E+01    0.288E+00
DAV:  12    -0.276250734275E+03    0.42902E-02   -0.11879E-01 10380   0.324E+00    0.136E+00
DAV:  13    -0.276237918814E+03    0.12815E-01   -0.62930E-02  9600   0.910E+00    0.804E-01
DAV:  14    -0.276236781122E+03    0.11377E-02   -0.40619E-02  9705   0.489E+00    0.471E-01
DAV:  15    -0.276236866320E+03   -0.85198E-04   -0.82062E-03 11070   0.121E+00    0.226E-01
DAV:  16    -0.276237213378E+03   -0.34706E-03   -0.13452E-03  9960   0.615E-01    0.147E-01
DAV:  17    -0.276237093941E+03    0.11944E-03   -0.27692E-04 10770   0.171E-01    0.679E-02
DAV:  18    -0.276237006584E+03    0.87357E-04   -0.69185E-05 11100   0.163E-01    0.247E-02
DAV:  19    -0.276237017942E+03   -0.11358E-04   -0.20390E-05 10380   0.502E-02    0.199E-02
DAV:  20    -0.276237036054E+03   -0.18112E-04   -0.50370E-06  8070   0.282E-02    0.641E-03
DAV:  21    -0.276237041298E+03   -0.52446E-05   -0.11630E-06  5655   0.169E-02    0.290E-03
DAV:  22    -0.276237037516E+03    0.37826E-05   -0.12943E-06  5880   0.215E-02    0.161E-03
DAV:  23    -0.276237037663E+03   -0.14767E-06   -0.22148E-07  4725   0.103E-02
```

For each point the next listing has VASP's last cycle, its energy in eV and its stress, and then the largest force. The stress is in kbar, in the order xx, yy, zz, xy, yz, zx, and is positive in compression. Below, stresses are multiplied by −0.1, to be in GPa and positive in tension, and are put in the order xx, yy, zz, yz, xz, xy.

```
point 1
DAV:  23    -0.276237037663E+03   -0.14767E-06   -0.22148E-07  4725   0.103E-02
   1 F= -.27623704E+03 E0= -.27623704E+03  d E =-.315005E-08  mag=    -0.0000
  in kB       2.27755    -0.28547     0.56594     0.00000     0.00000     0.14467
  largest force 84.1 meV/Å
point 2
DAV:  14    -0.276227371776E+03    0.35571E-06   -0.37775E-07  4755   0.104E-02
   1 F= -.27622737E+03 E0= -.27622737E+03  d E =-.911232E-08  mag=     0.0000
  in kB      -1.91414    -4.08306    -2.08025     0.00000     0.00000     0.27219
  largest force 135.2 meV/Å
point 3
DAV:  14    -0.276242037169E+03   -0.61970E-06   -0.43510E-07  4635   0.138E-02
   1 F= -.27624204E+03 E0= -.27624204E+03  d E =-.352826E-09  mag=     0.0000
  in kB      -2.74021    -3.49384    -3.11494     0.00000     0.00000     0.10884
  largest force 28.0 meV/Å
point 4
DAV:  11    -0.276242769099E+03   -0.40941E-06   -0.42204E-07  4800   0.137E-02
   1 F= -.27624277E+03 E0= -.27624277E+03  d E =-.621267E-09  mag=     0.0000
  in kB      -2.44888    -1.80096    -2.22632     0.00000     0.00000     0.03064
  largest force 8.4 meV/Å
point 5
DAV:   5    -0.276242768241E+03    0.68665E-07   -0.11696E-07  4680   0.643E-03
   1 F= -.27624277E+03 E0= -.27624277E+03  d E =-.619700E-09  mag=    -0.0000
  in kB      -2.38547    -1.73816    -2.16451     0.00000     0.00000     0.03176
  largest force 8.1 meV/Å
point 6
DAV:   8    -0.276242794316E+03   -0.63703E-07   -0.33691E-07  4800   0.121E-02
   1 F= -.27624279E+03 E0= -.27624279E+03  d E =-.841747E-09  mag=     0.0000
  in kB      -2.30184    -1.52726    -1.83993     0.00000     0.00000     0.03697
  largest force 5.4 meV/Å
point 7
DAV:   8    -0.276242780177E+03    0.59928E-06   -0.37929E-07  4710   0.143E-02
   1 F= -.27624278E+03 E0= -.27624278E+03  d E =-.754856E-09  mag=     0.0000
  in kB      -2.38486    -1.55527    -1.86386     0.00000     0.00000    -0.02755
  largest force 5.1 meV/Å
point 8
DAV:   8    -0.276242800481E+03   -0.60276E-06   -0.19469E-07  4680   0.106E-02
   1 F= -.27624280E+03 E0= -.27624280E+03  d E =-.710473E-09  mag=     0.0000
  in kB      -2.32733    -1.62821    -1.98093     0.00000     0.00000     0.02993
  largest force 2.3 meV/Å
point 9
DAV:  14    -0.276242800633E+03   -0.14836E-07   -0.62271E-09  3450   0.142E-03
   1 F= -.27624280E+03 E0= -.27624280E+03  d E =-.710877E-09  mag=     0.0000
  in kB      -2.33395    -1.63563    -1.98992     0.00000     0.00000     0.02805
  largest force 1.6 meV/Å
```

The last point's cell, and its atoms' positions in Å and forces in eV/Å, follow. The atoms are in the order 2 F, 2 Mn, 2 As and 8 Te.

```
  volume of cell :      375.09
      direct lattice vectors                 reciprocal lattice vectors
     0.000000000 -4.049812757  0.000000000     0.000000000 -0.246924996 -0.000000000
    -9.853601675 -0.000000000 -0.000080944    -0.101485347 -0.000000000 -0.047098918
     4.362286071  0.000000000 -9.399538924     0.000000874 -0.000000000 -0.106387792

 POSITION                                       TOTAL-FORCE (eV/Angst)
 -----------------------------------------------------------------------------------
      2.21806     -1.01245     -5.44588         0.000683      0.000000     -0.000418
     -7.70938     -3.03736     -3.95373        -0.000683     -0.000000      0.000418
      2.41650     -3.03736     -6.07933         0.000024     -0.000000      0.000196
     -7.90782     -1.01245     -3.32029        -0.000024      0.000000     -0.000196
     -0.25870     -1.01245     -8.34146        -0.001056     -0.000000      0.000691
     -5.23262     -3.03736     -1.05816         0.001056      0.000000     -0.000691
     -7.88021     -3.03736     -0.79887         0.000096     -0.000000      0.000764
     -0.89349     -1.01245     -3.53494        -0.000665     -0.000000      0.001399
     -0.50147     -3.03736     -6.55689         0.000567      0.000000     -0.000728
     -3.97108     -1.01245     -7.88594         0.000156      0.000000     -0.000217
     -4.59782     -3.03736     -5.86468         0.000665      0.000000     -0.001399
      2.38889     -1.01245     -8.60075        -0.000096      0.000000     -0.000764
     -4.98985     -1.01245     -2.84273        -0.000567     -0.000000      0.000728
     -1.52024     -3.03736     -1.51368        -0.000156     -0.000000      0.000217
 -----------------------------------------------------------------------------------
    total drift:                                0.000000      0.000000     -0.000000
```

This is the unstrained structure of polymorph S1. Reduced by its symmetry, with the conventional cell in Å and degrees and one atom of each site, it is:

```
P21/m; a 9.854, b 4.050, c 10.362, α 90.0, β 114.9, γ 90.0
Mn 2e 0.959 0.750 0.353
Te 2e 0.163 0.750 0.915
Te 2e 0.743 0.250 0.624
Te 2e 0.640 0.750 0.302
Te 2e 0.226 0.250 0.161
As 2e 0.581 0.250 0.113
F 2e 0.969 0.250 0.421
Mn has 7 Te/F at 2.13–3.23 Å; As has 3 Te at 2.66–2.71 Å; Te–Te contacts of 2.93–3.11 Å.
```

Tensors and directions refer to the frame that has x along a and y along b. In it the conventional cell's vectors, in Å, are:

```
a = 9.8536 0.0000 0.0001
b = 0.0000 4.0498 0.0000
c = -4.3623 0.0000 9.3995
```

### The strained cells

Hooke's law in Voigt's notation is σ = C ε, where the indices 1 to 6 stand for xx, yy, zz, yz, xz and xy, and a shear is the engineering strain, twice the tensor's entry. The symmetry of this cell leaves 13 independent constants. Each strain gives six stresses, and 4 strains fix them all. Each is taken with both signs, and half the difference of the two stresses is used, which cancels the stress at rest and the term of second order. In each run the first point has the atoms carried along by the strain, and the later ones relax them at a fixed cell. The last geometry is calculated again, from its own orbitals, since the stress settles later than the energy. The forces' change between such repeats is their noise, and can take them a little over the limit.

Strain 1 is ε₁ = 1%.

```
point 1
DAV:  23    -0.276229910862E+03   -0.80019E-07   -0.31641E-07  4725   0.144E-02
   1 F= -.27622991E+03 E0= -.27622991E+03  d E =-.441014E-08  mag=    -0.0000
  in kB     -12.52654    -3.09402    -3.39273     0.00000     0.00000     0.17676
  largest force 148.8 meV/Å
point 2
DAV:  12    -0.276235566877E+03   -0.18029E-06   -0.15605E-07  4800   0.824E-03
   1 F= -.27623557E+03 E0= -.27623557E+03  d E =-.195656E-08  mag=    -0.0000
  in kB      -5.49882    -2.17346    -2.08374     0.00000     0.00000     0.36467
  largest force 29.3 meV/Å
point 3
DAV:   9    -0.276236314200E+03   -0.39593E-06   -0.64865E-06 10020   0.304E-02
   1 F= -.27623631E+03 E0= -.27623631E+03  d E =-.268135E-08  mag=     0.0000
  in kB      -6.72695    -2.38051    -2.85507     0.00000     0.00000     0.14614
  largest force 17.4 meV/Å
point 4
DAV:   9    -0.276236541014E+03    0.65838E-06   -0.15125E-06  6105   0.231E-02
   1 F= -.27623654E+03 E0= -.27623654E+03  d E =-.255651E-08  mag=    -0.0000
  in kB      -7.32261    -2.58084    -3.00073     0.00000     0.00000     0.32928
  largest force 14.7 meV/Å
point 5
DAV:  14    -0.276236658819E+03   -0.44909E-07   -0.53645E-08  4650   0.316E-03
   1 F= -.27623666E+03 E0= -.27623666E+03  d E =-.206522E-08  mag=     0.0000
  in kB      -7.15713    -2.55708    -2.77352     0.00000     0.00000     0.26022
  largest force 5.5 meV/Å
point 6
DAV:  14    -0.276236680984E+03    0.15789E-08   -0.28055E-08  3510   0.360E-03
   1 F= -.27623668E+03 E0= -.27623668E+03  d E =-.259533E-08  mag=     0.0000
  in kB      -7.02859    -2.60092    -2.93362     0.00000     0.00000     0.27304
  largest force 2.7 meV/Å
point 7
DAV:  14    -0.276236677618E+03    0.22897E-07   -0.26172E-08  3540   0.314E-03
   1 F= -.27623668E+03 E0= -.27623668E+03  d E =-.266600E-08  mag=     0.0000
  in kB      -6.96195    -2.54861    -2.86693     0.00000     0.00000     0.30553
  largest force 2.4 meV/Å
point 8
DAV:  14    -0.276236679085E+03   -0.27070E-07   -0.12343E-08  3465   0.208E-03
   1 F= -.27623668E+03 E0= -.27623668E+03  d E =-.232251E-08  mag=    -0.0000
  in kB      -7.05072    -2.55859    -2.84390     0.00000     0.00000     0.28389
  largest force 1.3 meV/Å
point 9
DAV:  14    -0.276236679081E+03    0.72760E-09   -0.14234E-09  3450   0.665E-04
   1 F= -.27623668E+03 E0= -.27623668E+03  d E =-.232268E-08  mag=     0.0000
  in kB      -7.05725    -2.56446    -2.85036     0.00000     0.00000     0.28409
  largest force 1.3 meV/Å
```

The last point's cell, positions and forces are:

```
  volume of cell :      378.84
      direct lattice vectors                 reciprocal lattice vectors
     0.000000000 -4.049812800  0.000000000     0.000000000 -0.246924994  0.000000000
    -9.952137700 -0.000000000 -0.000080900    -0.100480542 -0.000000000 -0.047098919
     4.405909000  0.000000000 -9.399538900     0.000000865  0.000000000 -0.106387792

 POSITION                                       TOTAL-FORCE (eV/Angst)
 -----------------------------------------------------------------------------------
      2.23688     -1.01245     -5.44623        -0.000454      0.000000     -0.000213
     -7.78311     -3.03736     -3.95339         0.000454      0.000000      0.000213
      2.43437     -3.03736     -6.08132        -0.000262      0.000000     -0.000560
     -7.98060     -1.01245     -3.31830         0.000262     -0.000000      0.000560
     -0.24931     -1.01245     -8.33945         0.000049      0.000000      0.000364
     -5.29692     -3.03736     -1.06017        -0.000049      0.000000     -0.000364
     -7.94352     -3.03736     -0.79493         0.000951     -0.000000     -0.000548
     -0.87521     -1.01245     -3.52675         0.000901     -0.000000      0.000372
     -0.49764     -3.03736     -6.55435         0.001339     -0.000000     -0.000111
     -4.01874     -1.01245     -7.88430         0.000516     -0.000000      0.000355
     -4.67102     -3.03736     -5.87287        -0.000901     -0.000000     -0.000372
      2.39729     -1.01245     -8.60469        -0.000951     -0.000000      0.000548
     -5.04858     -1.01245     -2.84527        -0.001339     -0.000000      0.000111
     -1.52749     -3.03736     -1.51532        -0.000516     -0.000000     -0.000355
 -----------------------------------------------------------------------------------
    total drift:                               -0.000000     -0.000000      0.000000
```

Strain 1 reversed is ε₁ = −1%.

```
point 1
DAV:  24    -0.276230415472E+03   -0.44313E-06   -0.14688E-07  4800   0.122E-02
   1 F= -.27623042E+03 E0= -.27623042E+03  d E =-.127774E-09  mag=    -0.0000
  in kB       9.11461    -0.12442    -0.53414     0.00000     0.00000    -0.13058
  largest force 166.4 meV/Å
point 2
DAV:  10    -0.276236541736E+03   -0.52280E-06   -0.12238E-06  5970   0.226E-02
   1 F= -.27623654E+03 E0= -.27623654E+03  d E =-.618379E-09  mag=     0.0000
  in kB       2.75679    -0.84070    -1.59577     0.00000     0.00000    -0.28346
  largest force 20.7 meV/Å
point 3
DAV:  12    -0.276236559430E+03   -0.38848E-06   -0.23892E-07  4785   0.791E-03
   1 F= -.27623656E+03 E0= -.27623656E+03  d E =-.424909E-09  mag=    -0.0000
  in kB       2.99164    -0.58403    -0.90483     0.00000     0.00000    -0.04950
  largest force 17.3 meV/Å
point 4
DAV:   8    -0.276237007664E+03    0.56244E-06   -0.64255E-06  8955   0.451E-02
   1 F= -.27623701E+03 E0= -.27623701E+03  d E =-.498766E-09  mag=    -0.0000
  in kB       3.28304    -0.46183    -0.94472     0.00000     0.00000    -0.26178
  largest force 7.5 meV/Å
point 5
DAV:  14    -0.276236721896E+03    0.22293E-06   -0.15915E-07  4800   0.490E-03
   1 F= -.27623672E+03 E0= -.27623672E+03  d E =-.572723E-09  mag=    -0.0000
  in kB       3.31518    -0.43662    -1.11926     0.00000     0.00000    -0.26147
  largest force 12.4 meV/Å
point 6
DAV:  14    -0.276236971736E+03   -0.76932E-07   -0.73253E-08  4590   0.360E-03
   1 F= -.27623697E+03 E0= -.27623697E+03  d E =-.510482E-09  mag=    -0.0000
  in kB       3.18488    -0.54231    -1.09091     0.00000     0.00000    -0.23065
  largest force 4.8 meV/Å
point 7
DAV:  14    -0.276236987105E+03   -0.38548E-07   -0.16585E-08  3690   0.189E-03
   1 F= -.27623699E+03 E0= -.27623699E+03  d E =-.515012E-09  mag=    -0.0000
  in kB       3.17794    -0.53870    -1.05639     0.00000     0.00000    -0.24844
  largest force 3.0 meV/Å
point 8
DAV:  14    -0.276237006291E+03    0.69287E-07   -0.26345E-08  3825   0.284E-03
   1 F= -.27623701E+03 E0= -.27623701E+03  d E =-.498926E-09  mag=     0.0000
  in kB       3.20428    -0.54883    -1.02850     0.00000     0.00000    -0.23813
  largest force 2.0 meV/Å
point 9
DAV:  14    -0.276237006260E+03    0.19365E-07   -0.26892E-09  3450   0.102E-03
   1 F= -.27623701E+03 E0= -.27623701E+03  d E =-.498876E-09  mag=     0.0000
  in kB       3.20560    -0.54837    -1.02760     0.00000     0.00000    -0.23790
  largest force 0.7 meV/Å
```

The last point's cell, positions and forces are:

```
  volume of cell :      371.34
      direct lattice vectors                 reciprocal lattice vectors
    -0.000000000 -4.049812800  0.000000000    -0.000000000 -0.246924994  0.000000000
    -9.755065700  0.000000000 -0.000080900    -0.102510452  0.000000000 -0.047098918
     4.318663200 -0.000000000 -9.399538900     0.000000882 -0.000000000 -0.106387792

 POSITION                                       TOTAL-FORCE (eV/Angst)
 -----------------------------------------------------------------------------------
      2.19912     -1.01245     -5.44563         0.000612      0.000000      0.000318
     -7.63552     -3.03736     -3.95399        -0.000612     -0.000000     -0.000318
      2.39784     -3.03736     -6.07711        -0.000086     -0.000000     -0.000269
     -7.83424     -1.01245     -3.32251         0.000086      0.000000      0.000269
     -0.27014     -1.01245     -8.34297         0.000445      0.000000     -0.000267
     -5.16626     -3.03736     -1.05665        -0.000445     -0.000000      0.000267
     -7.81470     -3.03736     -0.80200         0.000067     -0.000000      0.000136
     -0.90992     -1.01245     -3.54138         0.000045      0.000000     -0.000075
     -0.50470     -3.03736     -6.55903        -0.000480     -0.000000     -0.000128
     -3.92329     -1.01245     -7.88850        -0.000249      0.000000     -0.000162
     -4.52649     -3.03736     -5.85824        -0.000045      0.000000      0.000075
      2.37830     -1.01245     -8.59762        -0.000067      0.000000     -0.000136
     -4.93170     -1.01245     -2.84059         0.000480     -0.000000      0.000128
     -1.51312     -3.03736     -1.51112         0.000249     -0.000000      0.000162
 -----------------------------------------------------------------------------------
    total drift:                                0.000000     -0.000000     -0.000000
```

Strain 2 is ε₂ = 1%.

```
point 1
DAV:  23    -0.276229587893E+03    0.94285E-07   -0.22134E-07  4740   0.128E-02
   1 F= -.27622959E+03 E0= -.27622959E+03  d E =-.342499E-08  mag=    -0.0000
  in kB      -3.73552   -13.53539    -8.11055     0.00000     0.00000     1.08655
  largest force 95.9 meV/Å
point 2
DAV:  13    -0.276232470935E+03   -0.16476E-06   -0.19933E-07  4650   0.554E-03
   1 F= -.27623247E+03 E0= -.27623247E+03  d E =-.183031E-07  mag=     0.0000
  in kB      -2.85051   -10.18939    -3.59116     0.00000     0.00000     0.28691
  largest force 30.6 meV/Å
point 3
DAV:  10    -0.276232885252E+03    0.64833E-06   -0.30337E-07  4740   0.101E-02
   1 F= -.27623289E+03 E0= -.27623289E+03  d E =-.113446E-07  mag=    -0.0000
  in kB      -3.28886   -11.03023    -4.69089     0.00000     0.00000     0.50431
  largest force 3.5 meV/Å
point 4
DAV:   8    -0.276232847378E+03    0.14934E-08   -0.12547E-06  6240   0.154E-02
   1 F= -.27623285E+03 E0= -.27623285E+03  d E =-.103087E-07  mag=     0.0000
  in kB      -3.39096   -11.08212    -4.82579     0.00000     0.00000     0.43801
  largest force 4.9 meV/Å
point 5
DAV:  14    -0.276232869940E+03   -0.23154E-07   -0.25521E-08  3795   0.283E-03
   1 F= -.27623287E+03 E0= -.27623287E+03  d E =-.109255E-07  mag=    -0.0000
  in kB      -3.31146   -11.02778    -4.74884     0.00000     0.00000     0.47098
  largest force 4.8 meV/Å
point 6
DAV:  14    -0.276232881412E+03    0.26484E-08   -0.73654E-08  4695   0.459E-03
   1 F= -.27623288E+03 E0= -.27623288E+03  d E =-.120932E-07  mag=    -0.0000
  in kB      -3.19285   -10.94003    -4.54673     0.00000     0.00000     0.50697
  largest force 4.1 meV/Å
point 7
DAV:  14    -0.276232894896E+03   -0.74506E-08   -0.58636E-08  3570   0.303E-03
   1 F= -.27623289E+03 E0= -.27623289E+03  d E =-.112674E-07  mag=     0.0000
  in kB      -3.30285   -11.01372    -4.70086     0.00000     0.00000     0.47672
  largest force 3.1 meV/Å
point 8
DAV:  14    -0.276232886870E+03    0.80272E-08   -0.15557E-08  3420   0.232E-03
   1 F= -.27623289E+03 E0= -.27623289E+03  d E =-.115560E-07  mag=    -0.0000
  in kB      -3.29744   -11.03738    -4.72969     0.00000     0.00000     0.50089
  largest force 2.0 meV/Å
point 9
DAV:  14    -0.276232886911E+03   -0.61846E-10   -0.27452E-09  3450   0.833E-04
   1 F= -.27623289E+03 E0= -.27623289E+03  d E =-.115564E-07  mag=    -0.0000
  in kB      -3.29525   -11.03533    -4.72737     0.00000     0.00000     0.50070
  largest force 1.0 meV/Å
```

The last point's cell, positions and forces are:

```
  volume of cell :      378.84
      direct lattice vectors                 reciprocal lattice vectors
    -0.000000000 -4.090310900  0.000000000     0.000000000 -0.244480193  0.000000000
    -9.853601700 -0.000000000 -0.000080900    -0.101485347  0.000000000 -0.047098919
     4.362286100  0.000000000 -9.399538900     0.000000873 -0.000000000 -0.106387792

 POSITION                                       TOTAL-FORCE (eV/Angst)
 -----------------------------------------------------------------------------------
      2.22695     -1.02258     -5.44545        -0.000335      0.000000     -0.000078
     -7.71827     -3.06773     -3.95417         0.000335     -0.000000      0.000078
      2.41506     -3.06773     -6.06891         0.000957     -0.000000      0.000023
     -7.90638     -1.02258     -3.33071        -0.000957      0.000000     -0.000023
     -0.25857     -1.02258     -8.33864         0.000292      0.000000     -0.000109
     -5.23275     -3.06773     -1.06098        -0.000292     -0.000000      0.000109
     -7.87923     -3.06773     -0.79290         0.000085      0.000000      0.000056
     -0.89208     -1.02258     -3.52160         0.000038      0.000000      0.000008
     -0.49155     -3.06773     -6.56397         0.000002      0.000000     -0.000194
     -3.96882     -1.02258     -7.88919        -0.000237     -0.000000     -0.000121
     -4.59923     -3.06773     -5.87802        -0.000038     -0.000000     -0.000008
      2.38791     -1.02258     -8.60672        -0.000085      0.000000     -0.000056
     -4.99977     -1.02258     -2.83565        -0.000002      0.000000      0.000194
     -1.52249     -3.06773     -1.51043         0.000237      0.000000      0.000121
 -----------------------------------------------------------------------------------
    total drift:                                0.000000     -0.000000     -0.000000
```

Strain 2 reversed is ε₂ = −1%.

```
point 1
DAV:  24    -0.276226778399E+03   -0.45981E-06   -0.14376E-07  4800   0.858E-03
   1 F= -.27622678E+03 E0= -.27622678E+03  d E =-.756219E-10  mag=    -0.0000
  in kB      -0.81019    11.26809     4.65304     0.00000     0.00000    -1.11982
  largest force 98.6 meV/Å
point 2
DAV:  13    -0.276229160116E+03   -0.64583E-06   -0.13038E-07  4800   0.760E-03
   1 F= -.27622916E+03 E0= -.27622916E+03  d E =-.828284E-11  mag=    -0.0000
  in kB      -1.73675     7.85172     0.32111     0.00000     0.00000    -0.34703
  largest force 27.4 meV/Å
point 3
DAV:  10    -0.276229605156E+03   -0.41865E-06   -0.51052E-07  5175   0.109E-02
   1 F= -.27622961E+03 E0= -.27622961E+03  d E =-.131582E-10  mag=    -0.0000
  in kB      -1.29233     8.49800     1.01850     0.00000     0.00000    -0.45556
  largest force 4.3 meV/Å
point 4
DAV:   8    -0.276229596162E+03    0.39905E-06   -0.27198E-07  4800   0.664E-03
   1 F= -.27622960E+03 E0= -.27622960E+03  d E =-.133223E-10  mag=     0.0000
  in kB      -1.27552     8.52973     1.19859     0.00000     0.00000    -0.47038
  largest force 3.4 meV/Å
point 5
DAV:  14    -0.276229476921E+03    0.17335E-07   -0.85078E-08  4515   0.384E-03
   1 F= -.27622948E+03 E0= -.27622948E+03  d E =-.123568E-10  mag=     0.0000
  in kB      -1.24117     8.42691     1.15684     0.00000     0.00000    -0.40993
  largest force 11.6 meV/Å
point 6
DAV:  14    -0.276229572588E+03   -0.73476E-07   -0.31686E-08  3930   0.336E-03
   1 F= -.27622957E+03 E0= -.27622957E+03  d E =-.121360E-10  mag=    -0.0000
  in kB      -1.29584     8.43859     1.07590     0.00000     0.00000    -0.43542
  largest force 3.9 meV/Å
point 7
DAV:  14    -0.276229577830E+03   -0.32160E-08   -0.26244E-08  3480   0.274E-03
   1 F= -.27622958E+03 E0= -.27622958E+03  d E =-.118254E-10  mag=    -0.0000
  in kB      -1.29650     8.41856     1.02701     0.00000     0.00000    -0.41337
  largest force 3.8 meV/Å
point 8
DAV:  14    -0.276229595894E+03    0.17772E-06   -0.13761E-08  3735   0.231E-03
   1 F= -.27622960E+03 E0= -.27622960E+03  d E =-.117269E-10  mag=     0.0000
  in kB      -1.27764     8.43845     0.98066     0.00000     0.00000    -0.41005
  largest force 3.0 meV/Å
point 9
DAV:  14    -0.276229595816E+03    0.49222E-08   -0.22117E-09  3450   0.857E-04
   1 F= -.27622960E+03 E0= -.27622960E+03  d E =-.117231E-10  mag=    -0.0000
  in kB      -1.28007     8.43680     0.97850     0.00000     0.00000    -0.41048
  largest force 3.0 meV/Å
```

The last point's cell, positions and forces are:

```
  volume of cell :      371.34
      direct lattice vectors                 reciprocal lattice vectors
     0.000000000 -4.009314700  0.000000000    -0.000000000 -0.249419184  0.000000000
    -9.853601700  0.000000000 -0.000080900    -0.101485347 -0.000000000 -0.047098919
     4.362286100 -0.000000000 -9.399538900     0.000000873  0.000000000 -0.106387792

 POSITION                                       TOTAL-FORCE (eV/Angst)
 -----------------------------------------------------------------------------------
      2.20644     -1.00233     -5.44611         0.000240     -0.000000     -0.000175
     -7.69776     -3.00699     -3.95351        -0.000240      0.000000      0.000175
      2.41338     -3.00699     -6.09127         0.002703      0.000000      0.001298
     -7.90470     -1.00233     -3.30835        -0.002703      0.000000     -0.001298
     -0.26140     -1.00233     -8.34378        -0.000818     -0.000000      0.002706
     -5.22991     -3.00699     -1.05584         0.000818     -0.000000     -0.002706
     -7.87852     -3.00699     -0.80537        -0.000185     -0.000000      0.002057
     -0.89112     -1.00233     -3.54545        -0.000396     -0.000000      0.001861
     -0.51494     -3.00699     -6.54934         0.001110     -0.000000     -0.002737
     -3.97392     -1.00233     -7.88399         0.000470     -0.000000      0.000298
     -4.60020     -3.00699     -5.85417         0.000396     -0.000000     -0.001861
      2.38720     -1.00233     -8.59425         0.000185     -0.000000     -0.002057
     -4.97637     -1.00233     -2.85028        -0.001110     -0.000000      0.002737
     -1.51740     -3.00699     -1.51562        -0.000470      0.000000     -0.000298
 -----------------------------------------------------------------------------------
    total drift:                               -0.000000     -0.000000      0.000000
```

Strain 3 is ε₃ = 1%, ε₄ = 1.5%.

```
point 1
DAV:  23    -0.276215241191E+03   -0.34623E-06   -0.23590E-07  6610   0.112E-02
   1 F= -.27621524E+03 E0= -.27621524E+03  d E =-.191891E-09  mag=     0.0000
  in kB      -3.74140    -7.45831   -12.00326     1.47405    -8.91267     1.56001
  largest force 168.3 meV/Å
point 2
DAV:  15    -0.276228586225E+03    0.34788E-06   -0.23110E-07  6400   0.112E-02
   1 F= -.27622859E+03 E0= -.27622859E+03  d E =-.247729E-09  mag=     0.0000
  in kB      -2.23117    -2.23641    -2.42737     0.48338    -0.97626     0.10980
  largest force 100.8 meV/Å
point 3
DAV:  11    -0.276233186873E+03    0.18391E-06   -0.34371E-06  8790   0.118E-02
   1 F= -.27623319E+03 E0= -.27623319E+03  d E =-.229564E-09  mag=     0.0000
  in kB      -3.35181    -3.99321    -5.89328     0.64464    -2.80113     0.35917
  largest force 13.8 meV/Å
point 4
DAV:  11    -0.276233339784E+03   -0.12559E-06   -0.37514E-07  6010   0.146E-02
   1 F= -.27623334E+03 E0= -.27623334E+03  d E =-.142425E-09  mag=    -0.0000
  in kB      -3.06331    -4.17591    -5.90000     0.62719    -3.02124     0.55430
  largest force 8.6 meV/Å
point 5
DAV:  14    -0.276233361111E+03    0.22510E-06   -0.10291E-07  5120   0.615E-03
   1 F= -.27623336E+03 E0= -.27623336E+03  d E =-.176852E-09  mag=     0.0000
  in kB      -3.15848    -4.01391    -5.75532     0.63809    -2.88275     0.40627
  largest force 4.4 meV/Å
point 6
DAV:  14    -0.276233404827E+03    0.39698E-07   -0.46144E-08  5040   0.538E-03
   1 F= -.27623340E+03 E0= -.27623340E+03  d E =-.185273E-09  mag=    -0.0000
  in kB      -3.16556    -3.99230    -5.70737     0.63378    -2.87105     0.42739
  largest force 2.3 meV/Å
point 7
DAV:  14    -0.276233402249E+03    0.30943E-07   -0.71858E-08  5040   0.453E-03
   1 F= -.27623340E+03 E0= -.27623340E+03  d E =-.173887E-09  mag=    -0.0000
  in kB      -3.16255    -4.04035    -5.77456     0.63465    -2.90257     0.43651
  largest force 2.6 meV/Å
point 8
DAV:  14    -0.276233402206E+03   -0.16771E-08   -0.80498E-09  5040   0.174E-03
   1 F= -.27623340E+03 E0= -.27623340E+03  d E =-.174568E-09  mag=    -0.0000
  in kB      -3.16243    -4.03956    -5.77506     0.63425    -2.90184     0.43652
  largest force 1.8 meV/Å
```

The last point's cell, positions and forces are:

```
  volume of cell :      378.82
      direct lattice vectors                 reciprocal lattice vectors
    -0.000000000 -4.049812800 -0.030373600    -0.000000000 -0.246938746  0.001833702
    -9.853601700 -0.000000600 -0.000081700    -0.101485347  0.000349764 -0.046635190
     4.362286100 -0.070496500 -9.493534300     0.000000873  0.000790052 -0.105340314

 POSITION                                       TOTAL-FORCE (eV/Angst)
 -----------------------------------------------------------------------------------
      2.21744     -1.04549     -5.50385        -0.001748      0.000569     -0.000119
     -7.70875     -3.07482     -4.02014         0.001748     -0.000569      0.000119
      2.42112     -3.06633     -6.15037        -0.001125      0.000004      0.000089
     -7.91243     -1.05398     -3.37362         0.001125     -0.000004     -0.000089
     -0.24695     -1.08005     -8.43467        -0.000012      0.000015      0.000269
     -5.24437     -3.04026     -1.08932         0.000012     -0.000015     -0.000269
     -7.89185     -3.00810     -0.83421        -0.000050      0.000386      0.000262
     -0.89992     -1.01534     -3.54541         0.000161     -0.000200      0.000272
     -0.49060     -3.11837     -6.66726         0.000037      0.000071     -0.000259
     -3.97542     -1.08021     -7.99110        -0.000012     -0.000035     -0.000187
     -4.59140     -3.10497     -5.97858        -0.000161      0.000200     -0.000272
      2.40053     -1.11221     -8.68978         0.000050     -0.000386     -0.000262
     -5.00072     -1.00194     -2.85672        -0.000037     -0.000071      0.000259
     -1.51589     -3.04010     -1.53289         0.000012      0.000035      0.000187
 -----------------------------------------------------------------------------------
    total drift:                               -0.000000      0.000000      0.000000
```

Strain 3 reversed is ε₃ = −1%, ε₄ = −1.5%.

```
point 1
DAV:  23    -0.276212417190E+03   -0.49396E-06   -0.49980E-07  6885   0.159E-02
   1 F= -.27621242E+03 E0= -.27621242E+03  d E =-.286891E-07  mag=    -0.0000
  in kB      -0.86858     5.40367     9.32404    -1.71477     9.91950    -1.78139
  largest force 183.6 meV/Å
point 2
DAV:  14    -0.276229818635E+03   -0.46789E-06   -0.27955E-07  6430   0.982E-03
   1 F= -.27622982E+03 E0= -.27622982E+03  d E =-.530059E-08  mag=     0.0000
  in kB      -1.97344     1.41069     2.25959    -0.92834     3.57175    -0.43329
  largest force 26.1 meV/Å
point 3
DAV:   8    -0.276230408571E+03    0.30819E-06   -0.50496E-06 11195   0.340E-02
   1 F= -.27623041E+03 E0= -.27623041E+03  d E =-.873461E-08  mag=    -0.0000
  in kB      -1.13210     2.05166     3.10427    -0.89948     3.61486    -0.50178
  largest force 12.4 meV/Å
point 4
DAV:   9    -0.276230306444E+03    0.61315E-06   -0.61050E-07  6750   0.141E-02
   1 F= -.27623031E+03 E0= -.27623031E+03  d E =-.718144E-08  mag=    -0.0000
  in kB      -1.25149     2.00243     3.23511    -0.90746     3.79897    -0.64623
  largest force 17.0 meV/Å
point 5
DAV:  14    -0.276230436197E+03   -0.88103E-07   -0.12577E-07  5070   0.551E-03
   1 F= -.27623044E+03 E0= -.27623044E+03  d E =-.771752E-08  mag=     0.0000
  in kB      -1.26552     1.90451     2.99661    -0.91227     3.76610    -0.50721
  largest force 2.2 meV/Å
point 6
DAV:  14    -0.276230459189E+03   -0.27509E-07   -0.46189E-08  5040   0.412E-03
   1 F= -.27623046E+03 E0= -.27623046E+03  d E =-.750636E-08  mag=     0.0000
  in kB      -1.36161     1.90713     2.96929    -0.92536     3.80339    -0.54632
  largest force 5.8 meV/Å
point 7
DAV:  14    -0.276230463147E+03   -0.33106E-08   -0.41507E-08  5040   0.400E-03
   1 F= -.27623046E+03 E0= -.27623046E+03  d E =-.762245E-08  mag=    -0.0000
  in kB      -1.32411     1.91012     2.97934    -0.92229     3.77528    -0.53183
  largest force 3.6 meV/Å
point 8
DAV:  14    -0.276230470989E+03    0.95934E-08   -0.51549E-08  5040   0.445E-03
   1 F= -.27623047E+03 E0= -.27623047E+03  d E =-.749790E-08  mag=    -0.0000
  in kB      -1.32539     1.91555     2.97697    -0.92508     3.76947    -0.53449
  largest force 0.8 meV/Å
point 9
DAV:  14    -0.276230470960E+03   -0.36325E-08   -0.75286E-09  5010   0.154E-03
   1 F= -.27623047E+03 E0= -.27623047E+03  d E =-.749955E-08  mag=     0.0000
  in kB      -1.32090     1.92109     2.98213    -0.92517     3.76949    -0.53415
  largest force 1.3 meV/Å
```

The last point's cell, positions and forces are:

```
  volume of cell :      371.32
      direct lattice vectors                 reciprocal lattice vectors
     0.000000000 -4.049812800  0.030373600     0.000000000 -0.246939024 -0.001870749
    -9.853601700  0.000000600 -0.000080100    -0.101485347 -0.000356830 -0.047577369
     4.362286100  0.070496500 -9.305543500     0.000000874 -0.000806014 -0.107468522

 POSITION                                       TOTAL-FORCE (eV/Angst)
 -----------------------------------------------------------------------------------
      2.22134     -0.97972     -5.38847         0.001309      0.000074     -0.000085
     -7.71266     -2.99959     -3.88678        -0.001309     -0.000074      0.000085
      2.40998     -3.00743     -6.00762        -0.000447      0.000081      0.000058
     -7.90129     -0.97188     -3.26763         0.000447     -0.000081     -0.000058
     -0.27365     -0.94776     -8.24891        -0.000568     -0.000089     -0.000027
     -5.21767     -3.03156     -1.02634         0.000568      0.000089      0.000027
     -7.86454     -3.06982     -0.76029         0.000114      0.000061      0.000096
     -0.88502     -1.00386     -3.52134        -0.000176     -0.000110      0.000169
     -0.51414     -2.95763     -6.44754         0.000175      0.000113      0.000076
     -3.96584     -0.94923     -7.78235         0.000294     -0.000025     -0.000032
     -4.60630     -2.97546     -5.75391         0.000176      0.000110     -0.000169
      2.37323     -0.90950     -8.51496        -0.000114     -0.000061     -0.000096
     -4.97718     -1.02168     -2.82771        -0.000175     -0.000113     -0.000076
     -1.52547     -3.03008     -1.49290        -0.000294      0.000025      0.000032
 -----------------------------------------------------------------------------------
    total drift:                               -0.000000     -0.000000      0.000000
```

Strain 4 is ε₅ = 1.5%, ε₆ = 1.5%.

```
point 1
DAV:  23    -0.276233730605E+03   -0.58259E-06   -0.33364E-07  6645   0.144E-02
   1 F= -.27623373E+03 E0= -.27623373E+03  d E =-.189515E-08  mag=     0.0000
  in kB      -2.07056     0.02555     0.53681    -2.53543     1.65413    -2.61914
  largest force 59.4 meV/Å
point 2
DAV:  10    -0.276235437505E+03   -0.27858E-06   -0.33384E-06  9980   0.414E-02
   1 F= -.27623544E+03 E0= -.27623544E+03  d E =-.200201E-08  mag=     0.0000
  in kB      -1.60850    -1.06710    -1.31260    -2.18849     0.77668    -1.41953
  largest force 21.6 meV/Å
point 3
DAV:   9    -0.276235825456E+03    0.46673E-06   -0.64449E-06 12440   0.397E-02
   1 F= -.27623583E+03 E0= -.27623583E+03  d E =-.222409E-08  mag=     0.0000
  in kB      -2.12403    -0.94141    -1.51691    -2.08371     0.70122    -1.64805
  largest force 13.6 meV/Å
point 4
DAV:   8    -0.276235980177E+03   -0.30481E-06   -0.47408E-07  6070   0.190E-02
   1 F= -.27623598E+03 E0= -.27623598E+03  d E =-.218186E-08  mag=    -0.0000
  in kB      -1.81342    -0.64642    -0.95754    -2.12946     0.83563    -1.76856
  largest force 6.0 meV/Å
point 5
DAV:  14    -0.276236015077E+03    0.87926E-07   -0.12254E-07  5040   0.758E-03
   1 F= -.27623602E+03 E0= -.27623602E+03  d E =-.196323E-08  mag=     0.0000
  in kB      -1.89308    -0.80926    -0.99922    -2.13405     0.83181    -1.77378
  largest force 3.7 meV/Å
point 6
DAV:  14    -0.276236015873E+03   -0.30834E-07   -0.63890E-08  5040   0.538E-03
   1 F= -.27623602E+03 E0= -.27623602E+03  d E =-.201495E-08  mag=    -0.0000
  in kB      -1.93193    -0.83062    -1.13156    -2.12179     0.80565    -1.73901
  largest force 4.8 meV/Å
point 7
DAV:  14    -0.276236016563E+03    0.59081E-08   -0.46851E-08  5040   0.527E-03
   1 F= -.27623602E+03 E0= -.27623602E+03  d E =-.215552E-08  mag=    -0.0000
  in kB      -1.93824    -0.84708    -1.14775    -2.12177     0.80126    -1.71041
  largest force 1.9 meV/Å
point 8
DAV:  14    -0.276236024417E+03   -0.19878E-07   -0.62247E-08  5040   0.545E-03
   1 F= -.27623602E+03 E0= -.27623602E+03  d E =-.202793E-08  mag=    -0.0000
  in kB      -1.87973    -0.79485    -1.03678    -2.12602     0.81469    -1.75457
  largest force 2.8 meV/Å
point 9
DAV:  14    -0.276236024414E+03   -0.67848E-08   -0.76422E-09  5040   0.193E-03
   1 F= -.27623602E+03 E0= -.27623602E+03  d E =-.202804E-08  mag=    -0.0000
  in kB      -1.87352    -0.78684    -1.02920    -2.12600     0.81478    -1.75332
  largest force 1.5 meV/Å
```

The last point's cell, positions and forces are:

```
  volume of cell :      375.05
      direct lattice vectors                 reciprocal lattice vectors
    -0.030373600 -4.049812800 -0.000000000     0.001852145 -0.246938885 -0.000013890
    -9.853602300 -0.073902000 -0.073982900    -0.101143484  0.000758576 -0.046340343
     4.291789600  0.032717100 -9.366821800     0.000798872 -0.000005992 -0.106393783

 POSITION                                       TOTAL-FORCE (eV/Angst)
 -----------------------------------------------------------------------------------
      2.16317     -0.99525     -5.43036         0.000557     -0.000169      0.000219
     -7.75536     -3.09574     -4.01044        -0.000557      0.000169     -0.000219
      2.33350     -3.02117     -6.06546        -0.000483     -0.000008     -0.001377
     -7.92569     -1.06983     -3.37534         0.000483      0.000008      0.001377
     -0.33574     -0.99735     -8.33454        -0.000721      0.000111     -0.000011
     -5.25645     -3.09365     -1.10626         0.000721     -0.000111      0.000011
     -7.90458     -3.10224     -0.86080        -0.000255      0.000090     -0.000305
     -0.90924     -1.02049     -3.53942        -0.000345     -0.000379     -0.000601
     -0.58849     -3.02829     -6.54845        -0.000919      0.000160      0.001019
     -4.04283     -1.04697     -7.92000         0.000386     -0.000060     -0.000132
     -4.68295     -3.07051     -5.90138         0.000345      0.000379      0.000601
      2.31240     -0.98876     -8.58000         0.000255     -0.000090      0.000305
     -5.00370     -1.06271     -2.89235         0.000919     -0.000160     -0.001019
     -1.54936     -3.04403     -1.52081        -0.000386      0.000060      0.000132
 -----------------------------------------------------------------------------------
    total drift:                                0.000000     -0.000000     -0.000000
```

Strain 4 reversed is ε₅ = −1.5%, ε₆ = −1.5%.

```
point 1
DAV:  23    -0.276233247865E+03   -0.50287E-06   -0.28042E-07  6570   0.133E-02
   1 F= -.27623325E+03 E0= -.27623325E+03  d E =-.300051E-09  mag=     0.0000
  in kB      -2.53359    -3.28325    -4.46417     2.64901    -1.52734     2.78096
  largest force 58.6 meV/Å
point 2
DAV:  11    -0.276234945040E+03    0.46190E-06   -0.51627E-07  6500   0.169E-02
   1 F= -.27623495E+03 E0= -.27623495E+03  d E =-.148995E-09  mag=    -0.0000
  in kB      -2.58517    -2.03803    -2.21734     2.28534    -0.71957     1.53467
  largest force 16.3 meV/Å
point 3
DAV:  12    -0.276235459344E+03   -0.16767E-07   -0.26438E-07  6190   0.142E-02
   1 F= -.27623546E+03 E0= -.27623546E+03  d E =-.169630E-09  mag=     0.0000
  in kB      -2.57222    -2.13420    -2.19807     2.24710    -0.58357     1.82661
  largest force 9.7 meV/Å
point 4
DAV:   8    -0.276235512887E+03   -0.15523E-06   -0.16844E-06  8690   0.189E-02
   1 F= -.27623551E+03 E0= -.27623551E+03  d E =-.177701E-09  mag=    -0.0000
  in kB      -2.73617    -2.39084    -2.76952     2.28425    -0.79881     1.91263
  largest force 5.2 meV/Å
point 5
DAV:  14    -0.276235480380E+03    0.34988E-07   -0.51575E-08  5040   0.534E-03
   1 F= -.27623548E+03 E0= -.27623548E+03  d E =-.188387E-09  mag=     0.0000
  in kB      -2.63397    -2.24842    -2.65471     2.27608    -0.77699     1.89127
  largest force 7.0 meV/Å
point 6
DAV:  14    -0.276235534936E+03   -0.14878E-07   -0.99297E-08  5040   0.722E-03
   1 F= -.27623553E+03 E0= -.27623553E+03  d E =-.186290E-09  mag=     0.0000
  in kB      -2.60775    -2.21018    -2.51902     2.26578    -0.72143     1.86894
  largest force 3.5 meV/Å
point 7
DAV:  14    -0.276235523244E+03    0.71141E-08   -0.45583E-08  5030   0.504E-03
   1 F= -.27623552E+03 E0= -.27623552E+03  d E =-.171189E-09  mag=    -0.0000
  in kB      -2.65892    -2.25975    -2.56272     2.26609    -0.73645     1.85068
  largest force 3.7 meV/Å
point 8
DAV:  14    -0.276235530098E+03    0.11903E-07   -0.57927E-08  5040   0.475E-03
   1 F= -.27623553E+03 E0= -.27623553E+03  d E =-.177899E-09  mag=    -0.0000
  in kB      -2.65262    -2.26421    -2.58956     2.27010    -0.74779     1.87489
  largest force 3.7 meV/Å
point 9
DAV:  14    -0.276235541297E+03    0.22466E-07   -0.63750E-08  5040   0.514E-03
   1 F= -.27623554E+03 E0= -.27623554E+03  d E =-.181152E-09  mag=     0.0000
  in kB      -2.62256    -2.28348    -2.59105     2.27338    -0.75466     1.89584
  largest force 4.8 meV/Å
point 10
DAV:  14    -0.276235541359E+03   -0.13515E-08   -0.34197E-09  4905   0.113E-03
   1 F= -.27623554E+03 E0= -.27623554E+03  d E =-.181165E-09  mag=     0.0000
  in kB      -2.62349    -2.28563    -2.59322     2.27336    -0.75465     1.89582
  largest force 2.1 meV/Å
```

The last point's cell, positions and forces are:

```
  volume of cell :      375.05
      direct lattice vectors                 reciprocal lattice vectors
     0.030373600 -4.049812800 -0.000000000    -0.001852146 -0.246938885 -0.000013892
    -9.853601100  0.073902000  0.073821100    -0.101850047 -0.000763875 -0.047862794
     4.432782600 -0.032717100 -9.432256000    -0.000797125 -0.000005978 -0.106393771

 POSITION                                       TOTAL-FORCE (eV/Angst)
 -----------------------------------------------------------------------------------
      2.27335     -1.02932     -5.46142         0.001234      0.000268      0.000704
     -7.66379     -2.97930     -3.89701        -0.001234     -0.000268     -0.000704
      2.50162     -3.05322     -6.09163        -0.002020      0.000182     -0.000317
     -7.89207     -0.95540     -3.26681         0.002020     -0.000182      0.000317
     -0.17959     -1.02654     -8.34706         0.000146      0.000020     -0.000577
     -5.21086     -2.98209     -1.01137        -0.000146     -0.000020      0.000577
     -7.85823     -2.97366     -0.73820         0.000792      0.000115      0.000162
     -0.87949     -1.00313     -3.52913        -0.001497      0.000413      0.000621
     -0.41232     -3.04481     -6.56453        -0.000021     -0.000555     -0.000908
     -3.89982     -0.97965     -7.85362        -0.000336      0.000148      0.000092
     -4.51096     -3.00550     -5.82931         0.001497     -0.000413     -0.000621
      2.46779     -1.03497     -8.62023        -0.000792     -0.000115     -0.000162
     -4.97813     -0.96382     -2.79391         0.000021      0.000555      0.000908
     -1.49062     -3.02898     -1.50482         0.000336     -0.000148     -0.000092
 -----------------------------------------------------------------------------------
    total drift:                               -0.000000      0.000000      0.000000
```

### From the stresses to their changes

With a finite basis, VASP's normal stresses carry an offset, which its energies don't, and which falls as one over the volume. It can be read from any strain that changes the volume, provided that both its cells settled and stayed in the same state. Between the two signs, Simpson's rule gives the work per volume as (σ₊ + 4σ₀ + σ₋)·ε/3, and the excess of that over the rise in energy per volume, divided by the change in relative volume, is the offset.

| strain | work (MPa) | rise in energy (MPa) | change in relative volume | offset (GPa) |
| --- | --- | --- | --- | --- |
| 1 | 4.40 | 0.14 | 0.020 | 0.213 |
| 2 | 3.05 | -1.41 | 0.020 | 0.223 |
| 3 | 3.15 | -1.25 | 0.020 | 0.220 |

Their median, 0.220 GPa, times the unstrained volume over the cell's own, is taken off every normal stress from here on. The values span 0.010 GPa. That leaves the unstrained cell with a stress of 0.013 -0.057 -0.021 0.000 -0.003 0.000 GPa.

Strain 1. Less the offset, the relaxed stress is 0.488 0.039 0.067 0.000 -0.028 0.000 GPa, and the opposite strain's -0.543 -0.168 -0.120 0.000 0.024 0.000. Half their difference is 0.515 0.103 0.093 0.000 -0.026 0.000 GPa. From the first points, with the atoms clamped, it is 1.084 0.151 0.145 0.000 -0.015 0.000 GPa. The atoms relaxed away from where the strain put them. Taking half the difference between the two signs, the root mean square and the largest shift of each element are, in mÅ: F 3.3 and 3.3; Mn 6.3 and 6.3; As 13.1 and 13.1; Te 16.7 and 27.3.

Strain 2. Less the offset, the relaxed stress is 0.112 0.886 0.255 0.000 -0.050 0.000 GPa, and the opposite strain's -0.094 -1.066 -0.320 0.000 0.041 0.000. Half their difference is 0.103 0.976 0.287 0.000 -0.046 0.000 GPa. From the first points, with the atoms clamped, it is 0.148 1.242 0.640 0.000 -0.110 0.000 GPa. The atoms relaxed away from where the strain put them. Taking half the difference between the two signs, the root mean square and the largest shift of each element are, in mÅ: F 10.3 and 10.3; Mn 11.2 and 11.2; As 2.9 and 2.9; Te 9.8 and 13.8.

Strain 3. Less the offset, the relaxed stress is 0.098 0.186 0.360 0.290 -0.044 -0.063 GPa, and the opposite strain's -0.090 -0.414 -0.521 -0.377 0.053 0.093. Half their difference is 0.094 0.300 0.440 0.334 -0.049 -0.078 GPa. From the first points, with the atoms clamped, it is 0.146 0.645 1.069 0.942 -0.167 -0.159 GPa. The atoms relaxed away from where the strain put them. Taking half the difference between the two signs, the root mean square and the largest shift of each element are, in mÅ: F 9.3 and 9.3; Mn 21.0 and 21.0; As 13.9 and 13.9; Te 35.3 and 39.8.

Strain 4. Less the offset, the relaxed stress is -0.033 -0.141 -0.117 -0.081 0.175 0.213 GPa, and the opposite strain's 0.042 0.008 0.039 0.075 -0.190 -0.227. Half their difference is -0.037 -0.075 -0.078 -0.078 0.182 0.220 GPa. From the first points, with the atoms clamped, it is -0.023 -0.165 -0.250 -0.159 0.270 0.259 GPa. The atoms relaxed away from where the strain put them. Taking half the difference between the two signs, the root mean square and the largest shift of each element are, in mÅ: F 6.8 and 6.8; Mn 16.6 and 16.6; As 20.1 and 20.1; Te 16.1 and 23.3.

### Checks

The energies give a second estimate of each strain's stiffness, ε·Cε/|ε|², which owes nothing to the stresses. It can be much noisier, since the number of plane waves changes in steps with the cell, and so is only a check against gross errors. The sag is the work done on a cell, by the trapezoid rule, less its rise in energy, as a mean over the two signs. It is near zero if the response is linear, and large if the atoms or electrons fell into another state.

| strain | stiffness from the stresses (GPa) | from the energies (GPa) | mean sag (meV/atom) | largest shift of an atom (mÅ) | largest stress that the fit misses (GPa) |
| --- | --- | --- | --- | --- | --- |
| 1 | 51.5 | 50.9 | 0.005 | 28.4 | 0.001 |
| 2 | 97.6 | 98.7 | -0.010 | 15.5 | 0.006 |
| 3 | 28.9 | 28.6 | 0.010 | 42.2 | 0.006 |
| 4 | 13.4 | 13.3 | 0.003 | 23.5 | 0.002 |

To test the k-mesh, strain 1's relaxed cells were calculated again on a 9×4×4 mesh, without relaxing further. Less the offset, the stress came out, in GPa, as:

```
strain 1          0.4400 0.0960 0.0705 0.0000 -0.0400 0.0000
strain 1 reversed -0.6021 -0.0998 -0.1088 0.0000 0.0124 0.0000
```

Divided by the strain's smallest component, 1%, the change in half their difference moves a constant by at most 0.57 GPa.

To test the strain's size, strain 4 was repeated at half of it.

For ε₅ = 0.75%, ε₆ = 0.75%, the points were:

```
point 1
DAV:  24    -0.276240580535E+03   -0.18998E-06   -0.29543E-07  6350   0.947E-03
   1 F= -.27624058E+03 E0= -.27624058E+03  d E =-.114714E-08  mag=    -0.0000
  in kB      -2.18633    -0.78327    -0.70485    -1.28287     0.81232    -1.31025
  largest force 28.8 meV/Å
point 2
DAV:   9    -0.276240978690E+03    0.63887E-06   -0.28442E-06 10140   0.207E-02
   1 F= -.27624098E+03 E0= -.27624098E+03  d E =-.135397E-08  mag=     0.0000
  in kB      -1.96382    -1.27584    -1.57732    -1.11282     0.38256    -0.69601
  largest force 14.5 meV/Å
point 3
DAV:   9    -0.276241095373E+03    0.60872E-06   -0.12183E-06  8100   0.203E-02
   1 F= -.27624110E+03 E0= -.27624110E+03  d E =-.131974E-08  mag=    -0.0000
  in kB      -2.21465    -1.28959    -1.72365    -1.05343     0.32548    -0.82994
  largest force 11.4 meV/Å
point 4
DAV:   9    -0.276241156317E+03   -0.18768E-06   -0.23135E-07  5560   0.105E-02
   1 F= -.27624116E+03 E0= -.27624116E+03  d E =-.142168E-08  mag=    -0.0000
  in kB      -2.05701    -1.14608    -1.46225    -1.08140     0.41121    -0.85403
  largest force 6.9 meV/Å
point 5
DAV:  14    -0.276241151432E+03   -0.50259E-07   -0.48753E-08  5040   0.444E-03
   1 F= -.27624115E+03 E0= -.27624115E+03  d E =-.127538E-08  mag=    -0.0000
  in kB      -2.10880    -1.19408    -1.51996    -1.07605     0.39683    -0.88361
  largest force 3.9 meV/Å
point 6
DAV:  14    -0.276241150820E+03    0.41837E-10   -0.59575E-08  5040   0.419E-03
   1 F= -.27624115E+03 E0= -.27624115E+03  d E =-.127596E-08  mag=     0.0000
  in kB      -2.13632    -1.25455    -1.57016    -1.07180     0.38139    -0.85738
  largest force 4.1 meV/Å
point 7
DAV:  14    -0.276241155570E+03   -0.42313E-07   -0.50817E-08  5040   0.447E-03
   1 F= -.27624116E+03 E0= -.27624116E+03  d E =-.136490E-08  mag=     0.0000
  in kB      -2.12042    -1.20616    -1.55261    -1.07441     0.39463    -0.85688
  largest force 2.9 meV/Å
point 8
DAV:  14    -0.276241155645E+03   -0.50532E-08   -0.62524E-09  5040   0.160E-03
   1 F= -.27624116E+03 E0= -.27624116E+03  d E =-.136468E-08  mag=     0.0000
  in kB      -2.11914    -1.20498    -1.55279    -1.07459     0.39464    -0.85688
  largest force 1.3 meV/Å
```

For ε₅ = −0.75%, ε₆ = −0.75%, the points were:

```
point 1
DAV:  24    -0.276240340441E+03   -0.53495E-07   -0.27302E-07  6405   0.938E-03
   1 F= -.27624034E+03 E0= -.27624034E+03  d E =-.453907E-09  mag=     0.0000
  in kB      -2.42254    -2.43927    -3.21303     1.31007    -0.78106     1.39028
  largest force 30.2 meV/Å
point 2
DAV:  11    -0.276240778138E+03    0.87030E-07   -0.13872E-06  7680   0.132E-02
   1 F= -.27624078E+03 E0= -.27624078E+03  d E =-.364739E-09  mag=    -0.0000
  in kB      -2.54082    -1.79436    -2.09595     1.13940    -0.34880     0.75387
  largest force 14.1 meV/Å
point 3
DAV:   9    -0.276240833251E+03    0.20114E-06   -0.21285E-06  9290   0.304E-02
   1 F= -.27624083E+03 E0= -.27624083E+03  d E =-.415220E-09  mag=    -0.0000
  in kB      -2.41133    -1.80135    -1.93228     1.08763    -0.27169     0.89837
  largest force 15.1 meV/Å
point 4
DAV:   8    -0.276240903608E+03   -0.15007E-07   -0.51249E-07  6140   0.176E-02
   1 F= -.27624090E+03 E0= -.27624090E+03  d E =-.359165E-09  mag=     0.0000
  in kB      -2.56592    -2.04582    -2.36780     1.12484    -0.40798     0.95229
  largest force 6.4 meV/Å
point 5
DAV:  14    -0.276240939576E+03    0.52460E-08   -0.71159E-08  5040   0.508E-03
   1 F= -.27624094E+03 E0= -.27624094E+03  d E =-.401023E-09  mag=     0.0000
  in kB      -2.51216    -1.95200    -2.32137     1.12113    -0.38882     0.95485
  largest force 3.1 meV/Å
point 6
DAV:  14    -0.276240934479E+03   -0.26183E-07   -0.73788E-08  5035   0.535E-03
   1 F= -.27624093E+03 E0= -.27624093E+03  d E =-.391059E-09  mag=    -0.0000
  in kB      -2.49018    -1.92147    -2.21804     1.11069    -0.36221     0.92896
  largest force 5.0 meV/Å
point 7
DAV:  14    -0.276240939553E+03    0.76670E-08   -0.60033E-08  5035   0.493E-03
   1 F= -.27624094E+03 E0= -.27624094E+03  d E =-.378783E-09  mag=     0.0000
  in kB      -2.51728    -1.94578    -2.26335     1.11379    -0.37548     0.92710
  largest force 1.4 meV/Å
point 8
DAV:  14    -0.276240939509E+03    0.19281E-08   -0.73898E-09  5040   0.183E-03
   1 F= -.27624094E+03 E0= -.27624094E+03  d E =-.378937E-09  mag=     0.0000
  in kB      -2.51846    -1.94650    -2.26420     1.11382    -0.37555     0.92759
  largest force 1.4 meV/Å
```

Less the offset, the relaxed stress is -0.008 -0.100 -0.065 -0.039 0.086 0.107 GPa, and the opposite strain's 0.032 -0.025 0.006 0.038 -0.093 -0.111. Half their difference is -0.020 -0.037 -0.036 -0.039 0.089 0.109 GPa. Doubled, that is -0.040 -0.074 -0.071 -0.077 0.178 0.219 GPa, against the whole strain's -0.037 -0.075 -0.078 -0.078 0.182 0.220. The difference has a part of 0.0018 GPa that is common to the three normal stresses, and at most 0.0053 GPa besides. The first is read as noise in the pressure, which any strain would have, and over a normal strain of 1% it is 0.18 GPa in a constant. The second holds noise as well as any curvature, and over the whole strain's smallest component, 1.5%, it is 0.35 GPa.

### The tensor

A least-squares fit of a tensor with the crystal's symmetry to all these stresses has 7 to spare. It leaves at most 0.64 GPa unexplained in a constant, and a standard deviation of 0.38 GPa. With the atoms relaxed it is, in GPa:

```
    51.5     10.3      9.4      0.0     -2.5      0.0
    10.3     97.6     29.4      0.0     -4.9      0.0
     9.4     29.4     44.0      0.0     -5.1      0.0
     0.0      0.0      0.0     22.2      0.0     -5.2
    -2.5     -4.9     -5.1      0.0     12.2      0.0
     0.0      0.0      0.0     -5.2      0.0     14.7
```

With the atoms clamped it is:

```
   108.4     15.0     14.5      0.0     -1.5      0.0
    15.0    124.2     64.3      0.0    -11.0      0.0
    14.5     64.3    106.9      0.0    -16.7      0.0
     0.0      0.0      0.0     62.8      0.0    -10.6
    -1.5    -11.0    -16.7      0.0     18.0      0.0
     0.0      0.0      0.0    -10.6      0.0     17.3
```

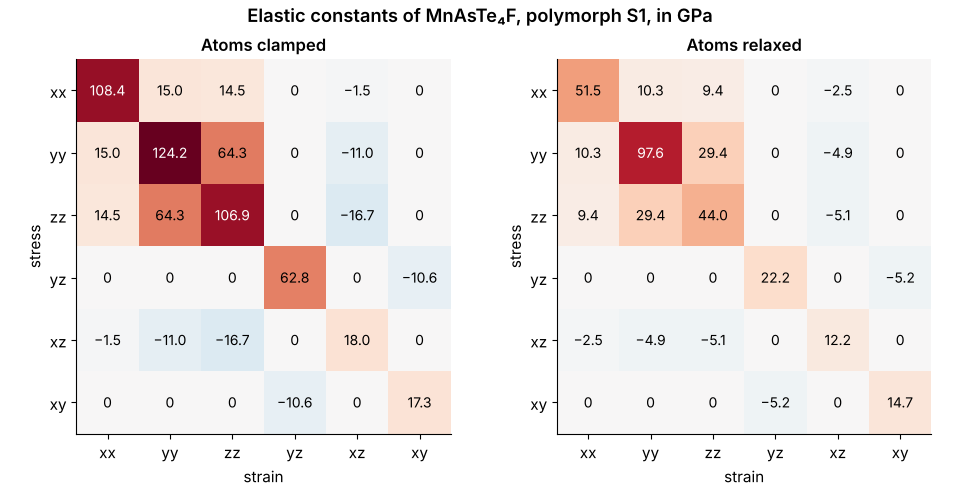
The elastic constants of polymorph S1 in GPa, with the atoms carried along by the strain (left) and after they relax (right). The atoms' own relaxation lowers the six diagonal constants by 15 to 65%.

The error bar of a constant is taken as the root of the summed squares of the fit's scatter, the change with the mesh and the change with the size of the strain, which is √(0.38² + 0.57² + 0.35²) = 0.77 GPa. A constant with an index of 1, 2 or 3 also has the noise in the pressure, which makes √(0.77² + 0.18²) = 0.79 GPa. It covers those alone, as far as the runs here test them. It leaves out the cutoff, the Fourier grids, the limit on forces, the stress left in the unstrained cell, the functional's error and the effect of temperature.

A crystal is mechanically stable if every strain costs energy, which needs all six eigenvalues to be positive in Kelvin's form, where each shear's row and column is multiplied by √2. They are 21.8, 24.0, 31.3, 49.8, 49.9 and 114.5 GPa. It is mechanically stable, since the tensor's least eigenvalue is 21.8 GPa, for a strain in the proportions ε₂ = −0.05, ε₃ = 0.29, ε₅ = 1. This tests uniform strains only. The atoms relax within each strained cell's own size and symmetry, so an unstable vibration need not show.

### A polycrystal's moduli

The compliance is the tensor's inverse. In 1/TPa it is:

```
   20.34    -1.01    -3.38     0.00     2.42     0.00
   -1.01    12.91    -8.23     0.00     1.49     0.00
   -3.38    -8.23    29.94     0.00     8.56     0.00
    0.00     0.00     0.00    49.06     0.00    17.45
    2.42     1.49     8.56     0.00    86.90     0.00
    0.00     0.00     0.00    17.45     0.00    74.40
```

Voigt's bound gives every grain the same strain. With A = C₁₁ + C₂₂ + C₃₃ = 193.1, B = C₁₂ + C₁₃ + C₂₃ = 49.1 and D = C₄₄ + C₅₅ + C₆₆ = 49.1 GPa, the bulk modulus is (A + 2B)/9 = 32.4 GPa and the shear modulus (A − B + 3D)/15 = 19.4 GPa. Reuss's bound gives every grain the same stress. The same sums of the compliance are A′ = 63.18, B′ = -12.62 and D′ = 210.36 per TPa, so the bulk modulus is 1/(A′ + 2B′) = 26.4 GPa and the shear modulus 15/(4A′ − 4B′ + 3D′) = 16.1 GPa.

Hill's means of the two bounds are K = 29.4 GPa and G = 17.7 GPa. Young's modulus is then 9KG/(3K + G) = 44.3 GPa, and Poisson's ratio (3K − 2G)/(6K + 2G) = 0.249. The universal index of anisotropy comes from the ratios of the bounds, as 5 × 19.417/16.055 + 32.361/26.358 − 6 = 1.27, where an isotropic solid has 0.

Pugh's ratio K/G is 1.66. The larger it is, the more easily the crystal shears for its resistance to compression.

### How it depends on direction

Written with four indices, C_ijkl is the entry of Voigt's matrix, and S_ijkl is that of the compliance above, halved for each of its two pairs of indices that is a shear. Along a unit vector n, Young's modulus is 1/(S_ijkl n_i n_j n_k n_l), and the linear compressibility, by which a pressure shortens that direction, is S_ijkk n_i n_j. The shear modulus and Poisson's ratio also depend on a second direction at right angles, so the table has their ranges. The squares of the three sound speeds are the eigenvalues of C_ijkl n_j n_l over the density. The directions are those of the conventional cell.

| direction | Young's modulus (GPa) | linear compressibility (1/TPa) | shear modulus (GPa) | Poisson's ratio | sound speeds (km/s) |
| --- | --- | --- | --- | --- | --- |
| [1 0 0] | 49.2 | 15.95 | 11.5 to 13.4 | 0.05 to 0.17 | 1.43, 1.59, 2.98 |
| [0 1 0] | 77.5 | 3.67 | 12.0 to 24.9 | 0.07 to 0.64 | 1.43, 2.07, 4.09 |
| [0 0 1] | 37.2 | 13.14 | 13.2 to 24.9 | 0.23 to 0.28 | 1.60, 2.06, 2.88 |
| [1 1 0] | 41.5 | 14.18 | 12.2 to 18.4 | 0.10 to 0.31 | 1.48, 2.02, 2.93 |
| [1 0 1] | 25.5 | 23.15 | 14.1 to 17.0 | 0.15 to 0.26 | 1.64, 1.76, 2.39 |
| [1 0 −1] | 39.0 | 10.93 | 17.5 to 19.7 | 0.15 to 0.42 | 1.80, 1.93, 2.91 |
| [0 1 1] | 42.8 | 11.88 | 13.0 to 21.4 | 0.23 to 0.27 | 1.57, 1.89, 3.18 |
| [1 1 1] | 27.2 | 20.78 | 13.9 to 18.5 | 0.14 to 0.29 | 1.57, 1.81, 2.67 |
| [1 1 −1] | 39.7 | 10.54 | 15.6 to 22.9 | 0.13 to 0.45 | 1.67, 2.06, 2.97 |

Over all directions, given as Cartesian unit vectors, Young's modulus runs from 25.3 GPa along (0.57, 0.00, 0.82) to 77.5 GPa along (-0.06, 0.99, 0.15), and the linear compressibility runs from 3.67 per TPa along (0.00, 1.00, 0.00) to 23.48 per TPa along (0.64, 0.00, 0.77). The shear modulus runs from 11.3 to 28.4 GPa, and Poisson's ratio from 0.04 to 0.64.

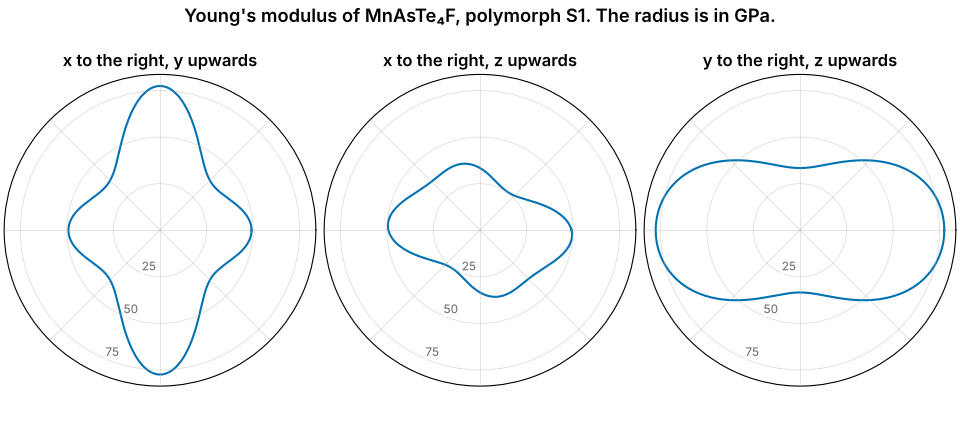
Young's modulus of polymorph S1 along each direction in the three Cartesian planes. An isotropic solid would give three equal circles. Over all directions, in these planes or not, it runs from 25.3 to 77.5 GPa.

### Sound and the Debye temperature

With the standard atomic masses, the cell's 1318.52 u in 375.09 Å³ make a density ρ of 5.837 g/cm³. In a polycrystal the longitudinal speed is √((K + 4G/3)/ρ) = 3.013 km/s and the transverse √(G/ρ) = 1.743 km/s. With these as v_l and v_t, Debye's mean speed is v = [(2/v_t³ + 1/v_l³)/3]^(−1/3) = 1.935 km/s. Averaging the single crystal's own 1/v³ over directions gives 1.878 km/s instead. With 14 atoms in the cell, Debye's wave number is k_D = (6π² N/V)^(1/3) = 1.3026 per Å, and the Debye temperature is ħ k_D v/k_B = 193 K. It governs the lattice's heat capacity at low temperatures, and ignores the optical branches.

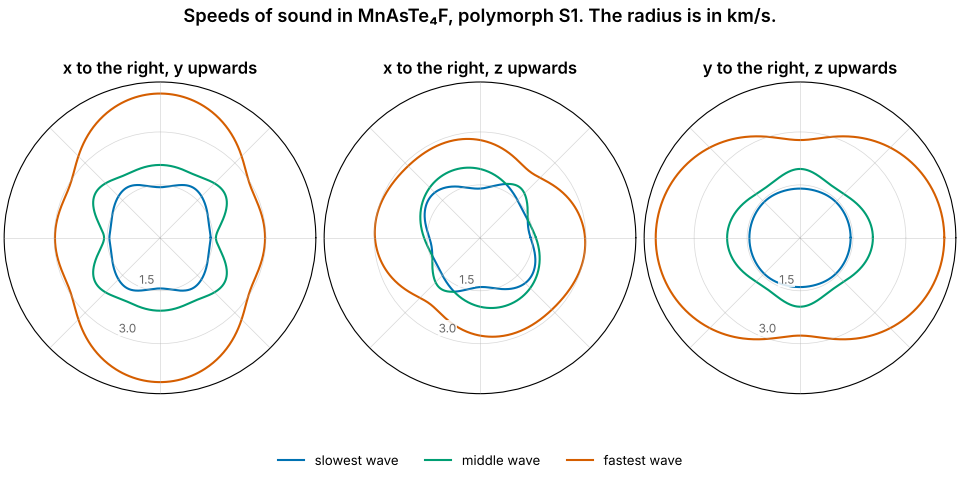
The phase speeds of the three sound waves of polymorph S1 along each direction in the three Cartesian planes. In these planes the slowest falls to 1.39 km/s, and the fastest reaches 4.09 km/s.

For error bars, the working above was repeated on 1,000 tensors. In each, every independent constant was shifted by a Gaussian draw with a standard deviation of 0.77 GPa. The noise in the pressure, 0.18 GPa, was drawn once for all the constants whose indices are both at most 3, and separately for each that has one such index. Half the range that holds the middle 68% of the results gives K = 29.4 ± 0.4 GPa, G = 17.7 ± 0.4 GPa, a Young's modulus of 44.3 ± 0.8 GPa, a Poisson's ratio of 0.249 ± 0.005, a longitudinal speed of 3.01 ± 0.02 km/s, a transverse speed of 1.74 ± 0.02 km/s and a Debye temperature of 193 ± 2 K. These leave out the uncertainty of Hill's mean itself, which the bounds put within ±3.0 GPa for K and ±1.7 GPa for G.

### Films

A film that is held to a substrate has an equal strain e in its plane and no stress on its faces. Its energy per volume is M e², where M is the plane's biaxial modulus, and its strain along the normal is proportional to e. The tensor gives these for the low-index planes:

| plane | biaxial modulus (GPa) | normal strain over e | energy at a misfit of 2% (meV/atom) |
| --- | --- | --- | --- |
| (1 0 0) | 94.4 | -0.64 | 6.3 |
| (0 1 0) | 49.1 | -0.41 | 3.3 |
| (0 0 1) | 67.4 | -0.85 | 4.5 |
| (1 1 0) | 45.5 | -0.64 | 3.0 |
| (1 0 1) | 73.4 | -1.08 | 4.9 |
| (1 0 −1) | 67.2 | -0.74 | 4.5 |
| (0 1 1) | 52.3 | -0.41 | 3.5 |
| (1 1 1) | 49.4 | -0.68 | 3.3 |
| (1 1 −1) | 48.5 | -0.53 | 3.2 |

### How far to trust it

These are the constants of a perfect crystal at 0 K without vibrations. Warming usually softens a crystal, and pores soften a polycrystal much more. No error bar here covers the functional's own error.

## Ideal strength of MnAsTe4F, polymorph S1

The ideal strength is the highest stress that a perfect crystal bears before it gives way. A real one fails at its flaws far sooner, but the ideal strength sets the limit, and shows which bonds go first and whether shear or tension is the easier way to fail.

The settings and the unstrained structure are those of the elastic constants: VASP with plane waves up to 600 eV and r²SCAN+rVV10 with a Hubbard U of 1.9 eV on Mn's d shell (fitted to HSE06's moment), in a cell of 14 atoms with a 6×3×3 k-mesh. There is no spin–orbit coupling. The spins are in the lowest collinear order that fits this cell. A larger cell may hold a lower one. A load is applied in steps, each to the last one's relaxed cell. One strain is imposed, and the other five and the atoms relax until those stresses match the unstrained cell's, to forces under 10 meV/Å, or 20 after eight points. A relaxation starts from a guess in the open learned potential PET-OMat, where that stays near the start. That guess could break a bond too soon, so where the stress falls by over 3% straight after its highest, the step is done again without it. A load ends once its stress has fallen by about 2% from its highest, or after twelve steps, or at a step that doesn't settle. So only the first peak is found, which may be a slip or a change of structure rather than a fracture. The first pull is across the most widely spaced planes. The shear slides the most widely spaced planes along their shortest repeat, in one sense only. The cell keeps whatever symmetry the load leaves it, so a weaker way of failing that breaks that symmetry, or needs a larger cell, would be missed. The numbers of k-points and of points in the Fourier grids stay as they were, so along a stretch the k-mesh gets finer and the grids coarser.

For each point the listings have VASP's last cycle, its energy in eV and its stress, and then the largest force. The stress is in kbar, in the order xx, yy, zz, xy, yz, zx, and is positive in compression. In the tables it is multiplied by −0.1 and resolved on the load. It is the true stress, and the strain is the engineering one. Normal stresses first have the finite basis's offset taken off, which is 0.220 GPa, with tension positive, times the unstrained volume over the cell's own. The unstrained cell keeps a stress of 0.013 -0.057 -0.021 0.000 -0.003 0.000 GPa, with tension positive and in the order xx, yy, zz, yz, xz, xy. Indices are the conventional cell's, and Cartesian directions refer to the frame that has x along a and y along b. The unstrained cell's last point was:

```
DAV:  14    -0.276242800633E+03   -0.14836E-07   -0.62271E-09  3450   0.142E-03
   1 F= -.27624280E+03 E0= -.27624280E+03  d E =-.710877E-09  mag=     0.0000
  in kB      -2.33395    -1.63563    -1.98992     0.00000     0.00000     0.02805
```

Gaps are followed on the k-mesh alone, whose points are in the calculated cell's reciprocal vectors, so the true one may be smaller.

The levels, in eV, are:

```
on the mesh  k = 0.0000 0.0000 0.3333  spin 1  highest filled 5.0038  lowest empty 5.2314
```

The gap is 5.2314 − 5.0038 = 0.2276 eV.

### The pull across (0 0 1)

In Cartesian axes the pull is along (0.00, 0.00, 1.00). Each step adds a strain of 3% to the last cell. Step 9, where the stress falls, started without a guess.

Step 1:

```
point 1
DAV:  24    -0.276207744967E+03    0.28789E-06   -0.20864E-07  4800   0.102E-02
   1 F= -.27620774E+03 E0= -.27620774E+03  d E =-.907324E-10  mag=     0.0000
  in kB      -0.74044    -2.88431    -9.36256     0.00000     0.00000    -0.52586
  largest force 36.0 meV/Å
point 2
DAV:  14    -0.276207333441E+03    0.10247E-06   -0.32816E-07  4770   0.157E-02
   1 F= -.27620733E+03 E0= -.27620733E+03  d E =-.805304E-10  mag=    -0.0000
  in kB      -1.97237    -1.13878   -11.81714     0.00000     0.00000     0.82117
  largest force 51.0 meV/Å
point 3
DAV:  11    -0.276211288070E+03   -0.32140E-06   -0.17584E-06  6480   0.472E-02
   1 F= -.27621129E+03 E0= -.27621129E+03  d E =-.156054E-10  mag=     0.0000
  in kB      -2.81926    -1.07474   -10.60025     0.00000     0.00000     0.26462
  largest force 16.4 meV/Å
point 4
DAV:  10    -0.276211833598E+03    0.13063E-06   -0.33759E-07  4800   0.118E-02
   1 F= -.27621183E+03 E0= -.27621183E+03  d E =-.130672E-09  mag=    -0.0000
  in kB      -2.21273    -2.18649   -10.29426     0.00000     0.00000    -0.11765
  largest force 11.4 meV/Å
point 5
DAV:  11    -0.276211783825E+03   -0.27180E-06   -0.20373E-07  4560   0.900E-03
   1 F= -.27621178E+03 E0= -.27621178E+03  d E =-.466918E-10  mag=    -0.0000
  in kB      -2.27139    -1.54668   -10.62342     0.00000     0.00000    -0.00744
  largest force 3.8 meV/Å
```

The last point's cell, positions and forces are:

```
  volume of cell :      382.29
      direct lattice vectors                 reciprocal lattice vectors
     0.000000000 -4.019898293  0.000000000    -0.000000000 -0.248762513  0.000000000
    -9.823188560  0.000000000 -0.041844985    -0.101606974 -0.000000000 -0.045298998
     4.307899354 -0.000000000 -9.662743874     0.000440014  0.000000000 -0.103294103

 POSITION                                       TOTAL-FORCE (eV/Angst)
 -----------------------------------------------------------------------------------
      2.15860     -1.00497     -5.58768         0.001320      0.000000     -0.002015
     -7.67389     -3.01492     -4.11691        -0.001320      0.000000      0.002015
      2.38243     -3.01492     -6.22643         0.000222      0.000000      0.002929
     -7.89772     -1.00497     -3.47816        -0.000222     -0.000000     -0.002929
     -0.26968     -1.00497     -8.59785         0.002700      0.000000      0.001830
     -5.24561     -3.01492     -1.10674        -0.002700     -0.000000     -0.001830
     -7.89494     -3.01492     -0.87908         0.001151     -0.000000      0.000813
     -0.91569     -1.00497     -3.55529         0.002238     -0.000000      0.000142
     -0.52029     -3.01492     -6.80915         0.000202     -0.000000     -0.003748
     -4.00903     -1.00497     -8.19607        -0.000879     -0.000000     -0.002449
     -4.59960     -3.01492     -6.14930        -0.002238     -0.000000     -0.000142
      2.37965     -1.00497     -8.82551        -0.001151      0.000000     -0.000813
     -4.99500     -1.00497     -2.89544        -0.000202     -0.000000      0.003748
     -1.50626     -3.01492     -1.50852         0.000879     -0.000000      0.002449
 -----------------------------------------------------------------------------------
    total drift:                               -0.000000     -0.000000      0.000000
```

The levels, in eV, are:

```
on the mesh  k = 0.0000 0.3333 0.3333  spin 1  highest filled 4.7889  lowest empty 5.0608
on the mesh  k = 0.0000 0.0000 0.3333  spin 1  highest filled 4.7232  lowest empty 5.0371
```

The gap is 5.0371 − 4.7889 = 0.2482 eV.

Step 2:

```
point 1
DAV:  22    -0.276118917936E+03    0.79372E-07   -0.27161E-07  4785   0.138E-02
   1 F= -.27611892E+03 E0= -.27611892E+03  d E =-.502630E-08  mag=     0.0000
  in kB      -0.79111    -2.16115   -15.75903     0.00000     0.00000    -0.12137
  largest force 53.8 meV/Å
point 2
DAV:  14    -0.276120173311E+03   -0.28051E-06   -0.54043E-07  4800   0.230E-02
   1 F= -.27612017E+03 E0= -.27612017E+03  d E =-.598880E-07  mag=    -0.0000
  in kB      -1.47596    -2.55943   -18.81498     0.00000     0.00000    -0.34774
  largest force 68.3 meV/Å
point 3
DAV:  12    -0.276123912084E+03   -0.66540E-06   -0.44793E-07  4800   0.913E-03
   1 F= -.27612391E+03 E0= -.27612391E+03  d E =-.183459E-08  mag=     0.0000
  in kB      -3.20864    -1.15188   -17.52161     0.00000     0.00000     0.42717
  largest force 36.9 meV/Å
point 4
DAV:  11    -0.276124920815E+03    0.41560E-06   -0.13827E-06  5760   0.387E-02
   1 F= -.27612492E+03 E0= -.27612492E+03  d E =-.107671E-07  mag=    -0.0000
  in kB      -2.02734    -1.46856   -16.83346     0.00000     0.00000    -0.08883
  largest force 33.2 meV/Å
point 5
DAV:  11    -0.276125911878E+03    0.16239E-06   -0.12498E-06  6735   0.118E-02
   1 F= -.27612591E+03 E0= -.27612591E+03  d E =-.116994E-07  mag=    -0.0000
  in kB      -2.14257    -1.65872   -17.22081     0.00000     0.00000     0.02157
  largest force 3.3 meV/Å
```

The last point's cell, positions and forces are:

```
  volume of cell :      390.59
      direct lattice vectors                 reciprocal lattice vectors
     0.000000000 -3.997763357  0.000000000    -0.000000000 -0.250139868  0.000000000
    -9.798687850  0.000000000 -0.081308895    -0.101692803 -0.000000000 -0.043586440
     4.258453381 -0.000000000 -9.935522569     0.000832219  0.000000000 -0.100292262

 POSITION                                       TOTAL-FORCE (eV/Angst)
 -----------------------------------------------------------------------------------
      2.09996     -0.99944     -5.73504        -0.001385     -0.000000      0.002746
     -7.64020     -2.99832     -4.28179         0.001385     -0.000000     -0.002746
      2.34753     -2.99832     -6.37826        -0.002542      0.000000      0.000634
     -7.88776     -0.99944     -3.63857         0.002542     -0.000000     -0.000634
     -0.27898     -0.99944     -8.86814         0.002215      0.000000     -0.001715
     -5.26126     -2.99832     -1.14869        -0.002215      0.000000      0.001715
     -7.91040     -2.99832     -0.94818         0.000526     -0.000000     -0.002657
     -0.92757     -0.99944     -3.56890         0.000541     -0.000000     -0.001937
     -0.53443     -2.99832     -7.07634        -0.002118     -0.000000      0.002508
     -4.04768     -0.99944     -8.51515         0.000920     -0.000000     -0.000352
     -4.61267     -2.99832     -6.44794        -0.000541     -0.000000      0.001937
      2.37016     -0.99944     -9.06865        -0.000526     -0.000000      0.002657
     -5.00580     -0.99944     -2.94049         0.002118     -0.000000     -0.002508
     -1.49255     -2.99832     -1.50168        -0.000920     -0.000000      0.000352
 -----------------------------------------------------------------------------------
    total drift:                               -0.000000     -0.000000     -0.000000
```

The levels, in eV, are:

```
on the mesh  k = 0.0000 0.3333 0.3333  spin 1  highest filled 4.5811  lowest empty 4.7853
```

The gap is 4.7853 − 4.5811 = 0.2042 eV.

Step 3:

```
point 1
DAV:  22    -0.275989361802E+03    0.57375E-07   -0.31508E-07  4800   0.170E-02
   1 F= -.27598936E+03 E0= -.27598936E+03  d E =-.271592E-07  mag=    -0.0000
  in kB      -0.63599    -1.21619   -21.56365     0.00000     0.00000    -0.11844
  largest force 51.1 meV/Å
point 2
DAV:  13    -0.275992438064E+03   -0.52750E-06   -0.47107E-06  8280   0.380E-02
   1 F= -.27599244E+03 E0= -.27599244E+03  d E =-.203457E-06  mag=     0.0000
  in kB      -2.30386    -3.11972   -22.70771     0.00000     0.00000     0.36470
  largest force 63.2 meV/Å
point 3
DAV:  12    -0.275995123540E+03   -0.36925E-06   -0.65530E-07  4800   0.218E-02
   1 F= -.27599512E+03 E0= -.27599512E+03  d E =-.261296E-07  mag=    -0.0000
  in kB      -2.64188    -1.27773   -22.43168     0.00000     0.00000     0.28870
  largest force 10.6 meV/Å
point 4
DAV:   8    -0.275995387196E+03    0.10645E-06   -0.96132E-07  5190   0.156E-02
   1 F= -.27599539E+03 E0= -.27599539E+03  d E =-.502015E-07  mag=     0.0000
  in kB      -2.11505    -1.50756   -22.16126     0.00000     0.00000     0.07517
  largest force 5.3 meV/Å
```

The last point's cell, positions and forces are:

```
  volume of cell :      399.42
      direct lattice vectors                 reciprocal lattice vectors
     0.000000000 -3.978986857  0.000000000    -0.000000000 -0.251320257  0.000000000
    -9.775266632  0.000000000 -0.125025707    -0.101763228 -0.000000000 -0.041889850
     4.205007757 -0.000000000-10.215247067     0.001245493  0.000000000 -0.097380189

 POSITION                                       TOTAL-FORCE (eV/Angst)
 -----------------------------------------------------------------------------------
      2.02589     -0.99475     -5.88360         0.001073      0.000000     -0.002188
     -7.59615     -2.98424     -4.45668        -0.001073      0.000000      0.002188
      2.29924     -2.98424     -6.53390        -0.001609     -0.000000     -0.005029
     -7.86950     -0.99475     -3.80637         0.001609     -0.000000      0.005029
     -0.30279     -0.99475     -9.14672         0.003089      0.000000     -0.000184
     -5.26747     -2.98424     -1.19355        -0.003089      0.000000      0.000184
     -7.91425     -2.98424     -1.01218        -0.004890      0.000000     -0.000129
     -0.92690     -0.99475     -3.57799         0.001482      0.000000     -0.001893
     -0.55867     -2.98424     -7.35033        -0.002844      0.000000      0.000892
     -4.08975     -0.99475     -8.84566         0.000646     -0.000000      0.000854
     -4.64336     -2.98424     -6.76228        -0.001482      0.000000      0.001893
      2.34399     -0.99475     -9.32809         0.004890      0.000000      0.000129
     -5.01159     -0.99475     -2.98994         0.002844      0.000000     -0.000892
     -1.48051     -2.98424     -1.49462        -0.000646      0.000000     -0.000854
 -----------------------------------------------------------------------------------
    total drift:                               -0.000000      0.000000     -0.000000
```

The levels, in eV, are:

```
on the mesh  k = 0.0000 0.3333 0.3333  spin 1  highest filled 4.3587  lowest empty 4.5497
```

The gap is 4.5497 − 4.3587 = 0.1910 eV.

Step 4:

```
point 1
DAV:  22    -0.275826016489E+03   -0.39274E-06   -0.36413E-07  4755   0.136E-02
   1 F= -.27582602E+03 E0= -.27582602E+03  d E =-.124859E-08  mag=    -0.0000
  in kB      -0.72760    -1.08109   -24.98376     0.00000     0.00000    -0.42099
  largest force 45.9 meV/Å
point 2
DAV:  14    -0.275828535494E+03   -0.30689E-06   -0.29256E-07  4770   0.118E-02
   1 F= -.27582854E+03 E0= -.27582854E+03  d E =-.229928E-08  mag=    -0.0000
  in kB      -2.22117    -2.44890   -26.15026     0.00000     0.00000     0.23858
  largest force 31.5 meV/Å
point 3
DAV:  11    -0.275829550350E+03   -0.51398E-06   -0.19952E-07  4830   0.178E-02
   1 F= -.27582955E+03 E0= -.27582955E+03  d E =-.611429E-09  mag=     0.0000
  in kB      -2.35893    -1.20126   -26.09448     0.00000     0.00000     0.12436
  largest force 8.0 meV/Å
point 4
DAV:   9    -0.275829632027E+03    0.17426E-06   -0.80832E-07  4860   0.216E-02
   1 F= -.27582963E+03 E0= -.27582963E+03  d E =-.119307E-08  mag=    -0.0000
  in kB      -2.05496    -1.46737   -25.79357     0.00000     0.00000     0.03261
  largest force 10.6 meV/Å
point 5
DAV:  11    -0.275829701632E+03    0.11182E-06   -0.15829E-07  4800   0.726E-03
   1 F= -.27582970E+03 E0= -.27582970E+03  d E =-.118378E-08  mag=     0.0000
  in kB      -1.99416    -1.53109   -25.73016     0.00000     0.00000     0.05329
  largest force 8.4 meV/Å
```

The last point's cell, positions and forces are:

```
  volume of cell :      408.98
      direct lattice vectors                 reciprocal lattice vectors
    -0.000000000 -3.965476499  0.000000000    -0.000000000 -0.252176504  0.000000000
    -9.751716066  0.000000000 -0.170162203    -0.101843897  0.000000000 -0.040239441
     4.150067951 -0.000000000-10.503602635     0.001649908 -0.000000000 -0.094553536

 POSITION                                       TOTAL-FORCE (eV/Angst)
 -----------------------------------------------------------------------------------
      1.95684     -0.99137     -6.03634         0.002026     -0.000000     -0.000173
     -7.55849     -2.97411     -4.63743        -0.002026      0.000000      0.000173
      2.24730     -2.97411     -6.69313         0.008192      0.000000      0.002025
     -7.84895     -0.99137     -3.98063        -0.008192     -0.000000     -0.002025
     -0.32662     -0.99137     -9.43793         0.000686      0.000000     -0.003612
     -5.27503     -2.97411     -1.23583        -0.000686     -0.000000      0.003612
     -7.91903     -2.97411     -1.06122        -0.000737      0.000000     -0.002673
     -0.91965     -0.99137     -3.59267         0.000775      0.000000     -0.001722
     -0.57929     -2.97411     -7.63786        -0.001739      0.000000      0.004622
     -4.13122     -0.99137     -9.17782         0.003417      0.000000     -0.000021
     -4.68200     -2.97411     -7.08110        -0.000775      0.000000      0.001722
      2.31738     -0.99137     -9.61254         0.000737      0.000000      0.002673
     -5.02236     -0.99137     -3.03590         0.001739      0.000000     -0.004622
     -1.47043     -2.97411     -1.49594        -0.003417      0.000000      0.000021
 -----------------------------------------------------------------------------------
    total drift:                               -0.000000      0.000000      0.000000
```

The levels, in eV, are:

```
on the mesh  k = 0.0000 0.3333 0.3333  spin 1  highest filled 4.1169  lowest empty 4.3404
```

The gap is 4.3404 − 4.1169 = 0.2235 eV.

Step 5:

```
point 1
DAV:  22    -0.275631125420E+03   -0.20314E-06   -0.33771E-07  4920   0.136E-02
   1 F= -.27563113E+03 E0= -.27563113E+03  d E =-.839426E-12  mag=    -0.0000
  in kB      -0.41241    -0.40853   -26.08737     0.00000     0.00000    -0.32778
  largest force 49.7 meV/Å
point 2
DAV:  12    -0.275634612549E+03   -0.36078E-06   -0.96555E-07  5595   0.269E-02
   1 F= -.27563461E+03 E0= -.27563461E+03  d E =-.388655E-12  mag=     0.0000
  in kB      -2.78457    -0.34668   -27.74671     0.00000     0.00000    -0.14004
  largest force 44.6 meV/Å
point 3
DAV:  11    -0.275635532577E+03   -0.10632E-06   -0.52162E-07  4770   0.138E-02
   1 F= -.27563553E+03 E0= -.27563553E+03  d E =-.640024E-11  mag=     0.0000
  in kB      -2.52731    -1.13548   -28.01693     0.00000     0.00000    -0.07115
  largest force 24.6 meV/Å
point 4
DAV:  11    -0.275635312195E+03    0.36098E-06   -0.36493E-07  4800   0.147E-02
   1 F= -.27563531E+03 E0= -.27563531E+03  d E =-.257695E-11  mag=    -0.0000
  in kB      -1.97680    -1.86202   -28.33712     0.00000     0.00000     0.02388
  largest force 19.9 meV/Å
point 5
DAV:  12    -0.275635703019E+03   -0.41988E-06   -0.29787E-07  4800   0.110E-02
   1 F= -.27563570E+03 E0= -.27563570E+03  d E =-.660224E-11  mag=    -0.0000
  in kB      -2.15062    -1.38396   -28.33064     0.00000     0.00000     0.00052
  largest force 5.4 meV/Å
```

The last point's cell, positions and forces are:

```
  volume of cell :      419.07
      direct lattice vectors                 reciprocal lattice vectors
     0.000000000 -3.953037764  0.000000000     0.000000000 -0.252970009  0.000000000
    -9.732480570 -0.000000000 -0.209018967    -0.101917312 -0.000000000 -0.038712969
     4.104000338  0.000000000-10.804355435     0.001971673  0.000000000 -0.091806333

 POSITION                                       TOTAL-FORCE (eV/Angst)
 -----------------------------------------------------------------------------------
      1.89266     -0.98826     -6.19311         0.000963      0.000000     -0.003756
     -7.52114     -2.96478     -4.82026        -0.000963     -0.000000      0.003756
      2.20525     -2.96478     -6.85388         0.000005      0.000000     -0.005418
     -7.83373     -0.98826     -4.15949        -0.000005     -0.000000      0.005418
     -0.35049     -0.98826     -9.73670         0.000074     -0.000000      0.003734
     -5.27799     -2.96478     -1.27668        -0.000074     -0.000000     -0.003734
     -7.91680     -2.96478     -1.09137        -0.001438     -0.000000      0.001223
     -0.90567     -0.98826     -3.61183        -0.002481     -0.000000     -0.000246
     -0.59182     -2.96478     -7.93015         0.002685     -0.000000     -0.000079
     -4.16545     -0.98826     -9.51074         0.001452     -0.000000      0.000375
     -4.72281     -2.96478     -7.40155         0.002481     -0.000000      0.000246
      2.28832     -0.98826     -9.92200         0.001438     -0.000000     -0.001223
     -5.03666     -0.98826     -3.08322        -0.002685     -0.000000      0.000079
     -1.46303     -2.96478     -1.50263        -0.001452     -0.000000     -0.000375
 -----------------------------------------------------------------------------------
    total drift:                               -0.000000     -0.000000     -0.000000
```

The levels, in eV, are:

```
on the mesh  k = 0.0000 0.3333 0.3333  spin 1  highest filled 3.8695  lowest empty 4.1473
```

The gap is 4.1473 − 3.8695 = 0.2778 eV.

Step 6:

```
point 1
DAV:  22    -0.275410340482E+03   -0.34194E-06   -0.34708E-07  4800   0.944E-03
   1 F= -.27541034E+03 E0= -.27541034E+03  d E =-.131204E-11  mag=    -0.0000
  in kB      -0.77602     0.41967   -30.67490     0.00000     0.00000    -0.56739
  largest force 68.9 meV/Å
point 2
DAV:  15    -0.275416177676E+03   -0.16841E-06   -0.11731E-06  5610   0.108E-02
   1 F= -.27541618E+03 E0= -.27541618E+03  d E =-.513037E-11  mag=    -0.0000
  in kB      -1.89386    -3.39414   -30.17966     0.00000     0.00000     0.20929
  largest force 70.5 meV/Å
point 3
DAV:  12    -0.275420166129E+03   -0.84456E-08   -0.63729E-07  5745   0.151E-02
   1 F= -.27542017E+03 E0= -.27542017E+03  d E =-.993558E-11  mag=    -0.0000
  in kB      -2.45217    -1.41073   -30.44709     0.00000     0.00000     0.32279
  largest force 12.9 meV/Å
point 4
DAV:  12    -0.275420129414E+03    0.40459E-06   -0.37131E-07  4815   0.176E-02
   1 F= -.27542013E+03 E0= -.27542013E+03  d E =-.126614E-10  mag=    -0.0000
  in kB      -1.86013    -1.01729   -30.22691     0.00000     0.00000     0.15305
  largest force 13.8 meV/Å
point 5
DAV:  11    -0.275420336247E+03   -0.36407E-06   -0.33551E-07  4785   0.163E-02
   1 F= -.27542034E+03 E0= -.27542034E+03  d E =-.364547E-11  mag=     0.0000
  in kB      -1.89367    -1.23530   -30.28899     0.00000     0.00000     0.20160
  largest force 4.2 meV/Å
```

The last point's cell, positions and forces are:

```
  volume of cell :      429.07
      direct lattice vectors                 reciprocal lattice vectors
     0.000000000 -3.941429660  0.000000000    -0.000000000 -0.253715044  0.000000000
    -9.704795602  0.000000000 -0.217493054    -0.102199829 -0.000000000 -0.037571533
     4.090122905 -0.000000000-11.125706868     0.001997873  0.000000000 -0.089147455

 POSITION                                       TOTAL-FORCE (eV/Angst)
 -----------------------------------------------------------------------------------
      1.86364     -0.98536     -6.36285        -0.000126     -0.000000      0.001097
     -7.47831     -2.95607     -4.98035         0.000126     -0.000000     -0.001097
      2.19213     -2.95607     -7.02752         0.004205      0.000000      0.000560
     -7.80681     -0.98536     -4.31568        -0.004205      0.000000     -0.000560
     -0.34416     -0.98536    -10.04528        -0.001766     -0.000000      0.001329
     -5.27052     -2.95607     -1.29792         0.001766      0.000000     -0.001329
     -7.90048     -2.95607     -1.07472        -0.000506      0.000000     -0.000844
     -0.88607     -0.98536     -3.64281         0.001542      0.000000      0.000485
     -0.56685     -2.95607     -8.23117         0.001112     -0.000000      0.000472
     -4.15765     -0.98536     -9.81955         0.000022     -0.000000      0.000436
     -4.72860     -2.95607     -7.70039        -0.001542      0.000000     -0.000485
      2.28581     -0.98536    -10.26848         0.000506      0.000000      0.000844
     -5.04782     -0.98536     -3.11203        -0.001112     -0.000000     -0.000472
     -1.45703     -2.95607     -1.52365        -0.000022      0.000000     -0.000436
 -----------------------------------------------------------------------------------
    total drift:                                0.000000     -0.000000      0.000000
```

The levels, in eV, are:

```
on the mesh  k = 0.0000 0.3333 0.3333  spin 1  highest filled 3.6896  lowest empty 3.9630
```

The gap is 3.9630 − 3.6896 = 0.2734 eV.

Step 7:

```
point 1
DAV:  23    -0.275178443241E+03    0.17256E-06   -0.32762E-07  4530   0.105E-02
   1 F= -.27517844E+03 E0= -.27517844E+03  d E =-.269124E-09  mag=     0.0000
  in kB      -0.29322     0.72216   -31.40852     0.00000     0.00000    -0.09177
  largest force 56.4 meV/Å
point 2
DAV:  15    -0.275180098417E+03    0.11790E-06   -0.57522E-07  5070   0.131E-02
   1 F= -.27518010E+03 E0= -.27518010E+03  d E =-.149270E-09  mag=     0.0000
  in kB      -2.08944    -3.19984   -31.65613     0.00000     0.00000     0.10559
  largest force 64.2 meV/Å
point 3
DAV:  13    -0.275184372606E+03   -0.10193E-06   -0.32045E-07  4800   0.153E-02
   1 F= -.27518437E+03 E0= -.27518437E+03  d E =-.113402E-09  mag=    -0.0000
  in kB      -2.23893    -1.21014   -31.77366     0.00000     0.00000     0.11272
  largest force 10.2 meV/Å
point 4
DAV:  12    -0.275184505680E+03   -0.27250E-06   -0.30675E-07  4800   0.100E-02
   1 F= -.27518451E+03 E0= -.27518451E+03  d E =-.188248E-09  mag=    -0.0000
  in kB      -1.95443    -1.28803   -31.56925     0.00000     0.00000     0.07907
  largest force 6.3 meV/Å
```

The last point's cell, positions and forces are:

```
  volume of cell :      439.71
      direct lattice vectors                 reciprocal lattice vectors
    -0.000000000 -3.929212784  0.000000000     0.000000000 -0.254503906  0.000000000
    -9.687312729 -0.000000000 -0.264827552    -0.102242362  0.000000000 -0.036047110
     4.034002318  0.000000000-11.441858133     0.002366451 -0.000000000 -0.086564063

 POSITION                                       TOTAL-FORCE (eV/Angst)
 -----------------------------------------------------------------------------------
      1.80669     -0.98230     -6.52953         0.001235     -0.000000      0.001071
     -7.46000     -2.94691     -5.17716        -0.001235      0.000000     -0.001071
      2.14843     -2.94691     -7.19979        -0.000593      0.000000     -0.005743
     -7.80174     -0.98230     -4.50690         0.000593      0.000000      0.005743
     -0.38834     -0.98230    -10.33220         0.004543     -0.000000     -0.004317
     -5.26497     -2.94691     -1.37449        -0.004543      0.000000      0.004317
     -7.88262     -2.94691     -1.08896         0.002179     -0.000000     -0.003065
     -0.87271     -0.98230     -3.67756        -0.000460     -0.000000     -0.002018
     -0.58029     -2.94691     -8.51012        -0.002949     -0.000000     -0.000161
     -4.19261     -0.98230    -10.15470        -0.001011     -0.000000     -0.000119
     -4.78060     -2.94691     -8.02912         0.000460     -0.000000      0.002018
      2.22931     -0.98230    -10.61773        -0.002179     -0.000000      0.003065
     -5.07302     -0.98230     -3.19657         0.002949     -0.000000      0.000161
     -1.46070     -2.94691     -1.55198         0.001011     -0.000000      0.000119
 -----------------------------------------------------------------------------------
    total drift:                                0.000000     -0.000000      0.000000
```

The levels, in eV, are:

```
on the mesh  k = 0.0000 0.3333 0.3333  spin 1  highest filled 3.5327  lowest empty 3.7729
```

The gap is 3.7729 − 3.5327 = 0.2402 eV.

Step 8:

```
point 1
DAV:  23    -0.274930763917E+03    0.12170E-06   -0.37908E-07  4755   0.150E-02
   1 F= -.27493076E+03 E0= -.27493076E+03  d E =-.372523E-08  mag=     0.0000
  in kB      -1.04085     0.22797   -32.06008     0.00000     0.00000    -0.07629
  largest force 68.2 meV/Å
point 2
DAV:  15    -0.274931147214E+03   -0.62474E-06   -0.43105E-07  4755   0.119E-02
   1 F= -.27493115E+03 E0= -.27493115E+03  d E =-.283688E-08  mag=    -0.0000
  in kB      -1.98911    -2.38334   -32.36445     0.00000     0.00000     0.17338
  largest force 43.6 meV/Å
point 3
DAV:  11    -0.274933332907E+03    0.36899E-06   -0.97828E-07  5880   0.232E-02
   1 F= -.27493333E+03 E0= -.27493333E+03  d E =-.171505E-08  mag=    -0.0000
  in kB      -2.22344    -1.22887   -32.63757     0.00000     0.00000     0.07317
  largest force 7.5 meV/Å
point 4
DAV:  11    -0.274933378843E+03   -0.21018E-07   -0.22753E-07  4530   0.100E-02
   1 F= -.27493338E+03 E0= -.27493338E+03  d E =-.188231E-08  mag=    -0.0000
  in kB      -1.78402    -1.13568   -32.27310     0.00000     0.00000     0.00889
  largest force 4.1 meV/Å
```

The last point's cell, positions and forces are:

```
  volume of cell :      450.11
      direct lattice vectors                 reciprocal lattice vectors
     0.000000000 -3.914294639 -0.000000000     0.000000000 -0.255473870  0.000000000
    -9.666036435 -0.000000000 -0.329822179    -0.102281513  0.000000000 -0.034391762
     3.954719357  0.000000000-11.761382843     0.002868261  0.000000000 -0.084059574

 POSITION                                       TOTAL-FORCE (eV/Angst)
 -----------------------------------------------------------------------------------
      1.74464     -0.97857     -6.69776         0.001570     -0.000000      0.000945
     -7.45596     -2.93572     -5.39345        -0.001570     -0.000000     -0.000945
      2.09639     -2.93572     -7.37573        -0.001310     -0.000000     -0.002853
     -7.80771     -0.97857     -4.71548         0.001310      0.000000      0.002853
     -0.45260     -0.97857    -10.60450         0.003692      0.000000     -0.001845
     -5.25872     -2.93572     -1.48671        -0.003692      0.000000      0.001845
     -7.85544     -2.93572     -1.10559         0.003070      0.000000     -0.002403
     -0.87411     -0.97857     -3.73034         0.001953      0.000000     -0.000496
     -0.60269     -2.93572     -8.77181        -0.001099      0.000000      0.002743
     -4.23495     -0.97857    -10.49058        -0.001422     -0.000000      0.001496
     -4.83721     -2.93572     -8.36086        -0.001953      0.000000      0.000496
      2.14412     -0.97857    -10.98562        -0.003070      0.000000      0.002403
     -5.10863     -0.97857     -3.31939         0.001099      0.000000     -0.002743
     -1.47636     -2.93572     -1.60062         0.001422      0.000000     -0.001496
 -----------------------------------------------------------------------------------
    total drift:                               -0.000000      0.000000     -0.000000
```

The levels, in eV, are:

```
on the mesh  k = 0.0000 0.3333 0.3333  spin 1  highest filled 3.3859  lowest empty 3.6091
```

The gap is 3.6091 − 3.3859 = 0.2232 eV.

Step 9:

```
point 1
DAV:  25    -0.274597224232E+03    0.49156E-06   -0.18935E-07  4770   0.890E-03
   1 F= -.27459722E+03 E0= -.27459722E+03  d E =-.387519E-08  mag=    -0.0000
  in kB      -5.11416   -12.93529   -49.97432     0.00000     0.00000     2.99708
  largest force 381.8 meV/Å
point 2
DAV:  12    -0.274677932208E+03    0.50346E-06   -0.83149E-07  4815   0.101E-02
   1 F= -.27467793E+03 E0= -.27467793E+03  d E =-.197087E-06  mag=    -0.0000
  in kB      -2.08510    -2.42963   -29.10040     0.00000     0.00000    -0.09022
  largest force 120.7 meV/Å
point 3
DAV:  10    -0.274686754087E+03   -0.51832E-06   -0.11973E-06  5535   0.207E-02
   1 F= -.27468675E+03 E0= -.27468675E+03  d E =-.153496E-09  mag=     0.0000
  in kB      -2.09244     0.32410   -30.11297     0.00000     0.00000    -0.18393
  largest force 36.5 meV/Å
point 4
DAV:  12    -0.274691811115E+03   -0.43838E-06   -0.33438E-07  4680   0.978E-03
   1 F= -.27469181E+03 E0= -.27469181E+03  d E =-.545721E-09  mag=     0.0000
  in kB      -2.46023    -0.68186   -29.82143     0.00000     0.00000     0.11029
  largest force 20.9 meV/Å
point 5
DAV:  15    -0.274700259140E+03    0.15656E-06   -0.36292E-07  4800   0.154E-02
   1 F= -.27470026E+03 E0= -.27470026E+03  d E =-.344913E-06  mag=     0.0000
  in kB      -4.49056    -1.95588   -26.02198     0.00000     0.00000     0.79640
  largest force 138.4 meV/Å
point 6
DAV:  16    -0.274714039728E+03   -0.52994E-06   -0.19699E-07  4800   0.725E-03
   1 F= -.27471404E+03 E0= -.27471404E+03  d E =-.297752E-05  mag=    -0.0000
  in kB      -5.51033    -3.01743   -25.96076     0.00000     0.00000     1.16096
  largest force 97.5 meV/Å
point 7
DAV:  13    -0.274739709193E+03    0.53100E-06   -0.91187E-07  4800   0.219E-02
   1 F= -.27473971E+03 E0= -.27473967E+03  d E =-.725167E-04  mag=    -0.0000
  in kB      -4.05609    -4.20531   -26.26679     0.00000     0.00000     0.29140
  largest force 250.1 meV/Å
point 8
DAV:  12    -0.274770330913E+03   -0.40740E-06   -0.16806E-06  5610   0.303E-02
   1 F= -.27477033E+03 E0= -.27477032E+03  d E =-.265570E-04  mag=    -0.0000
  in kB      -5.82997    -4.71166   -25.46228     0.00000     0.00000     0.89381
  largest force 344.7 meV/Å
point 9
DAV:  15    -0.274827979542E+03   -0.45354E-06   -0.40972E-07  4920   0.163E-02
   1 F= -.27482798E+03 E0= -.27482798E+03  d E =-.339651E-05  mag=     0.0000
  in kB      -4.27971     1.15872   -20.31402     0.00000     0.00000     0.89300
  largest force 225.5 meV/Å
point 10
DAV:  15    -0.274883366003E+03    0.67629E-06   -0.28647E-07  4635   0.843E-03
   1 F= -.27488337E+03 E0= -.27488336E+03  d E =-.357231E-05  mag=    -0.0000
  in kB      -3.87678    -0.48477   -21.04194     0.00000     0.00000    -0.56057
  largest force 152.9 meV/Å
point 11
DAV:  12    -0.274924620524E+03    0.57751E-06   -0.69398E-06  9555   0.495E-02
   1 F= -.27492462E+03 E0= -.27492460E+03  d E =-.367748E-04  mag=     0.0000
  in kB      -1.38392     0.11044   -19.29066     0.00000     0.00000    -1.41277
  largest force 166.7 meV/Å
point 12
DAV:  13    -0.274957626843E+03   -0.11290E-06   -0.20504E-06  6345   0.169E-02
   1 F= -.27495763E+03 E0= -.27495760E+03  d E =-.503246E-04  mag=    -0.0000
  in kB      -2.74900    -2.96183   -24.04484     0.00000     0.00000     0.25260
  largest force 126.6 meV/Å
point 13
DAV:  15    -0.274971293777E+03    0.28099E-06   -0.43397E-07  4755   0.103E-02
   1 F= -.27497129E+03 E0= -.27497125E+03  d E =-.819025E-04  mag=    -0.0000
  in kB      -2.22685    -1.97125   -24.07698     0.00000     0.00000    -0.01569
  largest force 85.9 meV/Å
point 14
DAV:  12    -0.274973756953E+03   -0.32796E-06   -0.49780E-07  4800   0.221E-02
   1 F= -.27497376E+03 E0= -.27497368E+03  d E =-.152792E-03  mag=    -0.0000
  in kB      -1.69409    -2.18638   -23.82561     0.00000     0.00000     0.13246
  largest force 98.9 meV/Å
point 15
DAV:  13    -0.274977161961E+03   -0.21871E-06   -0.21919E-07  4800   0.100E-02
   1 F= -.27497716E+03 E0= -.27497713E+03  d E =-.586486E-04  mag=    -0.0000
  in kB      -1.52324    -1.44274   -21.96294     0.00000     0.00000    -0.41763
  largest force 55.7 meV/Å
point 16
DAV:  12    -0.274979294876E+03   -0.60685E-06   -0.26500E-07  4785   0.125E-02
   1 F= -.27497929E+03 E0= -.27497925E+03  d E =-.835777E-04  mag=    -0.0000
  in kB      -2.10486    -1.31134   -22.03271     0.00000     0.00000     0.37827
  largest force 21.1 meV/Å
point 17
DAV:  11    -0.274979925279E+03   -0.65364E-07   -0.70771E-07  4920   0.182E-02
   1 F= -.27497993E+03 E0= -.27497988E+03  d E =-.100508E-03  mag=     0.0000
  in kB      -2.12079    -1.54180   -22.29824     0.00000     0.00000     0.25644
  largest force 15.2 meV/Å
```

The last point's cell, positions and forces are:

```
  volume of cell :      430.19
      direct lattice vectors                 reciprocal lattice vectors
    -0.000000000 -3.986836671  0.000000000    -0.000000000 -0.250825424  0.000000000
    -8.803404430  0.000000000 -0.230338017    -0.112685416  0.000000000 -0.034665188
     3.740440388 -0.000000000-12.158972867     0.002134698 -0.000000000 -0.081587096

 POSITION                                       TOTAL-FORCE (eV/Angst)
 -----------------------------------------------------------------------------------
      1.90447     -0.99671     -6.91236         0.006031      0.000000     -0.010192
     -6.96743     -2.99013     -5.47695        -0.006031      0.000000      0.010192
     -6.35670     -2.99013     -7.59834        -0.011674      0.000000      0.004953
      1.29373     -0.99671     -4.79097         0.011674     -0.000000     -0.004953
     -0.01881     -0.99671    -11.12502         0.004553     -0.000000     -0.004008
     -5.04415     -2.99013     -1.26430        -0.004553      0.000000      0.004008
     -3.58288     -2.99013    -12.18617         0.015126     -0.000000     -0.001847
     -1.45926     -0.99671     -4.73042         0.005279     -0.000000      0.013479
      0.22016     -2.99013     -9.31638         0.001617     -0.000000     -0.003208
     -3.46864     -0.99671     -9.82797         0.004971     -0.000000      0.007246
     -3.60371     -2.99013     -7.65889        -0.005279     -0.000000     -0.013479
     -1.48008     -0.99671     -0.20314        -0.015126     -0.000000      0.001847
     -5.28313     -0.99671     -3.07293        -0.001617     -0.000000      0.003208
     -1.59433     -2.99013     -2.56134        -0.004971     -0.000000     -0.007246
 -----------------------------------------------------------------------------------
    total drift:                               -0.000000     -0.000000     -0.000000
```

The levels, in eV, are:

```
on the mesh  k = 0.0000 0.0000 0.0000  spin 1  highest filled 3.7565  lowest empty 3.8992
on the mesh  k = 0.0000 0.0000 0.3333  spin 1  highest filled 3.6938  lowest empty 3.8466
```

The gap is 3.8466 − 3.7565 = 0.0901 eV.

The table follows the longest of each kind of bond that the unstrained crystal has, which are the contacts within 1.2 times an atom's nearest distance and under 1 Å longer than the sum of the covalent radii, or else under 1.1 times that sum, counting only a cation's distances to anions. Together, the steps are:

| strain (%) | stress (GPa) | energy (meV/atom) | volume (Å³/atom) | space group | gap on the mesh (eV) | cell's moment (μB) | largest atom's moment (μB) | longest As–Te (Å) | longest Mn–F (Å) | longest Mn–Te (Å) |
| --- | --- | --- | --- | --- | --- | --- | --- | --- | --- | --- |
| 0.00 | -0.021 | 0.00 | 26.792 | P21/m | 0.228 | 0.00 | 4.20 | 2.710 | 2.143 | 2.957 |
| 3.00 | 0.846 | 2.22 | 27.306 | P21/m | 0.248 | 0.00 | 4.20 | 2.702 | 2.164 | 2.961 |
| 6.08 | 1.511 | 8.35 | 27.899 | P21/m | 0.204 | 0.00 | 4.20 | 2.697 | 2.186 | 2.965 |
| 9.27 | 2.009 | 17.67 | 28.530 | P21/m | 0.191 | 0.00 | 4.20 | 2.693 | 2.206 | 2.972 |
| 12.55 | 2.371 | 29.51 | 29.213 | P21/m | 0.224 | 0.00 | 4.20 | 2.690 | 2.227 | 2.980 |
| 15.93 | 2.636 | 43.36 | 29.933 | P21/m | 0.278 | 0.00 | 4.20 | 2.689 | 2.243 | 2.997 |
| 19.39 | 2.836 | 58.75 | 30.648 | P21/m | 0.273 | 0.00 | 4.20 | 2.688 | 2.265 | 3.010 |
| 22.97 | 2.969 | 75.59 | 31.408 | P21/m | 0.240 | 0.00 | 4.20 | 2.686 | 2.289 | 3.027 |
| 26.68 | 3.044 | 93.53 | 32.150 | P21/m | 0.223 | 0.00 | 4.20 | 2.685 | 2.315 | 3.039 |
| 30.44 | 2.038 | 90.21 | 30.728 | P21/m | 0.090 | 0.00 | 4.20 | 2.702 | 2.208 | 2.959 |

In the relaxed steps the other five stresses stay within 0.023 GPa of the unstrained cell's. The first step's rise in stress over its strain is 28.9 GPa, where the elastic tensor, calculated separately, gives 33.4 for a very small one. The work of a step is the mean of stress times volume at its two ends, times its logarithmic strain, summed over the components. Up to step 8 that comes to 92.3 meV per atom, against a rise in energy of 93.5.

The highest stress is 3.04 GPa, at step 8, so the peak lies at a strain between 23.0 and 30.4%. If the curve bends downwards, no step rises by more than the one before it, so the peak is at most 2 × 3.044 − 2.969 = 3.12 GPa. The strength is then 3.04 to 3.12 GPa. At step 9 the bond that has stretched most in proportion, which need not be the longest, is Mn–F, from 2.14 Å at rest to 2.21.

### The pull along [0 1 0]

In Cartesian axes the pull is along (0.00, 1.00, 0.00). Each step adds a strain of 3% to the last cell. At step 8 the stress fell when the relaxation started from the guess, so that run is set aside, and from that step on the listings are of runs without one.

Step 1:

```
point 1
DAV:  24    -0.276160330883E+03   -0.39874E-06   -0.17396E-07  4800   0.856E-03
   1 F= -.27616033E+03 E0= -.27616032E+03  d E =-.175450E-04  mag=    -0.0000
  in kB      -0.01159   -21.85663    -0.01274     0.00000     0.00000    -0.95571
  largest force 132.7 meV/Å
point 2
DAV:  15    -0.276166421602E+03   -0.62198E-06   -0.24930E-07  4650   0.111E-02
   1 F= -.27616642E+03 E0= -.27616642E+03  d E =-.110189E-05  mag=    -0.0000
  in kB      -3.37425   -23.92583    -2.53048     0.00000     0.00000     0.22322
  largest force 50.0 meV/Å
point 3
DAV:  12    -0.276169091378E+03   -0.28814E-06   -0.49016E-07  4770   0.128E-02
   1 F= -.27616909E+03 E0= -.27616909E+03  d E =-.112811E-05  mag=    -0.0000
  in kB      -2.52084   -23.33352    -2.21344     0.00000     0.00000     0.21393
  largest force 11.7 meV/Å
point 4
DAV:  11    -0.276169097807E+03   -0.63018E-06   -0.28868E-07  4755   0.160E-02
   1 F= -.27616910E+03 E0= -.27616910E+03  d E =-.178674E-05  mag=    -0.0000
  in kB      -2.23686   -23.17484    -2.01164     0.00000     0.00000    -0.08383
  largest force 13.4 meV/Å
point 5
DAV:   8    -0.276169150894E+03    0.61445E-06   -0.13933E-06  5640   0.316E-02
   1 F= -.27616915E+03 E0= -.27616915E+03  d E =-.133903E-05  mag=    -0.0000
  in kB      -2.25621   -23.08579    -1.83718     0.00000     0.00000    -0.00286
  largest force 3.3 meV/Å
```

The last point's cell, positions and forces are:

```
  volume of cell :      378.21
      direct lattice vectors                 reciprocal lattice vectors
     0.000000000 -4.171307200  0.000000000    -0.000000000 -0.239733003  0.000000000
    -9.833494510  0.000000000 -0.025076137    -0.101571488 -0.000000000 -0.047747848
     4.329285013 -0.000000000 -9.209460516     0.000276566  0.000000000 -0.108453982

 POSITION                                       TOTAL-FORCE (eV/Angst)
 -----------------------------------------------------------------------------------
      2.22659     -1.04283     -5.34454        -0.000426      0.000000     -0.000392
     -7.73080     -3.12848     -3.89000         0.000426     -0.000000      0.000392
      2.37938     -3.12848     -5.95313        -0.003235      0.000000      0.000623
     -7.88359     -1.04283     -3.28141         0.003235     -0.000000     -0.000623
     -0.30734     -1.04283     -8.17037        -0.000823      0.000000     -0.001977
     -5.19687     -3.12848     -1.06416         0.000823      0.000000      0.001977
     -7.84086     -3.12848     -0.77467        -0.000107     -0.000000      0.000935
     -0.88301     -1.04283     -3.49337         0.001143     -0.000000      0.000598
     -0.51708     -3.12848     -6.41109         0.000982      0.000000      0.001530
     -3.96732     -1.04283     -7.71872        -0.000153     -0.000000     -0.001673
     -4.62120     -3.12848     -5.74116        -0.001143     -0.000000     -0.000598
      2.33665     -1.04283     -8.45987         0.000107      0.000000     -0.000935
     -4.98713     -1.04283     -2.82345        -0.000982     -0.000000     -0.001530
     -1.53689     -3.12848     -1.51582         0.000153     -0.000000      0.001673
 -----------------------------------------------------------------------------------
    total drift:                               -0.000000     -0.000000     -0.000000
```

The levels, in eV, are:

```
on the mesh  k = 0.0000 0.0000 0.3333  spin 1  highest filled 4.8255  lowest empty 4.9830
```

The gap is 4.9830 − 4.8255 = 0.1575 eV.

Step 2:

```
point 1
DAV:  24    -0.275944225792E+03   -0.37834E-06   -0.15655E-07  4800   0.734E-03
   1 F= -.27594423E+03 E0= -.27594410E+03  d E =-.256242E-03  mag=    -0.0000
  in kB      -0.01654   -39.93616     1.05041     0.00000     0.00000    -1.24912
  largest force 124.6 meV/Å
point 2
DAV:  14    -0.275950006394E+03   -0.32007E-06   -0.29575E-07  4545   0.941E-03
   1 F= -.27595001E+03 E0= -.27594999E+03  d E =-.289917E-04  mag=     0.0000
  in kB      -3.25339   -43.38545    -2.91731     0.00000     0.00000     0.64937
  largest force 34.0 meV/Å
point 3
DAV:  11    -0.275952175539E+03    0.44534E-06   -0.63713E-07  5160   0.187E-02
   1 F= -.27595218E+03 E0= -.27595215E+03  d E =-.525064E-04  mag=    -0.0000
  in kB      -2.48828   -42.53536    -2.21497     0.00000     0.00000     0.01549
  largest force 8.2 meV/Å
point 4
DAV:  12    -0.275952119545E+03    0.25729E-06   -0.50014E-07  4800   0.944E-03
   1 F= -.27595212E+03 E0= -.27595209E+03  d E =-.533173E-04  mag=    -0.0000
  in kB      -2.22739   -42.35271    -1.78858     0.00000     0.00000    -0.03708
  largest force 5.5 meV/Å
```

The last point's cell, positions and forces are:

```
  volume of cell :      381.70
      direct lattice vectors                 reciprocal lattice vectors
     0.000000000 -4.296446400 -0.000000000     0.000000000 -0.232750489  0.000000000
    -9.814800909 -0.000000000 -0.055463023    -0.101613957  0.000000000 -0.048306789
     4.291621133  0.000000000 -9.027480788     0.000624296  0.000000000 -0.110476088

 POSITION                                       TOTAL-FORCE (eV/Angst)
 -----------------------------------------------------------------------------------
      2.22049     -1.07411     -5.24812         0.001607     -0.000000     -0.000708
     -7.74367     -3.22233     -3.83482        -0.001607      0.000000      0.000708
      2.34106     -3.22233     -5.83669         0.003306      0.000000      0.004402
     -7.86424     -1.07411     -3.24625        -0.003306      0.000000     -0.004402
     -0.35765     -1.07411     -8.01049         0.004687     -0.000000     -0.002451
     -5.16553     -3.22233     -1.07245        -0.004687     -0.000000      0.002451
     -7.80545     -3.22233     -0.75514         0.001325     -0.000000      0.003390
     -0.87442     -1.07411     -3.44932         0.001258      0.000000      0.000816
     -0.53699     -3.22233     -6.27770         0.000529      0.000000      0.001987
     -3.97106     -1.07411     -7.56289         0.000648      0.000000     -0.004025
     -4.64876     -3.22233     -5.63362        -0.001258     -0.000000     -0.000816
      2.28227     -1.07411     -8.32780        -0.001325     -0.000000     -0.003390
     -4.98619     -1.07411     -2.80524        -0.000529     -0.000000     -0.001987
     -1.55212     -3.22233     -1.52005        -0.000648      0.000000      0.004025
 -----------------------------------------------------------------------------------
    total drift:                                0.000000     -0.000000     -0.000000
```

The levels, in eV, are:

```
on the mesh  k = 0.0000 0.3333 0.3333  spin 1  highest filled 4.6461  lowest empty 4.9663
on the mesh  k = 0.0000 0.0000 0.3333  spin 1  highest filled 4.6166  lowest empty 4.7528
```

The gap is 4.7528 − 4.6461 = 0.1067 eV.

Step 3:

```
point 1
DAV:  23    -0.275600906920E+03    0.91666E-07   -0.67394E-07  5070   0.116E-02
   1 F= -.27560091E+03 E0= -.27559995E+03  d E =-.190986E-02  mag=    -0.0000
  in kB      -0.74996   -56.17726     0.98706     0.00000     0.00000    -0.55146
  largest force 87.9 meV/Å
point 2
DAV:  13    -0.275605668095E+03   -0.23286E-06   -0.40251E-07  4800   0.144E-02
   1 F= -.27560567E+03 E0= -.27560498E+03  d E =-.138527E-02  mag=     0.0000
  in kB      -2.35040   -59.11028    -2.53550     0.00000     0.00000     0.26797
  largest force 25.1 meV/Å
point 3
DAV:  11    -0.275606106957E+03   -0.65629E-08   -0.25258E-07  4800   0.135E-02
   1 F= -.27560611E+03 E0= -.27560537E+03  d E =-.146721E-02  mag=    -0.0000
  in kB      -2.38228   -58.60274    -2.01300     0.00000     0.00000     0.05875
  largest force 6.5 meV/Å
point 4
DAV:  11    -0.275605917131E+03   -0.25265E-06   -0.23097E-07  4695   0.127E-02
   1 F= -.27560592E+03 E0= -.27560521E+03  d E =-.142293E-02  mag=     0.0000
  in kB      -2.24530   -58.56058    -1.87044     0.00000     0.00000    -0.09039
  largest force 12.4 meV/Å
point 5
DAV:   9    -0.275606086609E+03   -0.89831E-07   -0.72831E-07  4770   0.226E-02
   1 F= -.27560609E+03 E0= -.27560536E+03  d E =-.145423E-02  mag=    -0.0000
  in kB      -2.26194   -58.60803    -1.93535     0.00000     0.00000     0.03655
  largest force 9.1 meV/Å
point 6
DAV:  10    -0.275606024321E+03    0.76423E-07   -0.31652E-07  4755   0.820E-03
   1 F= -.27560602E+03 E0= -.27560531E+03  d E =-.143612E-02  mag=    -0.0000
  in kB      -2.14437   -58.62509    -1.90119     0.00000     0.00000     0.02665
  largest force 12.4 meV/Å
point 7
DAV:   9    -0.275606069203E+03    0.16223E-06   -0.24295E-07  4605   0.740E-03
   1 F= -.27560607E+03 E0= -.27560535E+03  d E =-.143481E-02  mag=     0.0000
  in kB      -2.20933   -58.57317    -1.86590     0.00000     0.00000     0.01960
  largest force 1.1 meV/Å
```

The last point's cell, positions and forces are:

```
  volume of cell :      386.14
      direct lattice vectors                 reciprocal lattice vectors
    -0.000000000 -4.425339800  0.000000000    -0.000000000 -0.225971348  0.000000000
    -9.792255089  0.000000000 -0.097098119    -0.101639419  0.000000000 -0.048619659
     4.242423097 -0.000000000 -8.868787444     0.001112779 -0.000000000 -0.112222683

 POSITION                                       TOTAL-FORCE (eV/Angst)
 -----------------------------------------------------------------------------------
      2.20769     -1.10633     -5.16349         0.000243      0.000000      0.000118
     -7.75752     -3.31900     -3.80239        -0.000243      0.000000     -0.000118
      2.30039     -3.31900     -5.73596         0.000483      0.000000     -0.000918
     -7.85022     -1.10633     -3.22993        -0.000483     -0.000000      0.000918
     -0.40942     -1.10633     -7.87214        -0.000464     -0.000000      0.000444
     -5.14041     -3.31900     -1.09375         0.000464     -0.000000     -0.000444
     -7.77387     -3.31900     -0.74802        -0.000303      0.000000      0.000407
     -0.87538     -1.10633     -3.39997        -0.000157     -0.000000      0.000156
     -0.56000     -3.31900     -6.17178         0.000866      0.000000      0.000106
     -3.98629     -1.10633     -7.44512         0.000962      0.000000     -0.000558
     -4.67445     -3.31900     -5.56592         0.000157     -0.000000     -0.000156
      2.22404     -1.10633     -8.21786         0.000303     -0.000000     -0.000407
     -4.98984     -1.10633     -2.79411        -0.000866     -0.000000     -0.000106
     -1.56354     -3.31900     -1.52076        -0.000962     -0.000000      0.000558
 -----------------------------------------------------------------------------------
    total drift:                                0.000000     -0.000000     -0.000000
```

The levels, in eV, are:

```
on the mesh  k = 0.0000 0.3333 0.3333  spin 1  highest filled 4.4699  lowest empty 4.7473
on the mesh  k = 0.0000 0.0000 0.3333  spin 1  highest filled 4.3834  lowest empty 4.4941
```

The gap is 4.4941 − 4.4699 = 0.0242 eV.

Step 4:

```
point 1
DAV:  21    -0.275160714653E+03   -0.69346E-06   -0.89557E-07  5115   0.257E-02
   1 F= -.27516071E+03 E0= -.27515921E+03  d E =-.300527E-02  mag=     0.0000
  in kB      -2.79161   -67.20833    -2.14886     0.00000     0.00000    -0.31614
  largest force 39.1 meV/Å
point 2
DAV:  12    -0.275159529766E+03   -0.26011E-06   -0.57617E-07  4905   0.122E-02
   1 F= -.27515953E+03 E0= -.27515812E+03  d E =-.281194E-02  mag=    -0.0000
  in kB      -2.21879   -67.76171    -2.60238     0.00000     0.00000    -0.20527
  largest force 57.1 meV/Å
point 3
DAV:  12    -0.275163797059E+03    0.28878E-07   -0.27614E-07  4710   0.153E-02
   1 F= -.27516380E+03 E0= -.27516233E+03  d E =-.292780E-02  mag=     0.0000
  in kB      -2.12878   -66.95781    -2.18022     0.00000     0.00000    -0.03293
  largest force 13.5 meV/Å
point 4
DAV:  11    -0.275164317488E+03   -0.30583E-06   -0.85357E-07  4980   0.217E-02
   1 F= -.27516432E+03 E0= -.27516288E+03  d E =-.286865E-02  mag=    -0.0000
  in kB      -2.48372   -67.16014    -2.16077     0.00000     0.00000    -0.00094
  largest force 9.0 meV/Å
point 5
DAV:  11    -0.275164368926E+03   -0.15446E-06   -0.22851E-07  4755   0.120E-02
   1 F= -.27516437E+03 E0= -.27516293E+03  d E =-.287498E-02  mag=     0.0000
  in kB      -2.31364   -67.04302    -1.87774     0.00000     0.00000     0.01466
  largest force 5.8 meV/Å
```

The last point's cell, positions and forces are:

```
  volume of cell :      387.89
      direct lattice vectors                 reciprocal lattice vectors
     0.000000000 -4.558100000 -0.000000000    -0.000000000 -0.219389658  0.000000000
    -9.723841496  0.000000000 -0.154701402    -0.102062597  0.000000000 -0.048865022
     4.158402898 -0.000000000 -8.685505144     0.001817882  0.000000000 -0.114263995

 POSITION                                       TOTAL-FORCE (eV/Angst)
 -----------------------------------------------------------------------------------
      2.18638     -1.13952     -5.06399        -0.003470      0.000000     -0.000331
     -7.75182     -3.41857     -3.77621         0.003470     -0.000000      0.000331
      2.25468     -3.41857     -5.62488        -0.005746      0.000000     -0.000230
     -7.82012     -1.13952     -3.21533         0.005746     -0.000000      0.000230
     -0.48831     -1.13952     -7.70420         0.000783      0.000000      0.002143
     -5.07713     -3.41857     -1.13600        -0.000783     -0.000000     -0.002143
     -7.70736     -3.41857     -0.74987         0.001355     -0.000000      0.001272
     -0.90523     -1.13952     -3.36437         0.000545     -0.000000     -0.000167
     -0.58175     -3.41857     -6.06124         0.000151     -0.000000     -0.002479
     -3.99327     -1.13952     -7.31234         0.002277     -0.000000     -0.002499
     -4.66021     -3.41857     -5.47584        -0.000545      0.000000      0.000167
      2.14192     -1.13952     -8.09034        -0.001355     -0.000000     -0.001272
     -4.98369     -1.13952     -2.77897        -0.000151     -0.000000      0.002479
     -1.57217     -3.41857     -1.52787        -0.002277     -0.000000      0.002499
 -----------------------------------------------------------------------------------
    total drift:                                0.000000      0.000000      0.000000
```

Its bands cross the Fermi level, so it has no gap.

Step 5:

```
point 1
DAV:  22    -0.274665238902E+03    0.20459E-06   -0.46776E-07  4605   0.186E-02
   1 F= -.27466524E+03 E0= -.27466297E+03  d E =-.454585E-02  mag=     0.0000
  in kB      -4.04484   -75.01757    -1.10437     0.00000     0.00000     0.57708
  largest force 53.0 meV/Å
point 2
DAV:  12    -0.274664834910E+03    0.42661E-07   -0.55252E-07  4800   0.123E-02
   1 F= -.27466483E+03 E0= -.27466276E+03  d E =-.415119E-02  mag=     0.0000
  in kB      -1.30782   -75.61771    -3.46277     0.00000     0.00000    -0.98415
  largest force 68.4 meV/Å
point 3
DAV:  12    -0.274669308844E+03   -0.90753E-07   -0.78881E-07  4875   0.196E-02
   1 F= -.27466931E+03 E0= -.27466715E+03  d E =-.430853E-02  mag=     0.0000
  in kB      -2.51592   -74.85233    -1.58908     0.00000     0.00000     0.16018
  largest force 12.2 meV/Å
point 4
DAV:   8    -0.274669889322E+03   -0.56764E-06   -0.60381E-06  9645   0.328E-02
   1 F= -.27466989E+03 E0= -.27466773E+03  d E =-.432386E-02  mag=    -0.0000
  in kB      -2.23436   -74.93550    -1.91044     0.00000     0.00000    -0.07406
  largest force 4.1 meV/Å
```

The last point's cell, positions and forces are:

```
  volume of cell :      390.50
      direct lattice vectors                 reciprocal lattice vectors
    -0.000000000 -4.694843000  0.000000000    -0.000000000 -0.212999668  0.000000000
    -9.610537035  0.000000000 -0.224533747    -0.102915974  0.000000000 -0.048644002
     4.045989619 -0.000000000 -8.560088534     0.002699518 -0.000000000 -0.115545275

 POSITION                                       TOTAL-FORCE (eV/Angst)
 -----------------------------------------------------------------------------------
      2.15469     -1.17371     -5.00750        -0.002635     -0.000000      0.000136
     -7.71924     -3.52113     -3.77712         0.002635     -0.000000     -0.000136
      2.22779     -3.52113     -5.53104         0.003873     -0.000000     -0.001341
     -7.79234     -1.17371     -3.25358        -0.003873     -0.000000      0.001341
     -0.54541     -1.17371     -7.60686        -0.000596      0.000000      0.004036
     -5.01913     -3.52113     -1.17776         0.000596      0.000000     -0.004036
     -7.63844     -3.52113     -0.73552        -0.000546      0.000000      0.000227
     -0.97646     -1.17371     -3.36569         0.000673      0.000000     -0.001734
     -0.57197     -3.52113     -6.02991        -0.000536      0.000000     -0.001768
     -3.98346     -1.17371     -7.22243        -0.000427      0.000000     -0.002388
     -4.58809     -3.52113     -5.41893        -0.000673      0.000000      0.001734
      2.07389     -1.17371     -8.04910         0.000546      0.000000     -0.000227
     -4.99258     -1.17371     -2.75471         0.000536      0.000000      0.001768
     -1.58109     -3.52113     -1.56219         0.000427      0.000000      0.002388
 -----------------------------------------------------------------------------------
    total drift:                               -0.000000     -0.000000      0.000000
```

Its bands cross the Fermi level, so it has no gap.

Step 6:

```
point 1
DAV:  22    -0.274128803914E+03   -0.22190E-07   -0.13858E-06  5175   0.326E-02
   1 F= -.27412880E+03 E0= -.27412602E+03  d E =-.556469E-02  mag=     0.0000
  in kB      -5.15941   -79.67835    -2.01127     0.00000     0.00000     0.94063
  largest force 80.3 meV/Å
point 2
DAV:  12    -0.274139570588E+03    0.10597E-06   -0.61088E-07  4905   0.148E-02
   1 F= -.27413957E+03 E0= -.27413734E+03  d E =-.445654E-02  mag=     0.0000
  in kB      -2.60534   -77.09253    -2.21425     0.00000     0.00000    -0.24943
  largest force 34.3 meV/Å
point 3
DAV:  12    -0.274141506665E+03    0.49016E-06   -0.38955E-07  4785   0.149E-02
   1 F= -.27414151E+03 E0= -.27413975E+03  d E =-.352102E-02  mag=    -0.0000
  in kB      -2.59820   -75.44492    -1.50141     0.00000     0.00000    -0.33544
  largest force 17.7 meV/Å
point 4
DAV:  12    -0.274142250867E+03   -0.73655E-07   -0.18939E-07  4590   0.814E-03
   1 F= -.27414225E+03 E0= -.27414057E+03  d E =-.335228E-02  mag=    -0.0000
  in kB      -2.30868   -75.57727    -1.65783     0.00000     0.00000    -0.09268
  largest force 9.7 meV/Å
point 5
DAV:   8    -0.274142352559E+03    0.16744E-06   -0.61149E-07  4830   0.115E-02
   1 F= -.27414235E+03 E0= -.27414069E+03  d E =-.332215E-02  mag=     0.0000
  in kB      -2.23715   -75.79589    -1.91317     0.00000     0.00000     0.04757
  largest force 2.7 meV/Å
```

The last point's cell, positions and forces are:

```
  volume of cell :      392.66
      direct lattice vectors                 reciprocal lattice vectors
    -0.000000000 -4.835688300  0.000000000    -0.000000000 -0.206795794  0.000000000
    -9.413034044  0.000000000 -0.290944976    -0.104749909  0.000000000 -0.048069356
     3.903203726 -0.000000000 -8.505631597     0.003583092 -0.000000000 -0.115924896

 POSITION                                       TOTAL-FORCE (eV/Angst)
 -----------------------------------------------------------------------------------
      2.11825     -1.20892     -5.01649        -0.000531     -0.000000      0.000975
     -7.62808     -3.62677     -3.78009         0.000531      0.000000     -0.000975
      2.21247     -3.62677     -5.44054         0.000371      0.000000      0.000752
     -7.72230     -1.20892     -3.35603        -0.000371     -0.000000     -0.000752
     -0.55858     -1.20892     -7.57295         0.001552      0.000000      0.000235
     -4.95125     -3.62677     -1.22363        -0.001552      0.000000     -0.000235
     -7.54470     -3.62677     -0.65754         0.002536      0.000000      0.000871
     -1.07523     -1.20892     -3.42406        -0.000018     -0.000000      0.000269
     -0.51425     -3.62677     -6.10450        -0.000272      0.000000     -0.000587
     -3.93344     -1.20892     -7.14803        -0.000907      0.000000     -0.000296
     -4.43460     -3.62677     -5.37252         0.000018     -0.000000     -0.000269
      2.03487     -1.20892     -8.13903        -0.002536     -0.000000     -0.000871
     -4.99558     -1.20892     -2.69208         0.000272     -0.000000      0.000587
     -1.57639     -3.62677     -1.64855         0.000907     -0.000000      0.000296
 -----------------------------------------------------------------------------------
    total drift:                               -0.000000     -0.000000      0.000000
```

Its bands cross the Fermi level, so it has no gap.

Step 7:

```
point 1
DAV:  24    -0.273561332675E+03    0.34405E-06   -0.82220E-07  5265   0.115E-02
   1 F= -.27356133E+03 E0= -.27355988E+03  d E =-.290127E-02  mag=     0.0000
  in kB      -1.04653   -77.81383    -0.00367     0.00000     0.00000    -0.31089
  largest force 120.6 meV/Å
point 2
DAV:  14    -0.273576048561E+03   -0.27157E-06   -0.22683E-07  4755   0.128E-02
   1 F= -.27357605E+03 E0= -.27357447E+03  d E =-.316137E-02  mag=     0.0000
  in kB      -3.24377   -83.22448    -3.10937     0.00000     0.00000     0.13255
  largest force 74.4 meV/Å
point 3
DAV:  12    -0.273579989528E+03    0.32603E-06   -0.23941E-07  4740   0.134E-02
   1 F= -.27357999E+03 E0= -.27357844E+03  d E =-.309458E-02  mag=     0.0000
  in kB      -2.19306   -81.51788    -1.96556     0.00000     0.00000    -0.06146
  largest force 7.5 meV/Å
point 4
DAV:  11    -0.273580099563E+03   -0.83784E-07   -0.35415E-07  4800   0.109E-02
   1 F= -.27358010E+03 E0= -.27357856E+03  d E =-.307535E-02  mag=     0.0000
  in kB      -2.27463   -81.64254    -1.81433     0.00000     0.00000     0.02988
  largest force 5.2 meV/Å
```

The last point's cell, positions and forces are:

```
  volume of cell :      398.07
      direct lattice vectors                 reciprocal lattice vectors
    -0.000000000 -4.980758900 -0.000000000    -0.000000000 -0.200772617  0.000000000
    -9.364519925  0.000000000 -0.332916924    -0.105077383  0.000000000 -0.048062304
     3.841197784 -0.000000000 -8.397912164     0.004165564  0.000000000 -0.117171891

 POSITION                                       TOTAL-FORCE (eV/Angst)
 -----------------------------------------------------------------------------------
      2.10230     -1.24519     -4.98240        -0.000645      0.000000      0.000471
     -7.62562     -3.73557     -3.74843         0.000645     -0.000000     -0.000471
      2.20440     -3.73557     -5.34310         0.003515      0.000000      0.003814
     -7.72772     -1.24519     -3.38773        -0.003515      0.000000     -0.003814
     -0.55260     -1.24519     -7.49891         0.000750     -0.000000     -0.000854
     -4.97072     -3.73557     -1.23192        -0.000750     -0.000000      0.000854
     -7.52723     -3.73557     -0.60040         0.000520     -0.000000      0.000412
     -1.11339     -1.24519     -3.40555        -0.000021     -0.000000      0.001731
     -0.48577     -3.73557     -6.09136         0.000789     -0.000000      0.001153
     -3.94547     -1.24519     -7.04887        -0.000740     -0.000000     -0.000692
     -4.40993     -3.73557     -5.32528         0.000021     -0.000000     -0.001731
      2.00391     -1.24519     -8.13043        -0.000520     -0.000000     -0.000412
     -5.03755     -1.24519     -2.63947        -0.000789     -0.000000     -0.001153
     -1.57786     -3.73557     -1.68196         0.000740      0.000000      0.000692
 -----------------------------------------------------------------------------------
    total drift:                                0.000000     -0.000000      0.000000
```

Its bands cross the Fermi level, so it has no gap.

Step 8:

```
point 1
DAV:  22    -0.272929336537E+03    0.59618E-06   -0.64202E-07  4740   0.248E-02
   1 F= -.27292934E+03 E0= -.27292754E+03  d E =-.358670E-02  mag=     0.0000
  in kB      -7.78346   -96.02730   -15.44912     0.00000     0.00000     2.16787
  largest force 202.7 meV/Å
point 2
DAV:  15    -0.273001714974E+03    0.14096E-06   -0.21020E-07  4755   0.110E-02
   1 F= -.27300171E+03 E0= -.27300028E+03  d E =-.286647E-02  mag=    -0.0000
  in kB      -2.10997   -78.07837    -2.97726     0.00000     0.00000     0.93758
  largest force 42.7 meV/Å
point 3
DAV:  10    -0.273006719547E+03    0.22865E-08   -0.23659E-06  6720   0.200E-02
   1 F= -.27300672E+03 E0= -.27300577E+03  d E =-.189160E-02  mag=    -0.0000
  in kB      -1.71144   -73.03763    -1.79887     0.00000     0.00000    -0.08458
  largest force 27.2 meV/Å
point 4
DAV:  10    -0.273007487753E+03    0.29970E-06   -0.11544E-06  5520   0.154E-02
   1 F= -.27300749E+03 E0= -.27300645E+03  d E =-.207639E-02  mag=    -0.0000
  in kB      -2.09316   -72.80404    -1.86014     0.00000     0.00000     0.03990
  largest force 5.8 meV/Å
```

The last point's cell, positions and forces are:

```
  volume of cell :      400.57
      direct lattice vectors                 reciprocal lattice vectors
     0.000000000 -5.130181700  0.000000000     0.000000000 -0.194924870  0.000000000
    -9.379153299 -0.000000000 -0.432831965    -0.104403739 -0.000000000 -0.048012469
     3.748853556  0.000000000 -8.151930835     0.005543383  0.000000000 -0.120121072

 POSITION                                       TOTAL-FORCE (eV/Angst)
 -----------------------------------------------------------------------------------
      2.07592     -1.28255     -4.87942         0.001348     -0.000000     -0.003532
     -7.70622     -3.84764     -3.70534        -0.001348      0.000000      0.003532
      2.18526     -3.84764     -5.17372         0.000800      0.000000      0.004189
     -7.81556     -1.28255     -3.41104        -0.000800      0.000000     -0.004189
     -0.57511     -1.28255     -7.32723        -0.003261     -0.000000      0.004811
     -5.05519     -3.84764     -1.25754         0.003261      0.000000     -0.004811
     -7.55268     -3.84764     -0.55015        -0.004841     -0.000000      0.003252
     -1.17532     -1.28255     -3.35402         0.001028     -0.000000     -0.001156
     -0.46677     -3.84764     -6.01241        -0.002111     -0.000000      0.004356
     -4.01914     -1.28255     -6.88028         0.000591     -0.000000      0.001802
     -4.45498     -3.84764     -5.23074        -0.001028     -0.000000      0.001156
      1.92238     -1.28255     -8.03461         0.004841     -0.000000     -0.003252
     -5.16353     -1.28255     -2.57235         0.002111     -0.000000     -0.004356
     -1.61116     -3.84764     -1.70448        -0.000591     -0.000000     -0.001802
 -----------------------------------------------------------------------------------
    total drift:                               -0.000000     -0.000000      0.000000
```

Its bands cross the Fermi level, so it has no gap.

The table follows the longest of each kind of bond that the unstrained crystal has, which are the contacts within 1.2 times an atom's nearest distance and under 1 Å longer than the sum of the covalent radii, or else under 1.1 times that sum, counting only a cation's distances to anions. Together, the steps are:

| strain (%) | stress (GPa) | energy (meV/atom) | volume (Å³/atom) | space group | gap on the mesh (eV) | cell's moment (μB) | largest atom's moment (μB) | longest As–Te (Å) | longest Mn–F (Å) | longest Mn–Te (Å) |
| --- | --- | --- | --- | --- | --- | --- | --- | --- | --- | --- |
| 0.00 | -0.057 | 0.00 | 26.792 | P21/m | 0.228 | 0.00 | 4.20 | 2.710 | 2.143 | 2.957 |
| 3.00 | 2.090 | 5.26 | 27.015 | P21/m | 0.158 | 0.00 | 4.18 | 2.737 | 2.178 | 2.932 |
| 6.09 | 4.019 | 20.76 | 27.264 | P21/m | 0.107 | 0.00 | 4.15 | 2.766 | 2.231 | 2.912 |
| 9.27 | 5.643 | 45.53 | 27.582 | P21/m | 0.024 | 0.00 | 4.12 | 2.795 | 2.287 | 2.893 |
| 12.55 | 6.491 | 77.13 | 27.707 | P21/m | none | 0.00 | 4.09 | 2.811 | 2.348 | 2.870 |
| 15.93 | 7.282 | 112.51 | 27.893 | P21/m | none | 0.00 | 4.06 | 2.828 | 2.406 | 2.844 |
| 19.41 | 7.369 | 150.15 | 28.047 | P21/m | none | 0.00 | 4.05 | 2.829 | 2.457 | 2.806 |
| 22.99 | 7.957 | 190.30 | 28.433 | P21/m | none | 0.00 | 4.03 | 2.861 | 2.518 | 2.792 |
| 26.68 | 7.074 | 231.17 | 28.612 | P21/m | none | 0.00 | 4.01 | 2.884 | 2.584 | 2.781 |

In the relaxed steps the other five stresses stay within 0.016 GPa of the unstrained cell's. The first step's rise in stress over its strain is 71.6 GPa, where the elastic tensor, calculated separately, gives 77.5 for a very small one. The work of a step is the mean of stress times volume at its two ends, times its logarithmic strain, summed over the components. Up to step 7 that comes to 189.2 meV per atom, against a rise in energy of 190.3.

The highest stress is 7.96 GPa, at step 7, so the peak lies at a strain between 19.4 and 26.7%. The curve doesn't bend steadily downwards before it, so the steps set no upper limit, and the strength is at least that. At step 8 the bond that has stretched most in proportion, which need not be the longest, is Mn–F, from 2.13 Å at rest to 2.58.

### The pull along [1 0 0]

In Cartesian axes the pull is along (1.00, 0.00, 0.00). Each step adds a strain of 3% to the last cell.

Step 1:

```
point 1
DAV:  24    -0.276194578235E+03   -0.91810E-07   -0.20087E-07  4800   0.112E-02
   1 F= -.27619458E+03 E0= -.27619458E+03  d E =-.316432E-08  mag=     0.0000
  in kB     -11.95897    -0.07608    -1.56421     0.00000     0.00000    -0.04702
  largest force 49.2 meV/Å
point 2
DAV:  11    -0.276196840321E+03   -0.90127E-07   -0.22397E-06  6495   0.221E-02
   1 F= -.27619684E+03 E0= -.27619684E+03  d E =-.194778E-06  mag=    -0.0000
  in kB     -13.69210    -1.97791    -1.50993     0.00000     0.00000     0.20159
  largest force 27.4 meV/Å
point 3
DAV:  13    -0.276198097150E+03   -0.19131E-06   -0.21751E-07  4695   0.104E-02
   1 F= -.27619810E+03 E0= -.27619810E+03  d E =-.637720E-07  mag=     0.0000
  in kB     -13.48340    -1.66393    -1.94870     0.00000     0.00000    -0.04535
  largest force 6.3 meV/Å
point 4
DAV:  11    -0.276198077992E+03   -0.23495E-06   -0.28876E-07  4800   0.110E-02
   1 F= -.27619808E+03 E0= -.27619808E+03  d E =-.384144E-07  mag=    -0.0000
  in kB     -13.29589    -1.51191    -1.97981     0.00000     0.00000     0.07703
  largest force 8.9 meV/Å
```

The last point's cell, positions and forces are:

```
  volume of cell :      383.70
      direct lattice vectors                 reciprocal lattice vectors
    -0.000000000 -4.045189486 -0.000000000    -0.000000000 -0.247207208  0.000000000
   -10.149141274  0.000000000 -0.019706164    -0.098438903  0.000000000 -0.047176266
     4.474834819 -0.000000000 -9.337276256     0.000207754  0.000000000 -0.106998048

 POSITION                                       TOTAL-FORCE (eV/Angst)
 -----------------------------------------------------------------------------------
      2.25761     -1.01130     -5.41401        -0.002672      0.000000      0.000004
     -7.93191     -3.03389     -3.94297         0.002672     -0.000000     -0.000004
      2.44365     -3.03389     -6.05692        -0.008712      0.000000      0.001607
     -8.11795     -1.01130     -3.30006         0.008712      0.000000     -0.001607
     -0.26228     -1.01130     -8.28522        -0.003509     -0.000000      0.002564
     -5.41203     -3.03389     -1.07176         0.003509     -0.000000     -0.002564
     -8.05460     -3.03389     -0.79421        -0.000900     -0.000000      0.002347
     -0.82545     -1.01130     -3.50587        -0.000902     -0.000000      0.003365
     -0.51664     -3.03389     -6.49522         0.000194     -0.000000     -0.002629
     -4.12656     -1.01130     -7.83444         0.002153      0.000000      0.002339
     -4.84885     -3.03389     -5.85111         0.000902      0.000000     -0.003365
      2.38030     -1.01130     -8.56278         0.000900     -0.000000     -0.002347
     -5.15767     -1.01130     -2.86177        -0.000194     -0.000000      0.002629
     -1.54775     -3.03389     -1.52254        -0.002153     -0.000000     -0.002339
 -----------------------------------------------------------------------------------
    total drift:                               -0.000000     -0.000000     -0.000000
```

The levels, in eV, are:

```
on the mesh  k = 0.0000 0.0000 0.3333  spin 1  highest filled 4.8417  lowest empty 5.0352
```

The gap is 5.0352 − 4.8417 = 0.1935 eV.

Step 2:

```
point 1
DAV:  23    -0.276091035864E+03   -0.55137E-06   -0.24225E-07  4635   0.107E-02
   1 F= -.27609104E+03 E0= -.27609104E+03  d E =-.185491E-07  mag=    -0.0000
  in kB     -18.30893    -0.55813    -1.22761     0.00000     0.00000    -0.61667
  largest force 44.8 meV/Å
point 2
DAV:  10    -0.276093697605E+03    0.16957E-06   -0.31986E-06  7455   0.233E-02
   1 F= -.27609370E+03 E0= -.27609370E+03  d E =-.282058E-06  mag=    -0.0000
  in kB     -18.89902    -1.86849    -1.60713     0.00000     0.00000     0.06389
  largest force 18.0 meV/Å
point 3
DAV:  11    -0.276094176079E+03   -0.12554E-06   -0.28030E-06  7380   0.155E-02
   1 F= -.27609418E+03 E0= -.27609418E+03  d E =-.113816E-06  mag=    -0.0000
  in kB     -18.84763    -1.69099    -2.06694     0.00000     0.00000     0.01770
  largest force 6.3 meV/Å
point 4
DAV:  11    -0.276094237208E+03   -0.32875E-06   -0.32160E-07  4800   0.985E-03
   1 F= -.27609424E+03 E0= -.27609424E+03  d E =-.102771E-06  mag=    -0.0000
  in kB     -18.72648    -1.49985    -1.91998     0.00000     0.00000     0.04493
  largest force 7.5 meV/Å
```

The last point's cell, positions and forces are:

```
  volume of cell :      391.91
      direct lattice vectors                 reciprocal lattice vectors
    -0.000000000 -4.044380502  0.000000000     0.000000000 -0.247256656  0.000000000
   -10.453510172 -0.000000000 -0.043619976    -0.095464109  0.000000000 -0.047339973
     4.587297840  0.000000000 -9.250581894     0.000450149 -0.000000000 -0.107878082

 POSITION                                       TOTAL-FORCE (eV/Angst)
 -----------------------------------------------------------------------------------
      2.29250     -1.01110     -5.36805        -0.003936      0.000000      0.000035
     -8.15871     -3.03329     -3.92615         0.003936     -0.000000     -0.000035
      2.45435     -3.03329     -6.02361        -0.007439     -0.000000      0.000988
     -8.32056     -1.01110     -3.27059         0.007439     -0.000000     -0.000988
     -0.28888     -1.01110     -8.20713        -0.001863      0.000000      0.002882
     -5.57733     -3.03329     -1.08707         0.001863      0.000000     -0.002882
     -8.21272     -3.03329     -0.78283        -0.001672      0.000000      0.002283
     -0.73526     -1.01110     -3.45591         0.000921      0.000000      0.001906
     -0.53561     -3.03329     -6.41058        -0.000695      0.000000     -0.002236
     -4.28176     -1.01110     -7.76424         0.002167      0.000000      0.001805
     -5.13095     -3.03329     -5.83829        -0.000921      0.000000     -0.001906
      2.34651     -1.01110     -8.51138         0.001672      0.000000     -0.002283
     -5.33060     -1.01110     -2.88363         0.000695      0.000000      0.002236
     -1.58445     -3.03329     -1.52996        -0.002167      0.000000     -0.001805
 -----------------------------------------------------------------------------------
    total drift:                               -0.000000      0.000000      0.000000
```

The levels, in eV, are:

```
on the mesh  k = 0.0000 0.0000 0.3333  spin 1  highest filled 4.6894  lowest empty 4.8735
```

The gap is 4.8735 − 4.6894 = 0.1841 eV.

Step 3:

```
point 1
DAV:  21    -0.275959637959E+03   -0.52829E-06   -0.50909E-07  4770   0.135E-02
   1 F= -.27595964E+03 E0= -.27595964E+03  d E =-.190227E-08  mag=    -0.0000
  in kB     -21.93528    -1.05035    -2.29717     0.00000     0.00000    -0.20209
  largest force 44.7 meV/Å
point 2
DAV:  11    -0.275962717689E+03    0.18626E-06   -0.10141E-06  5520   0.145E-02
   1 F= -.27596272E+03 E0= -.27596272E+03  d E =-.545404E-08  mag=    -0.0000
  in kB     -20.64583    -1.82760    -1.88629     0.00000     0.00000    -0.20539
  largest force 15.7 meV/Å
point 3
DAV:  10    -0.275962973492E+03   -0.19733E-06   -0.28388E-06  8460   0.246E-02
   1 F= -.27596297E+03 E0= -.27596297E+03  d E =-.208845E-08  mag=     0.0000
  in kB     -20.42620    -1.46493    -1.97557     0.00000     0.00000    -0.06064
  largest force 12.2 meV/Å
point 4
DAV:  11    -0.275963026210E+03    0.26321E-06   -0.27739E-07  4800   0.109E-02
   1 F= -.27596303E+03 E0= -.27596303E+03  d E =-.251260E-08  mag=     0.0000
  in kB     -20.71281    -1.44291    -1.86234     0.00000     0.00000     0.05516
  largest force 9.6 meV/Å
```

The last point's cell, positions and forces are:

```
  volume of cell :      399.59
      direct lattice vectors                 reciprocal lattice vectors
     0.000000000 -4.043829377  0.000000000     0.000000000 -0.247290354  0.000000000
   -10.767196741 -0.000000000 -0.063731968    -0.092592721 -0.000000000 -0.047636383
     4.707213968  0.000000000 -9.149597804     0.000644959  0.000000000 -0.108962608

 POSITION                                       TOTAL-FORCE (eV/Angst)
 -----------------------------------------------------------------------------------
      2.33213     -1.01096     -5.31286        -0.003430      0.000000     -0.001042
     -8.39212     -3.03287     -3.90047         0.003430     -0.000000      0.001042
      2.46215     -3.03287     -5.98294        -0.009445      0.000000     -0.001538
     -8.52213     -1.01096     -3.23039         0.009445      0.000000      0.001538
     -0.31885     -1.01096     -8.11736        -0.001296     -0.000000      0.000515
     -5.74113     -3.03287     -1.09597         0.001296     -0.000000     -0.000515
     -8.37030     -3.03287     -0.76212         0.000734      0.000000      0.000827
     -0.63499     -1.01096     -3.38772         0.001527     -0.000000      0.000894
     -0.54438     -3.03287     -6.31396         0.000411     -0.000000     -0.001482
     -4.43727     -1.01096     -7.67866         0.000505      0.000000      0.000988
     -5.42500     -3.03287     -5.82561        -0.001527     -0.000000     -0.000894
      2.31032     -1.01096     -8.45121        -0.000734     -0.000000     -0.000827
     -5.51560     -1.01096     -2.89937        -0.000411      0.000000      0.001482
     -1.62271     -3.03287     -1.53467        -0.000505      0.000000     -0.000988
 -----------------------------------------------------------------------------------
    total drift:                                0.000000     -0.000000     -0.000000
```

The levels, in eV, are:

```
on the mesh  k = 0.0000 0.0000 0.3333  spin 1  highest filled 4.5310  lowest empty 4.7483
```

The gap is 4.7483 − 4.5310 = 0.2173 eV.

Step 4:

```
point 1
DAV:  22    -0.275815227362E+03    0.29298E-06   -0.68983E-07  4875   0.134E-02
   1 F= -.27581523E+03 E0= -.27581523E+03  d E =-.177396E-09  mag=    -0.0000
  in kB     -19.83375    -0.84734    -2.05572     0.00000     0.00000     0.96687
  largest force 92.3 meV/Å
point 2
DAV:  13    -0.275817580694E+03   -0.40882E-06   -0.57971E-07  4860   0.125E-02
   1 F= -.27581758E+03 E0= -.27581758E+03  d E =-.144399E-09  mag=    -0.0000
  in kB     -20.82959    -2.40007    -1.85494     0.00000     0.00000    -0.60173
  largest force 66.7 meV/Å
point 3
DAV:  14    -0.275818721177E+03    0.12662E-06   -0.20047E-07  4710   0.106E-02
   1 F= -.27581872E+03 E0= -.27581872E+03  d E =-.222516E-09  mag=     0.0000
  in kB     -21.57134    -1.57264    -2.31910     0.00000     0.00000    -0.07526
  largest force 64.5 meV/Å
point 4
DAV:  11    -0.275820196946E+03    0.14097E-06   -0.11870E-06  5640   0.378E-02
   1 F= -.27582020E+03 E0= -.27582020E+03  d E =-.969805E-10  mag=    -0.0000
  in kB     -20.51316    -1.32053    -1.62765     0.00000     0.00000    -0.02953
  largest force 27.3 meV/Å
point 5
DAV:  12    -0.275821063696E+03   -0.19088E-06   -0.20679E-07  4770   0.704E-03
   1 F= -.27582106E+03 E0= -.27582106E+03  d E =-.149351E-09  mag=    -0.0000
  in kB     -20.76024    -1.39877    -1.75195     0.00000     0.00000     0.03859
  largest force 5.7 meV/Å
point 6
DAV:   8    -0.275821002473E+03   -0.12630E-06   -0.21476E-06  6555   0.166E-02
   1 F= -.27582100E+03 E0= -.27582100E+03  d E =-.133359E-09  mag=    -0.0000
  in kB     -20.81228    -1.52131    -1.84831     0.00000     0.00000    -0.09132
  largest force 6.6 meV/Å
point 7
DAV:  13    -0.275816057419E+03   -0.75563E-07   -0.33696E-07  4710   0.139E-02
   1 F= -.27581606E+03 E0= -.27581606E+03  d E =-.905643E-10  mag=    -0.0000
  in kB     -20.62745    -1.73486    -1.97509     0.00000     0.00000    -0.30452
  largest force 58.1 meV/Å
point 8
DAV:  11    -0.275820852734E+03   -0.23027E-06   -0.26317E-06  7080   0.307E-02
   1 F= -.27582085E+03 E0= -.27582085E+03  d E =-.133729E-09  mag=    -0.0000
  in kB     -20.76777    -1.43548    -1.77053     0.00000     0.00000    -0.01506
  largest force 5.8 meV/Å
```

The last point's cell, positions and forces are:

```
  volume of cell :      406.81
      direct lattice vectors                 reciprocal lattice vectors
     0.000000000 -4.041567308  0.000000000    -0.000000000 -0.247428763  0.000000000
   -11.090272247  0.000000000 -0.086558631    -0.089794641 -0.000000000 -0.047978912
     4.829371716 -0.000000000 -9.038381139     0.000859944  0.000000000 -0.110179798

 POSITION                                       TOTAL-FORCE (eV/Angst)
 -----------------------------------------------------------------------------------
      2.36673     -1.01039     -5.25165         0.005646      0.000000     -0.001468
     -8.62763     -3.03118     -3.87329        -0.005646     -0.000000      0.001468
      2.47066     -3.03118     -5.93647        -0.004001      0.000000     -0.001130
     -8.73156     -1.01039     -3.18847         0.004001      0.000000      0.001130
     -0.34825     -1.01039     -8.02145         0.000082      0.000000      0.000541
     -5.91265     -3.03118     -1.10349        -0.000082     -0.000000     -0.000541
     -8.53752     -3.03118     -0.74059         0.000787     -0.000000     -0.000726
     -0.53427     -1.01039     -3.30609         0.000902     -0.000000      0.000201
     -0.54245     -3.03118     -6.21113        -0.001447     -0.000000     -0.000806
     -4.60568     -1.01039     -7.59027        -0.000260     -0.000000      0.001509
     -5.72663     -3.03118     -5.81885        -0.000902     -0.000000     -0.000201
      2.27662     -1.01039     -8.38435        -0.000787     -0.000000      0.000726
     -5.71845     -1.01039     -2.91381         0.001447     -0.000000      0.000806
     -1.65522     -3.03118     -1.53467         0.000260     -0.000000     -0.001509
 -----------------------------------------------------------------------------------
    total drift:                               -0.000000      0.000000      0.000000
```

The levels, in eV, are:

```
on the mesh  k = 0.0000 -0.3333 0.3333  spin 1  highest filled 4.3870  lowest empty 4.7391
on the mesh  k = 0.0000 0.0000 0.3333  spin 1  highest filled 4.3779  lowest empty 4.6277
```

The gap is 4.6277 − 4.3870 = 0.2407 eV.

Step 5:

```
point 1
DAV:  25    -0.275673287752E+03   -0.23608E-06   -0.17398E-07  4665   0.956E-03
   1 F= -.27567329E+03 E0= -.27567329E+03  d E =-.955316E-09  mag=    -0.0000
  in kB     -20.42978    -1.30590    -1.89492     0.00000     0.00000     1.03072
  largest force 46.4 meV/Å
point 2
DAV:  16    -0.275674130309E+03    0.42623E-06   -0.17927E-07  4725   0.844E-03
   1 F= -.27567413E+03 E0= -.27567413E+03  d E =-.343388E-09  mag=    -0.0000
  in kB     -20.66860    -2.68176    -2.25772     0.00000     0.00000     0.01529
  largest force 66.5 meV/Å
point 3
DAV:  15    -0.275677984819E+03   -0.24709E-07   -0.16462E-07  4770   0.658E-03
   1 F= -.27567798E+03 E0= -.27567798E+03  d E =-.194871E-09  mag=     0.0000
  in kB     -20.40027    -1.16204    -1.62693     0.00000     0.00000    -0.13654
  largest force 16.5 meV/Å
point 4
DAV:   9    -0.275678175832E+03   -0.30849E-06   -0.43986E-07  4800   0.110E-02
   1 F= -.27567818E+03 E0= -.27567818E+03  d E =-.322472E-09  mag=    -0.0000
  in kB     -20.22481    -1.42063    -1.70929     0.00000     0.00000     0.06256
  largest force 6.5 meV/Å
```

The last point's cell, positions and forces are:

```
  volume of cell :      414.06
      direct lattice vectors                 reciprocal lattice vectors
    -0.000000000 -4.038199202  0.000000000     0.000000000 -0.247635134  0.000000000
   -11.423072855 -0.000000000 -0.105137210    -0.087096972  0.000000000 -0.048364789
     4.959103664  0.000000000 -8.930524159     0.001025375 -0.000000000 -0.111406122

 POSITION                                       TOTAL-FORCE (eV/Angst)
 -----------------------------------------------------------------------------------
      2.43268     -1.00955     -5.19315        -0.000821      0.000000      0.002297
     -8.89665     -3.02865     -3.84251         0.000821     -0.000000     -0.002297
      2.49916     -3.02865     -5.88927         0.002473     -0.000000     -0.001460
     -8.96313     -1.00955     -3.14639        -0.002473      0.000000      0.001460
     -0.35493     -1.00955     -7.93205        -0.001561     -0.000000     -0.001977
     -6.10904     -3.02865     -1.10361         0.001561     -0.000000      0.001977
     -8.73141     -3.02865     -0.71206        -0.001531      0.000000     -0.005740
     -0.44390     -1.00955     -3.22726        -0.000230      0.000000      0.000583
     -0.51684     -3.02865     -6.11659         0.001603     -0.000000      0.000758
     -4.78873     -1.00955     -7.50181         0.003873      0.000000      0.005222
     -6.02007     -3.02865     -5.80840         0.000230     -0.000000     -0.000583
      2.26744     -1.00955     -8.32360         0.001531      0.000000      0.005740
     -5.94713     -1.00955     -2.91907        -0.001603     -0.000000     -0.000758
     -1.67524     -3.02865     -1.53386        -0.003873     -0.000000     -0.005222
 -----------------------------------------------------------------------------------
    total drift:                               -0.000000     -0.000000      0.000000
```

The levels, in eV, are:

```
on the mesh  k = 0.0000 -0.3333 0.3333  spin 1  highest filled 4.2555  lowest empty 4.5944
on the mesh  k = 0.0000 0.0000 0.3333  spin 1  highest filled 4.2224  lowest empty 4.4892
```

The gap is 4.4892 − 4.2555 = 0.2337 eV.

The table follows the longest of each kind of bond that the unstrained crystal has, which are the contacts within 1.2 times an atom's nearest distance and under 1 Å longer than the sum of the covalent radii, or else under 1.1 times that sum, counting only a cation's distances to anions. Together, the steps are:

| strain (%) | stress (GPa) | energy (meV/atom) | volume (Å³/atom) | space group | gap on the mesh (eV) | cell's moment (μB) | largest atom's moment (μB) | longest As–Te (Å) | longest Mn–F (Å) | longest Mn–Te (Å) |
| --- | --- | --- | --- | --- | --- | --- | --- | --- | --- | --- |
| 0.00 | 0.013 | 0.00 | 26.792 | P21/m | 0.228 | 0.00 | 4.20 | 2.710 | 2.143 | 2.957 |
| 3.00 | 1.114 | 3.19 | 27.407 | P21/m | 0.194 | 0.00 | 4.21 | 2.713 | 2.146 | 2.993 |
| 6.09 | 1.662 | 10.61 | 27.993 | P21/m | 0.184 | 0.00 | 4.21 | 2.716 | 2.147 | 3.015 |
| 9.27 | 1.865 | 19.98 | 28.542 | P21/m | 0.217 | 0.00 | 4.21 | 2.719 | 2.148 | 3.025 |
| 12.55 | 1.874 | 30.14 | 29.058 | P21/m | 0.241 | 0.00 | 4.22 | 2.720 | 2.150 | 3.026 |
| 15.93 | 1.823 | 40.33 | 29.576 | P21/m | 0.234 | 0.00 | 4.22 | 2.720 | 2.152 | 3.025 |

In the relaxed steps the other five stresses stay within 0.007 GPa of the unstrained cell's. The first step's rise in stress over its strain is 36.7 GPa, where the elastic tensor, calculated separately, gives 49.2 for a very small one. The work of a step is the mean of stress times volume at its two ends, times its logarithmic strain, summed over the components. Up to step 4 that comes to 29.2 meV per atom, against a rise in energy of 30.1.

The highest stress is 1.87 GPa, at step 4, so the peak lies at a strain between 9.3 and 15.9%. If the curve bends downwards, no step rises by more than the one before it, so the peak is at most 2 × 1.865 − 1.662 = 2.07 GPa. The strength is then 1.87 to 2.07 GPa. At step 5 the bond that has stretched most in proportion, which need not be the longest, is Mn–Te, from 2.96 Å at rest to 3.02.

### The shear on (0 0 1) along [0 −1 0]

In Cartesian axes the plane's normal is (0.00, 0.00, 1.00), and the side that it faces slides along (0.00, -1.00, 0.00). Each step adds a strain of 4% to the last cell.

Step 1:

```
point 1
DAV:  21    -0.276203386012E+03   -0.53699E-06   -0.53017E-06 11460   0.425E-02
   1 F= -.27620339E+03 E0= -.27620339E+03  d E =-.431157E-07  mag=    -0.0000
  in kB      -1.84544    -2.21309    -1.45187     0.02157     7.00622    -0.24648
  largest force 36.8 meV/Å
point 2
DAV:  12    -0.276203637381E+03   -0.68924E-06   -0.58828E-07  6500   0.178E-02
   1 F= -.27620364E+03 E0= -.27620364E+03  d E =-.216315E-08  mag=     0.0000
  in kB      -2.60494    -1.16701    -1.92032     0.04308     7.73279     0.49451
  largest force 24.7 meV/Å
point 3
DAV:  13    -0.276206298870E+03    0.31137E-06   -0.26328E-07  6160   0.112E-02
   1 F= -.27620630E+03 E0= -.27620630E+03  d E =-.935715E-08  mag=     0.0000
  in kB      -2.36439    -1.42481    -2.14440     0.01688     7.74020    -0.04634
  largest force 6.2 meV/Å
point 4
DAV:  11    -0.276206269056E+03   -0.54933E-08   -0.32104E-07  5690   0.123E-02
   1 F= -.27620627E+03 E0= -.27620627E+03  d E =-.113226E-07  mag=     0.0000
  in kB      -2.45279    -1.71042    -1.89528    -0.01561     7.68553     0.04366
  largest force 7.1 meV/Å
point 5
DAV:  11    -0.276206353500E+03   -0.23352E-06   -0.37801E-07  5640   0.144E-02
   1 F= -.27620635E+03 E0= -.27620635E+03  d E =-.106408E-07  mag=    -0.0000
  in kB      -2.28324    -1.60435    -2.01487    -0.00359     7.71054    -0.01189
  largest force 3.2 meV/Å
```

The last point's cell, positions and forces are:

```
  volume of cell :      376.74
      direct lattice vectors                 reciprocal lattice vectors
     0.026719490 -4.052420686  0.000004614    -0.001621438 -0.246776790 -0.009835827
    -9.850024351  0.064782342 -0.001583389    -0.101519457 -0.000669418 -0.046888224
     4.356780879  0.347545672 -9.437992004     0.000017031 -0.000000008 -0.105946880

 POSITION                                       TOTAL-FORCE (eV/Angst)
 -----------------------------------------------------------------------------------
      2.23293     -0.83115     -5.46819         0.002979     -0.000129      0.000308
     -7.69946     -2.80894     -3.97138        -0.002979      0.000129     -0.000308
      2.43457     -2.85385     -6.09560         0.003033      0.000085      0.000867
     -7.90109     -0.78624     -3.34397        -0.003033     -0.000085     -0.000867
     -0.25720     -0.67919     -8.37603         0.000614     -0.001281     -0.001384
     -5.20932     -2.96090     -1.06354        -0.000614      0.001281      0.001384
     -7.85381     -3.04851     -0.79852        -0.001107     -0.000336     -0.000059
     -0.89189     -0.92024     -3.53514         0.000828     -0.000013     -0.001484
     -0.48286     -2.69971     -6.59406         0.001456      0.000028      0.000838
     -3.96502     -0.65314     -7.92712        -0.000227     -0.000511      0.000267
     -4.57464     -2.71986     -5.90443        -0.000828      0.000013      0.001484
      2.38728     -0.59158     -8.64105         0.001107      0.000336      0.000059
     -4.98366     -0.94038     -2.84551        -0.001456     -0.000028     -0.000838
     -1.50150     -2.98695     -1.51245         0.000227      0.000511     -0.000267
 -----------------------------------------------------------------------------------
    total drift:                               -0.000000     -0.000000      0.000000
```

The levels, in eV, are:

```
on the mesh  k = 0.0000 0.0000 0.3333  spin 1  highest filled 4.9667  lowest empty 5.1717
```

The gap is 5.1717 − 4.9667 = 0.2050 eV.

Step 2:

```
point 1
DAV:  21    -0.276096722517E+03   -0.45489E-07   -0.43629E-06 10800   0.354E-02
   1 F= -.27609672E+03 E0= -.27609672E+03  d E =-.155090E-05  mag=    -0.0000
  in kB      -1.42611    -2.64273    -0.80634     0.17854    13.58765    -0.40669
  largest force 42.3 meV/Å
point 2
DAV:  14    -0.276100328733E+03   -0.45815E-06   -0.40002E-07  6560   0.199E-02
   1 F= -.27610033E+03 E0= -.27610033E+03  d E =-.177769E-06  mag=    -0.0000
  in kB      -2.06103    -1.89290    -2.57600     0.19243    14.19383     0.40479
  largest force 47.9 meV/Å
point 3
DAV:  12    -0.276103230172E+03    0.61280E-06   -0.41828E-07  6390   0.160E-02
   1 F= -.27610323E+03 E0= -.27610323E+03  d E =-.334171E-06  mag=    -0.0000
  in kB      -2.35830    -1.44851    -2.16172     0.02606    13.84142    -0.07867
  largest force 11.1 meV/Å
point 4
DAV:  12    -0.276103352360E+03    0.29045E-06   -0.41002E-07  6020   0.126E-02
   1 F= -.27610335E+03 E0= -.27610335E+03  d E =-.288026E-06  mag=    -0.0000
  in kB      -2.30264    -1.65641    -1.76013    -0.03029    13.88213     0.07146
  largest force 13.3 meV/Å
point 5
DAV:  11    -0.276103414556E+03   -0.27618E-06   -0.60520E-07  5780   0.147E-02
   1 F= -.27610341E+03 E0= -.27610341E+03  d E =-.340831E-06  mag=     0.0000
  in kB      -2.26764    -1.59215    -1.90864    -0.00745    13.92621     0.02807
  largest force 10.0 meV/Å
```

The last point's cell, positions and forces are:

```
  volume of cell :      380.83
      direct lattice vectors                 reciprocal lattice vectors
     0.047758176 -4.055926889 -0.000016364    -0.002910943 -0.246586965 -0.019501541
    -9.844378778  0.115770464  0.005585903    -0.101621264 -0.001196394 -0.046493360
     4.357242046  0.703183410 -9.541786815    -0.000059486 -0.000000277 -0.104829358

 POSITION                                       TOTAL-FORCE (eV/Angst)
 -----------------------------------------------------------------------------------
      2.26680     -0.64228     -5.52539         0.002247      0.000097      0.000481
     -7.70618     -2.59470     -4.01083        -0.002247     -0.000097     -0.000481
      2.46083     -2.66463     -6.14068         0.009774      0.000038      0.001850
     -7.90021     -0.57234     -3.39553        -0.009774     -0.000038     -0.001850
     -0.24474     -0.33164     -8.47065         0.000149     -0.000530     -0.000611
     -5.19464     -2.90533     -1.06557        -0.000149      0.000530      0.000611
     -7.83253     -3.05865     -0.79249         0.000690      0.000309     -0.000879
     -0.89904     -0.84237     -3.53646        -0.000689     -0.000424     -0.000604
     -0.45511     -2.35620     -6.69514         0.001662      0.000957      0.000538
     -3.95386     -0.29998     -8.02652         0.000543      0.000205     -0.000166
     -4.54034     -2.39460     -5.99976         0.000689      0.000424      0.000604
      2.39315     -0.17832     -8.74373        -0.000690     -0.000309      0.000879
     -4.98427     -0.88077     -2.84107        -0.001662     -0.000957     -0.000538
     -1.48552     -2.93699     -1.50969        -0.000543     -0.000205      0.000166
 -----------------------------------------------------------------------------------
    total drift:                                0.000000      0.000000      0.000000
```

The levels, in eV, are:

```
on the mesh  k = 0.0000 0.0000 0.3333  spin 1  highest filled 4.8665  lowest empty 5.0384
```

The gap is 5.0384 − 4.8665 = 0.1719 eV.

Step 3:

```
point 1
DAV:  21    -0.275939975294E+03   -0.50881E-07   -0.38960E-06 10330   0.330E-02
   1 F= -.27593998E+03 E0= -.27593998E+03  d E =-.219969E-06  mag=     0.0000
  in kB      -0.73219    -2.57085    -0.96196     0.16298    18.33884     0.43871
  largest force 33.0 meV/Å
point 2
DAV:  16    -0.275944704992E+03   -0.66587E-06   -0.30173E-07  6270   0.134E-02
   1 F= -.27594470E+03 E0= -.27594470E+03  d E =-.154123E-05  mag=     0.0000
  in kB      -2.40495    -2.79542    -3.12796     0.13761    18.90752     0.58724
  largest force 65.5 meV/Å
point 3
DAV:  15    -0.275948264703E+03    0.37539E-06   -0.19291E-07  5610   0.989E-03
   1 F= -.27594826E+03 E0= -.27594826E+03  d E =-.474579E-06  mag=    -0.0000
  in kB      -2.35707    -1.34639    -2.02344     0.25214    17.99488    -0.04923
  largest force 12.8 meV/Å
point 4
DAV:  11    -0.275948368417E+03   -0.49470E-06   -0.34282E-07  6440   0.129E-02
   1 F= -.27594837E+03 E0= -.27594837E+03  d E =-.949721E-06  mag=     0.0000
  in kB      -2.22830    -1.53568    -1.74118    -0.05731    18.34065    -0.02332
  largest force 20.6 meV/Å
point 5
DAV:   9    -0.275948561813E+03    0.40021E-06   -0.16712E-06  8370   0.277E-02
   1 F= -.27594856E+03 E0= -.27594856E+03  d E =-.906576E-06  mag=    -0.0000
  in kB      -2.23675    -1.58403    -1.92641     0.02300    18.32012     0.08528
  largest force 7.6 meV/Å
```

The last point's cell, positions and forces are:

```
  volume of cell :      386.01
      direct lattice vectors                 reciprocal lattice vectors
     0.063119603 -4.053055843  0.000105460    -0.003864698 -0.246788357 -0.028948926
    -9.841999161  0.152508323  0.013785459    -0.101694284 -0.001584915 -0.045943132
     4.358986056  1.067858378 -9.685374227    -0.000144786 -0.000004943 -0.103314170

 POSITION                                       TOTAL-FORCE (eV/Angst)
 -----------------------------------------------------------------------------------
      2.30449     -0.44275     -5.59852        -0.000003      0.000889      0.001830
     -7.72438     -2.38994     -4.07296         0.000003     -0.000889     -0.001830
      2.48060     -2.46042     -6.21215         0.006256     -0.000837      0.004163
     -7.90049     -0.37227     -3.45933        -0.006256      0.000837     -0.004163
     -0.23303      0.03303     -8.60323         0.000922     -0.001105     -0.002375
     -5.18687     -2.86572     -1.06825        -0.000922      0.001105      0.002375
     -7.81924     -3.05157     -0.79741         0.002069      0.000242     -0.002241
     -0.90412     -0.78916     -3.52957         0.000685     -0.000722     -0.000711
     -0.43522     -1.99816     -6.83277         0.001872      0.002082      0.000600
     -3.95133      0.06221     -8.17204         0.001535      0.000419      0.000704
     -4.51577     -2.04353     -6.14191        -0.000685      0.000722      0.000711
      2.39935      0.21888     -8.87408        -0.002069     -0.000242      0.002241
     -4.98467     -0.83453     -2.83871        -0.001872     -0.002082     -0.000600
     -1.46857     -2.89490     -1.49944        -0.001535     -0.000419     -0.000704
 -----------------------------------------------------------------------------------
    total drift:                               -0.000000     -0.000000      0.000000
```

The levels, in eV, are:

```
on the mesh  k = 0.0000 0.0000 0.3333  spin 1  highest filled 4.7274  lowest empty 4.8888
```

The gap is 4.8888 − 4.7274 = 0.1614 eV.

Step 4:

```
point 1
DAV:  24    -0.275736527383E+03    0.39155E-06   -0.18329E-07  6705   0.996E-03
   1 F= -.27573653E+03 E0= -.27573653E+03  d E =-.740318E-06  mag=     0.0000
  in kB      -1.31377    -2.58923    -1.23143     0.03416    19.03089     1.21609
  largest force 62.9 meV/Å
point 2
DAV:  16    -0.275745712111E+03    0.44668E-06   -0.18481E-07  6720   0.786E-03
   1 F= -.27574571E+03 E0= -.27574571E+03  d E =-.145108E-06  mag=    -0.0000
  in kB      -1.67755    -3.91202    -2.18059     0.45895    20.47516     1.03689
  largest force 155.7 meV/Å
point 3
DAV:  16    -0.275740397519E+03    0.46382E-07   -0.18231E-07  6720   0.764E-03
   1 F= -.27574040E+03 E0= -.27574040E+03  d E =-.210084E-05  mag=    -0.0000
  in kB      -4.05640     1.25834    -3.97107     0.56535    22.46236    -0.34774
  largest force 153.6 meV/Å
point 4
DAV:  14    -0.275754445465E+03    0.85207E-07   -0.26410E-07  6720   0.144E-02
   1 F= -.27575445E+03 E0= -.27575445E+03  d E =-.201400E-06  mag=     0.0000
  in kB      -2.34443    -1.53880    -1.78450     0.06215    20.97251     0.16979
  largest force 17.0 meV/Å
point 5
DAV:  12    -0.275755592509E+03   -0.61676E-06   -0.29411E-07  6720   0.133E-02
   1 F= -.27575559E+03 E0= -.27575559E+03  d E =-.574325E-06  mag=     0.0000
  in kB      -2.11203    -1.59078    -2.15270     0.22689    21.13730     0.09557
  largest force 18.4 meV/Å
point 6
DAV:   8    -0.275755823724E+03    0.64672E-07   -0.17291E-06  8355   0.188E-02
   1 F= -.27575582E+03 E0= -.27575582E+03  d E =-.694836E-06  mag=    -0.0000
  in kB      -2.39494    -1.68998    -2.11096     0.18122    21.20047     0.08205
  largest force 8.5 meV/Å
point 7
DAV:  10    -0.275755823536E+03   -0.58847E-06   -0.52489E-06 12750   0.272E-02
   1 F= -.27575582E+03 E0= -.27575582E+03  d E =-.118442E-05  mag=     0.0000
  in kB      -2.23695    -1.38693    -1.73419     0.11931    21.39355     0.03501
  largest force 14.0 meV/Å
point 8
DAV:  11    -0.275755897748E+03    0.47080E-06   -0.18791E-07  6720   0.787E-03
   1 F= -.27575590E+03 E0= -.27575590E+03  d E =-.747997E-06  mag=     0.0000
  in kB      -2.18247    -1.42653    -1.80249     0.16641    21.24436     0.07203
  largest force 5.3 meV/Å
```

The last point's cell, positions and forces are:

```
  volume of cell :      390.55
      direct lattice vectors                 reciprocal lattice vectors
     0.085383894 -4.043766151  0.000518091    -0.005272765 -0.247410468 -0.038346988
    -9.854892744  0.205194482  0.031169880    -0.101661411 -0.002152414 -0.045577173
     4.371706980  1.428665962 -9.818708651    -0.000323006 -0.000019888 -0.101993097

 POSITION                                       TOTAL-FORCE (eV/Angst)
 -----------------------------------------------------------------------------------
      2.37421     -0.24140     -5.65723         0.000924     -0.000181     -0.001900
     -7.77201     -2.16851     -4.12979        -0.000924      0.000181      0.001900
      2.53241     -2.24803     -6.27843        -0.004622      0.000173     -0.002525
     -7.93021     -0.16187     -3.50859         0.004622     -0.000173      0.002525
     -0.21151      0.41015     -8.72330        -0.000143     -0.000054      0.000435
     -5.18629     -2.82006     -1.06372         0.000143      0.000054     -0.000435
     -7.81281     -3.01911     -0.79459         0.000400      0.000595      0.000341
     -0.91922     -0.73854     -3.52779         0.000394     -0.000487     -0.000084
     -0.40063     -1.62310     -6.95390        -0.000957     -0.000480     -0.000135
     -3.94606      0.43380     -8.29399        -0.000670     -0.000061     -0.000571
     -4.47858     -1.67136     -6.25923        -0.000394      0.000487      0.000084
      2.41501      0.60920     -8.99243        -0.000400     -0.000595     -0.000341
     -4.99718     -0.78680     -2.83312         0.000957      0.000480      0.000135
     -1.45175     -2.84370     -1.49303         0.000670      0.000061      0.000571
 -----------------------------------------------------------------------------------
    total drift:                               -0.000000     -0.000000      0.000000
```

The levels, in eV, are:

```
on the mesh  k = 0.0000 0.0000 0.3333  spin 1  highest filled 4.6163  lowest empty 4.7801
```

The gap is 4.7801 − 4.6163 = 0.1638 eV.

Step 5:

```
point 1
DAV:  23    -0.275445501778E+03    0.29044E-06   -0.40536E-07  6705   0.790E-03
   1 F= -.27544550E+03 E0= -.27544550E+03  d E =-.560479E-06  mag=     0.0000
  in kB      -0.71656     1.30148     5.42980    -3.85379    42.27344    -0.90463
  largest force 421.1 meV/Å
point 2
DAV:  16    -0.275535255206E+03    0.11170E-06   -0.23968E-07  6660   0.772E-03
   1 F= -.27553526E+03 E0= -.27553525E+03  d E =-.513200E-06  mag=     0.0000
  in kB      -1.68788    -1.83576     0.14143     0.97814    20.68366    -0.65158
  largest force 76.2 meV/Å
point 3
DAV:  13    -0.275537196598E+03    0.50998E-06   -0.58992E-07  6660   0.118E-02
   1 F= -.27553720E+03 E0= -.27553720E+03  d E =-.104211E-05  mag=     0.0000
  in kB      -1.79799    -0.73266    -3.42876    -0.43017    21.09220     0.74788
  largest force 77.5 meV/Å
point 4
DAV:  10    -0.275540998786E+03   -0.15678E-06   -0.47653E-06 11685   0.166E-02
   1 F= -.27554100E+03 E0= -.27554100E+03  d E =-.103181E-05  mag=    -0.0000
  in kB      -2.29314    -2.08955    -2.59434    -0.45943    22.55376     0.20231
  largest force 70.9 meV/Å
point 5
DAV:  12    -0.275542293694E+03    0.18093E-06   -0.60421E-07  6705   0.151E-02
   1 F= -.27554229E+03 E0= -.27554229E+03  d E =-.949782E-06  mag=    -0.0000
  in kB      -2.28177    -1.64732    -1.43752     0.20346    21.76954    -0.37435
  largest force 26.0 meV/Å
point 6
DAV:  11    -0.275542974370E+03    0.28144E-06   -0.37003E-07  6705   0.156E-02
   1 F= -.27554297E+03 E0= -.27554297E+03  d E =-.105336E-05  mag=     0.0000
  in kB      -2.28187    -1.65648    -1.96458    -0.03482    21.60602    -0.05929
  largest force 6.6 meV/Å
```

The last point's cell, positions and forces are:

```
  volume of cell :      394.11
      direct lattice vectors                 reciprocal lattice vectors
     0.125182183 -4.029810395  0.000262322    -0.007808673 -0.248396317 -0.047851276
    -9.898374856  0.299317576  0.061519624    -0.101405294 -0.003153025 -0.045576566
     4.402274507  1.772106567 -9.917408849    -0.000629243 -0.000026129 -0.101116776

 POSITION                                       TOTAL-FORCE (eV/Angst)
 -----------------------------------------------------------------------------------
      2.51663     -0.05118     -5.67661        -0.001634      0.002596      0.003943
     -7.88755     -1.90721     -4.17901         0.001634     -0.002596     -0.003943
      2.64510     -2.04593     -6.31634         0.001820     -0.000670     -0.000708
     -8.01601      0.08754     -3.53929        -0.001820      0.000670      0.000708
     -0.18331      0.80107     -8.79937         0.004701     -0.002025     -0.004110
     -5.18761     -2.75945     -1.05626        -0.004701      0.002025      0.004110
     -7.80674     -2.96476     -0.77965         0.001052     -0.001744     -0.002617
     -0.95722     -0.66350     -3.53016        -0.000597      0.004261     -0.004492
     -0.34744     -1.22814     -7.02948        -0.001203      0.000914      0.000024
     -3.93568      0.80061     -8.36485        -0.000341      0.003111     -0.002974
     -4.41370     -1.29489     -6.32546         0.000597     -0.004261      0.004492
      2.43583      1.00637     -9.07597        -0.001052      0.001744      0.002617
     -5.02348     -0.73024     -2.82615         0.001203     -0.000914     -0.000024
     -1.43524     -2.75900     -1.49078         0.000341     -0.003111      0.002974
 -----------------------------------------------------------------------------------
    total drift:                               -0.000000     -0.000000      0.000000
```

The levels, in eV, are:

```
on the mesh  k = 0.0000 0.3333 0.3333  spin 1  highest filled 4.5510  lowest empty 4.7497
on the mesh  k = 0.0000 0.0000 0.3333  spin 1  highest filled 4.5447  lowest empty 4.7122
```

The gap is 4.7122 − 4.5510 = 0.1612 eV.

Step 6:

```
point 1
DAV:  23    -0.275228465576E+03   -0.14284E-06   -0.38182E-07  6705   0.830E-03
   1 F= -.27522847E+03 E0= -.27522846E+03  d E =-.280253E-05  mag=    -0.0000
  in kB      -0.55018     0.77168     4.69844    -4.43042    42.13529    -1.13929
  largest force 440.7 meV/Å
point 2
DAV:  13    -0.275344681486E+03   -0.14101E-07   -0.14831E-06  9120   0.160E-02
   1 F= -.27534468E+03 E0= -.27534468E+03  d E =-.992519E-05  mag=    -0.0000
  in kB      -0.53766    -1.26907     0.02315    -0.00598    18.66426    -0.26146
  largest force 122.7 meV/Å
point 3
DAV:  12    -0.275365008637E+03   -0.63182E-06   -0.13926E-06  7830   0.295E-02
   1 F= -.27536501E+03 E0= -.27536501E+03  d E =-.532117E-05  mag=    -0.0000
  in kB      -1.61699    -2.77631    -4.80480    -0.45776    13.45047     0.70106
  largest force 160.6 meV/Å
point 4
DAV:  15    -0.275384137569E+03    0.82082E-07   -0.53453E-07  6720   0.113E-02
   1 F= -.27538414E+03 E0= -.27538414E+03  d E =-.174546E-06  mag=    -0.0000
  in kB      -0.21085    -2.38387    -6.14961    -0.08287     8.58677     0.78004
  largest force 164.3 meV/Å
point 5
DAV:  14    -0.275407972016E+03   -0.28855E-06   -0.55561E-07  6720   0.153E-02
   1 F= -.27540797E+03 E0= -.27540797E+03  d E =-.572099E-07  mag=     0.0000
  in kB      -0.60408    -2.52292    -2.96979     0.85901     3.95798     0.00071
  largest force 176.5 meV/Å
point 6
DAV:  15    -0.275416974818E+03   -0.53187E-06   -0.44028E-07  6720   0.102E-02
   1 F= -.27541697E+03 E0= -.27541695E+03  d E =-.557010E-04  mag=     0.0000
  in kB      -1.42490    -1.72159    -0.93316     1.00355     2.71660    -1.71205
  largest force 143.8 meV/Å
point 7
DAV:  15    -0.275436578093E+03   -0.51502E-06   -0.57303E-07  6630   0.137E-02
   1 F= -.27543658E+03 E0= -.27543646E+03  d E =-.235994E-03  mag=    -0.0000
  in kB      -4.25824    -2.85067    -1.97241    -0.85058     2.52213    -1.22094
  largest force 114.1 meV/Å
point 8
DAV:  16    -0.275422378357E+03   -0.29954E-06   -0.36849E-07  6720   0.153E-02
   1 F= -.27542238E+03 E0= -.27542215E+03  d E =-.466184E-03  mag=     0.0000
  in kB      -6.24854    -6.27707    -6.01300    -0.13328    -0.17646     1.80326
  largest force 497.4 meV/Å
point 9
DAV:  14    -0.275449030726E+03   -0.17166E-06   -0.44101E-07  6720   0.161E-02
   1 F= -.27544903E+03 E0= -.27544897E+03  d E =-.121387E-03  mag=     0.0000
  in kB      -1.50082    -0.99547    -3.84300    -0.36996     1.20264     0.12662
  largest force 81.1 meV/Å
point 10
DAV:  12    -0.275461520142E+03    0.36583E-06   -0.88753E-07  6990   0.213E-02
   1 F= -.27546152E+03 E0= -.27546117E+03  d E =-.695623E-03  mag=    -0.0000
  in kB      -2.24720    -2.16195    -3.64893    -0.54693     1.06139    -0.10788
  largest force 121.3 meV/Å
point 11
DAV:  13    -0.275479374154E+03    0.82966E-07   -0.54322E-07  6660   0.152E-02
   1 F= -.27547937E+03 E0= -.27547896E+03  d E =-.822842E-03  mag=     0.0000
  in kB      -3.36198    -2.50068    -2.73554    -0.65243     0.82853    -0.10703
  largest force 187.7 meV/Å
point 12
DAV:  14    -0.275497562040E+03    0.62349E-07   -0.37550E-07  6720   0.167E-02
   1 F= -.27549756E+03 E0= -.27549707E+03  d E =-.990680E-03  mag=    -0.0000
  in kB      -4.02595    -2.62810    -0.83875    -0.61149     0.86762    -0.08121
  largest force 200.0 meV/Å
point 13
DAV:  15    -0.275490781351E+03   -0.27961E-06   -0.16068E-07  6690   0.112E-02
   1 F= -.27549078E+03 E0= -.27549016E+03  d E =-.124861E-02  mag=     0.0000
  in kB      -1.50954    -1.22223     1.04677     0.10975     1.09727    -2.01039
  largest force 258.6 meV/Å
point 14
DAV:  14    -0.275510323161E+03   -0.54602E-06   -0.57516E-07  6720   0.191E-02
   1 F= -.27551032E+03 E0= -.27550982E+03  d E =-.101521E-02  mag=     0.0000
  in kB      -3.07903    -2.00590    -1.66796    -0.46960     0.52179    -0.29735
  largest force 65.9 meV/Å
point 15
DAV:  10    -0.275518069201E+03   -0.56437E-06   -0.44944E-06 11760   0.417E-02
   1 F= -.27551807E+03 E0= -.27551753E+03  d E =-.107915E-02  mag=     0.0000
  in kB      -1.93335    -1.89220    -2.13176    -0.15075    -0.05355    -0.33541
  largest force 32.7 meV/Å
point 16
DAV:  13    -0.275524148648E+03    0.16247E-06   -0.35741E-07  6630   0.147E-02
   1 F= -.27552415E+03 E0= -.27552353E+03  d E =-.124349E-02  mag=    -0.0000
  in kB      -2.42337    -1.97273    -2.41522    -0.33281    -0.00196     0.21282
  largest force 36.8 meV/Å
point 17
DAV:  13    -0.275530227945E+03    0.46760E-06   -0.45257E-07  6720   0.175E-02
   1 F= -.27553023E+03 E0= -.27552957E+03  d E =-.131945E-02  mag=    -0.0000
  in kB      -2.31609    -1.81428    -2.76323    -0.16388    -0.07594    -0.13237
  largest force 33.8 meV/Å
point 18
DAV:  13    -0.275533664446E+03   -0.60839E-06   -0.50887E-07  7530   0.113E-02
   1 F= -.27553366E+03 E0= -.27553302E+03  d E =-.129699E-02  mag=    -0.0000
  in kB      -1.81984    -1.85580    -2.00348    -0.65976     0.62521     0.06279
  largest force 60.1 meV/Å
```

The last point's cell, positions and forces are:

```
  volume of cell :      398.23
      direct lattice vectors                 reciprocal lattice vectors
     0.464132792 -4.050153854 -0.003647252    -0.027519309 -0.250000945 -0.063149799
   -10.844981632  1.101583593  0.364996626    -0.095073967 -0.010847942 -0.052399136
     4.944002135  1.816713420 -9.346594929    -0.003702023 -0.000326070 -0.109012447

 POSITION                                       TOTAL-FORCE (eV/Angst)
 -----------------------------------------------------------------------------------
     -7.55449      1.06809     -4.67223        -0.012123     -0.004967      0.005739
      2.11764     -2.19995     -4.31302         0.012123      0.004967     -0.005739
     -6.84311     -0.90269     -4.98512         0.006237      0.005752     -0.059524
      1.40626     -0.22916     -4.00012        -0.006237     -0.005752      0.059524
      0.01744      1.44269     -8.04666        -0.023366     -0.003363     -0.017212
     -5.45428     -2.57455     -0.93859         0.023366      0.003363      0.017212
     -8.51714      1.10467     -0.84741        -0.018633      0.008206     -0.006736
     -1.30463      0.10371     -3.10211        -0.028684      0.009218      0.004616
     -0.29211     -0.67069     -6.39910        -0.017584      0.005138      0.010977
     -3.90031      0.85869     -7.92098        -0.012750     -0.007525      0.009686
     -4.13222     -1.23557     -5.88314         0.028684     -0.009218     -0.004616
      3.08030     -2.23653     -8.13784         0.018633     -0.008206      0.006736
     -5.14474     -0.46116     -2.58615         0.017584     -0.005138     -0.010977
     -1.53653     -1.99055     -1.06427         0.012750      0.007525     -0.009686
 -----------------------------------------------------------------------------------
    total drift:                                0.000000      0.000000     -0.000000
```

Its bands cross the Fermi level, so it has no gap.

The table follows the longest of each kind of bond that the unstrained crystal has, which are the contacts within 1.2 times an atom's nearest distance and under 1 Å longer than the sum of the covalent radii, or else under 1.1 times that sum, counting only a cation's distances to anions. Together, the steps are:

| strain (%) | stress (GPa) | energy (meV/atom) | volume (Å³/atom) | space group | gap on the mesh (eV) | cell's moment (μB) | largest atom's moment (μB) | longest As–Te (Å) | longest Mn–F (Å) | longest Mn–Te (Å) |
| --- | --- | --- | --- | --- | --- | --- | --- | --- | --- | --- |
| 0.00 | 0.000 | 0.00 | 26.792 | P21/m | 0.228 | 0.00 | 4.20 | 2.710 | 2.143 | 2.957 |
| 4.00 | 0.771 | 2.60 | 26.910 | P-1 | 0.205 | 0.00 | 4.20 | 2.714 | 2.145 | 2.964 |
| 8.03 | 1.393 | 9.96 | 27.202 | P-1 | 0.172 | 0.00 | 4.20 | 2.710 | 2.149 | 2.984 |
| 12.08 | 1.832 | 21.02 | 27.572 | P-1 | 0.161 | 0.00 | 4.19 | 2.702 | 2.158 | 3.017 |
| 16.17 | 2.124 | 34.78 | 27.896 | P-1 | 0.164 | 0.00 | 4.18 | 2.702 | 2.168 | 3.074 |
| 20.26 | 2.161 | 49.99 | 28.151 | P-1 | 0.161 | 0.00 | 4.18 | 2.698 | 2.176 | 3.183 |
| 24.52 | 0.063 | 50.70 | 28.445 | P-1 | none | 0.00 | 4.18 | 2.698 | 2.160 | 4.617 |

At step 6 the atoms were still moving when the relaxation stopped, with a force of 60 meV/Å, so that row is no relaxed state. In the relaxed steps the other five stresses stay within 0.017 GPa of the unstrained cell's. The first step's rise in stress over its strain is 19.3 GPa, where the elastic tensor, calculated separately, gives 20.4 for a very small one. The work of a step is the mean of stress times volume at its two ends, times its logarithmic strain, summed over the components. Up to step 5 that comes to 49.3 meV per atom, against a rise in energy of 50.0.

The stress was at its highest in the last relaxed step, and the next step did not settle, so that stress, 2.16 GPa at a strain of 20.3%, is only a lower bound on this path's strength.

### All the loads

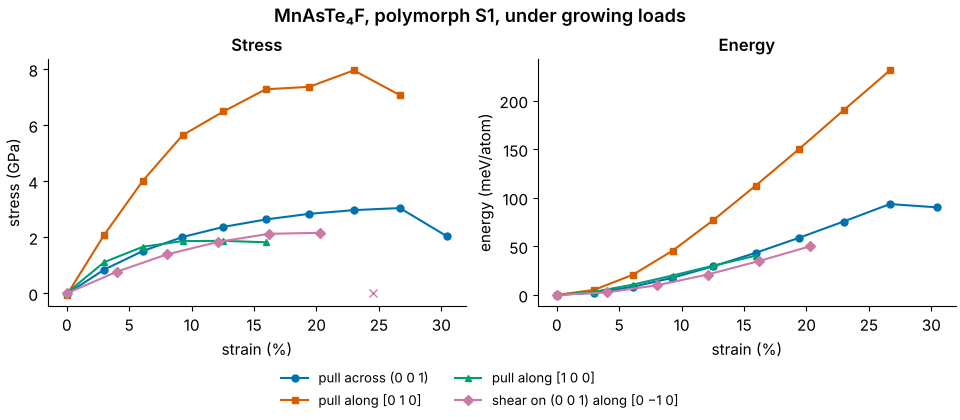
The stress (left) and the energy (right) of polymorph S1 along each load, with the other strains and the atoms relaxed at every step. A curve's peak, which lies near its highest point, is its ideal strength. A curve that ends without a peak gives only a lower bound on its strength. A cross at zero stress marks the strain of a further step, which isn't drawn since its atoms didn't settle.

In the pull across (0 0 1) the gap on the mesh is under 0.1 eV by a strain of 30.4%, while the mesh and the smearing stay an insulator's, so that strength is less certain than its range. In the pull along [0 1 0] the gap on the mesh is under 0.1 eV by a strain of 9.3%, while the mesh and the smearing stay an insulator's, so that strength is less certain than its range. In the shear on (0 0 1) along [0 −1 0], the atoms were still moving when the last step stopped, with a force of 60 meV/Å. These strengths are for a perfect crystal at 0 K, with its symmetry kept, and along these loads alone. The weakest direction may be another, and vibrations and flaws would lower them all. Their ranges come from the steps' size alone, and leave out the k-mesh and the functional's error.

## The vibrations under pressure: polymorph S1 of MnAsTe4F

The modes are from r²SCAN+rVV10 with a Hubbard U of 2.99 eV on Mn, in our DFT code. The log of the vibrations tells of the spins and the U.

Pressure shortens bonds and usually raises their frequencies, and a mode that falls instead may point to a coming distortion. The elastic constants and the atoms' shifts under strain, from strained cells, gave the cell and the atoms for a small pressure of each sign. Each of those cells then had its force constants calculated as the relaxed one had, by displacements of 0.015 Å in r²SCAN+rVV10 with a Hubbard U of 2.99 eV on Mn, in our DFT code.

The relaxed cell was strained in each of the six ways, in both senses, with the atoms held at their fractional places. The stress in GPa, positive in tension, and the forces in eV/Å are from r²SCAN+rVV10 with a Hubbard U of 2.99 eV on Mn on a mesh of 10×5×4 k-points. Shears are engineering strains, and tensors are listed as xx, yy, zz, yz, xz and xy. Our DFT code returned:

```
strain xx +1%
stress 1.0225 0.1474 0.1298 0.0000 -0.0095 0.0000
F1 -0.00009 0.00000 0.00312
F2 0.00009 0.00000 -0.00312
Mn1 0.03713 0.00000 -0.01051
Mn2 -0.03713 0.00000 0.01051
As1 0.14864 0.00000 0.02252
As2 -0.14864 0.00000 -0.02252
Te1 0.13582 0.00000 -0.01883
Te2 0.07644 0.00000 0.01427
Te3 0.03808 0.00000 -0.00255
Te4 -0.03181 0.00000 0.00787
Te5 -0.07644 0.00000 -0.01427
Te6 -0.13582 0.00000 0.01883
Te7 -0.03808 0.00000 0.00255
Te8 0.03181 0.00000 -0.00787

strain xx -1%
stress -1.1581 -0.1503 -0.1523 0.0000 0.0158 0.0000
F1 -0.00057 0.00000 0.00051
F2 0.00057 0.00000 -0.00051
Mn1 -0.03371 0.00000 0.00996
Mn2 0.03371 0.00000 -0.00996
As1 -0.15790 0.00000 -0.01020
As2 0.15790 0.00000 0.01020
Te1 -0.15112 0.00000 0.01960
Te2 -0.07932 0.00000 -0.01398
Te3 -0.04786 0.00000 -0.00317
Te4 0.02871 0.00000 -0.00547
Te5 0.07932 0.00000 0.01398
Te6 0.15112 0.00000 -0.01960
Te7 0.04786 0.00000 0.00317
Te8 -0.02871 0.00000 0.00547

strain yy +1%
stress 0.1410 1.1996 0.6028 0.0000 -0.1024 0.0000
F1 0.00986 0.00000 0.00803
F2 -0.00986 0.00000 -0.00803
Mn1 -0.02765 0.00000 0.09165
Mn2 0.02765 0.00000 -0.09165
As1 -0.00695 0.00000 0.06147
As2 0.00695 0.00000 -0.06147
Te1 0.00082 0.00000 0.03279
Te2 -0.00128 0.00000 0.06560
Te3 0.03353 0.00000 -0.06495
Te4 -0.00541 0.00000 0.02726
Te5 0.00128 0.00000 -0.06560
Te6 -0.00082 0.00000 -0.03279
Te7 -0.03353 0.00000 0.06495
Te8 0.00541 0.00000 -0.02726

strain yy -1%
stress -0.1568 -1.2936 -0.6688 0.0000 0.1170 0.0000
F1 -0.01246 0.00000 -0.00052
F2 0.01246 0.00000 0.00052
Mn1 0.03636 0.00000 -0.09835
Mn2 -0.03636 0.00000 0.09835
As1 0.01472 0.00000 -0.05446
As2 -0.01472 0.00000 0.05446
Te1 -0.00124 0.00000 -0.03717
Te2 0.00777 0.00000 -0.06902
Te3 -0.03903 0.00000 0.06585
Te4 -0.00006 0.00000 -0.02774
Te5 -0.00777 0.00000 0.06902
Te6 0.00124 0.00000 0.03717
Te7 0.03903 0.00000 -0.06585
Te8 0.00006 0.00000 0.02774

strain zz +1%
stress 0.1330 0.6112 1.0072 0.0000 -0.1534 0.0000
F1 -0.00266 0.00000 0.02663
F2 0.00266 0.00000 -0.02663
Mn1 -0.01710 0.00000 0.09262
Mn2 0.01710 0.00000 -0.09262
As1 0.00985 0.00000 0.07871
As2 -0.00985 0.00000 -0.07871
Te1 0.00023 0.00000 0.04176
Te2 -0.02330 0.00000 0.12234
Te3 0.02785 0.00000 -0.12117
Te4 -0.02156 0.00000 0.03342
Te5 0.02330 0.00000 -0.12234
Te6 -0.00023 0.00000 -0.04176
Te7 -0.02785 0.00000 0.12117
Te8 0.02156 0.00000 -0.03342

strain zz -1%
stress -0.1491 -0.6602 -1.0975 0.0000 0.1713 0.0000
F1 0.00312 0.00000 -0.03095
F2 -0.00312 0.00000 0.03095
Mn1 0.02550 0.00000 -0.10275
Mn2 -0.02550 0.00000 0.10275
As1 -0.00192 0.00000 -0.06632
As2 0.00192 0.00000 0.06632
Te1 0.00038 0.00000 -0.04488
Te2 0.03056 0.00000 -0.12509
Te3 -0.03315 0.00000 0.12054
Te4 0.01648 0.00000 -0.03095
Te5 -0.03056 0.00000 0.12509
Te6 -0.00038 0.00000 0.04488
Te7 0.03315 0.00000 -0.12054
Te8 -0.01648 0.00000 0.03095

strain yz +2%
stress -0.0113 -0.0636 -0.0690 1.2589 0.0156 -0.2145
F1 0.00019 0.03739 -0.00052
F2 -0.00019 -0.03739 0.00052
Mn1 0.00257 0.08423 -0.00034
Mn2 -0.00257 -0.08423 0.00034
As1 0.00491 0.06895 0.00279
As2 -0.00491 -0.06895 -0.00279
Te1 0.00231 0.14636 -0.00954
Te2 0.00473 0.16507 -0.00801
Te3 -0.00344 -0.14378 0.00328
Te4 -0.00164 0.04075 0.00016
Te5 -0.00473 -0.16507 0.00801
Te6 -0.00231 -0.14636 0.00954
Te7 0.00344 0.14378 -0.00328
Te8 0.00164 -0.04075 -0.00016

strain yz -2%
stress -0.0113 -0.0636 -0.0690 -1.2589 0.0156 0.2145
F1 0.00019 -0.03739 -0.00052
F2 -0.00019 0.03739 0.00052
Mn1 0.00257 -0.08423 -0.00034
Mn2 -0.00257 0.08423 0.00034
As1 0.00491 -0.06895 0.00279
As2 -0.00491 0.06895 -0.00279
Te1 0.00231 -0.14636 -0.00954
Te2 0.00473 -0.16507 -0.00801
Te3 -0.00344 0.14378 0.00328
Te4 -0.00164 -0.04075 0.00016
Te5 -0.00473 0.16507 0.00801
Te6 -0.00231 0.14636 0.00954
Te7 0.00344 -0.14378 -0.00328
Te8 0.00164 0.04075 -0.00016

strain xz +2%
stress -0.0374 -0.2237 -0.3365 0.0000 0.3596 0.0000
F1 0.00475 0.00000 -0.01193
F2 -0.00475 0.00000 0.01193
Mn1 0.00882 0.00000 -0.03571
Mn2 -0.00882 0.00000 0.03571
As1 0.00226 0.00000 0.02604
As2 -0.00226 0.00000 -0.02604
Te1 -0.02925 0.00000 0.00062
Te2 0.04679 0.00000 -0.05326
Te3 -0.03244 0.00000 0.04485
Te4 -0.00564 0.00000 -0.03306
Te5 -0.04679 0.00000 0.05326
Te6 0.02925 0.00000 -0.00062
Te7 0.03244 0.00000 -0.04485
Te8 0.00564 0.00000 0.03306

strain xz -2%
stress 0.0131 0.2147 0.3120 0.0000 -0.3633 0.0000
F1 -0.00393 0.00000 0.01236
F2 0.00393 0.00000 -0.01236
Mn1 -0.00220 0.00000 0.03496
Mn2 0.00220 0.00000 -0.03496
As1 0.00546 0.00000 -0.01439
As2 -0.00546 0.00000 0.01439
Te1 0.02441 0.00000 -0.00298
Te2 -0.04243 0.00000 0.05116
Te3 0.02532 0.00000 -0.04859
Te4 -0.00183 0.00000 0.03373
Te5 0.04243 0.00000 -0.05116
Te6 -0.02441 0.00000 0.00298
Te7 -0.02532 0.00000 0.04859
Te8 0.00183 0.00000 -0.03373

strain xy +2%
stress -0.0106 0.0009 -0.0154 -0.2145 -0.0025 0.3451
F1 -0.00024 0.01236 0.00248
F2 0.00024 -0.01236 -0.00248
Mn1 0.00291 -0.02655 -0.00006
Mn2 -0.00291 0.02655 0.00006
As1 0.00442 0.02406 0.00611
As2 -0.00442 -0.02406 -0.00611
Te1 -0.00206 -0.00239 -0.00144
Te2 0.00167 -0.03975 -0.00125
Te3 -0.00233 0.02343 -0.00104
Te4 -0.00450 -0.02232 -0.00045
Te5 -0.00167 0.03975 0.00125
Te6 0.00206 0.00239 0.00144
Te7 0.00233 -0.02343 0.00104
Te8 0.00450 0.02232 0.00045

strain xy -2%
stress -0.0106 0.0009 -0.0154 0.2145 -0.0025 -0.3451
F1 -0.00024 -0.01236 0.00248
F2 0.00024 0.01236 -0.00248
Mn1 0.00291 0.02655 -0.00006
Mn2 -0.00291 -0.02655 0.00006
As1 0.00442 -0.02406 0.00611
As2 -0.00442 0.02406 -0.00611
Te1 -0.00206 0.00239 -0.00144
Te2 0.00167 0.03975 -0.00125
Te3 -0.00233 -0.02343 -0.00104
Te4 -0.00450 0.02232 -0.00045
Te5 -0.00167 -0.03975 0.00125
Te6 0.00206 -0.00239 0.00144
Te7 0.00233 0.02343 0.00104
Te8 0.00450 -0.02232 0.00045
```

### The squeezed cell

Its vectors, as rows in Å, are:

```
 0.0000  -4.0489   0.0000
-9.7998   0.0000   0.0161
 4.3540   0.0000  -9.3607
```

It returned this stress in GPa, positive in tension:

```
-0.3139   0.0000   0.0004
 0.0000  -0.3207   0.0000
 0.0004   0.0000  -0.3255
```

So its pressure is +0.3189 GPa from the relaxed cell's 0.0012, at a volume -1.20% from it. The largest force left on an atom is 1.8 meV/Å. Its displaced cells returned these forces in eV/Å, with the shifts in Å:

```
at rest
F1 0.00002 0.00000 0.00115
F2 -0.00002 0.00000 -0.00115
Mn1 0.00177 0.00000 0.00037
Mn2 -0.00177 0.00000 -0.00037
As1 0.00012 0.00000 -0.00024
As2 -0.00012 0.00000 0.00024
Te1 -0.00119 0.00000 0.00084
Te2 0.00181 0.00000 0.00018
Te3 0.00175 0.00000 0.00013
Te4 -0.00088 0.00000 -0.00116
Te5 -0.00181 0.00000 -0.00018
Te6 0.00119 0.00000 -0.00084
Te7 -0.00175 0.00000 -0.00013
Te8 0.00088 0.00000 0.00116

F1 moved by -0.01386 -0.00573 0.00002
F1 0.01963 0.04893 -0.00871
F2 0.00551 -0.01805 0.00007
Mn1 -0.00413 -0.02713 0.00398
Mn2 -0.00635 -0.00075 0.00298
As1 -0.00062 -0.00020 0.00200
As2 0.00024 0.00012 0.00060
Te1 -0.00186 -0.00007 0.00262
Te2 -0.00049 0.00030 0.00394
Te3 -0.00178 -0.00233 -0.00441
Te4 -0.00074 0.00014 -0.00572
Te5 -0.00799 -0.00210 0.00294
Te6 0.00129 0.00163 0.00245
Te7 -0.00321 -0.00006 -0.00195
Te8 0.00049 -0.00043 -0.00078

F1 moved by 0.01386 0.00573 -0.00002
F1 -0.01960 -0.04957 0.01134
F2 -0.00551 0.01796 -0.00237
Mn1 0.00758 0.02785 -0.00353
Mn2 0.00290 0.00078 -0.00384
As1 0.00081 0.00020 -0.00248
As2 -0.00048 -0.00012 -0.00011
Te1 -0.00053 0.00008 -0.00099
Te2 0.00406 -0.00029 -0.00351
Te3 0.00525 0.00223 0.00458
Te4 -0.00102 -0.00015 0.00346
Te5 0.00448 0.00219 -0.00337
Te6 0.00109 -0.00164 -0.00397
Te7 -0.00030 0.00005 0.00171
Te8 0.00127 0.00042 0.00308

F1 moved by 0.00633 0.00000 -0.01360
F1 -0.01833 0.00000 0.08847
F2 -0.00127 0.00000 -0.01604
Mn1 0.00903 0.00000 -0.01903
Mn2 0.00362 0.00000 -0.03016
As1 0.00143 0.00000 -0.00062
As2 -0.00069 0.00000 0.00122
Te1 -0.00111 0.00000 -0.00158
Te2 0.00771 0.00000 -0.00749
Te3 -0.00113 0.00000 0.00033
Te4 -0.00193 0.00000 0.00418
Te5 0.00505 0.00000 -0.00330
Te6 0.00176 0.00000 -0.02063
Te7 -0.00358 0.00000 -0.00330
Te8 -0.00056 0.00000 0.00794

F1 moved by -0.00633 0.00000 0.01360
F1 0.01895 0.00000 -0.09078
F2 0.00141 0.00000 0.01379
Mn1 -0.00567 0.00000 0.02015
Mn2 -0.00771 0.00000 0.03390
As1 -0.00116 0.00000 0.00009
As2 0.00044 0.00000 -0.00075
Te1 -0.00130 0.00000 0.00326
Te2 -0.00416 0.00000 0.00789
Te3 0.00468 0.00000 0.00002
Te4 0.00017 0.00000 -0.00658
Te5 -0.00865 0.00000 0.00303
Te6 0.00064 0.00000 0.01855
Te7 0.00010 0.00000 0.00305
Te8 0.00228 0.00000 -0.00563

Mn1 moved by -0.01386 -0.00573 0.00002
F1 -0.00575 -0.02788 0.00603
F2 -0.00459 -0.00075 0.00244
Mn1 0.07095 0.03205 -0.00523
Mn2 0.00079 -0.00230 0.00732
As1 -0.00057 -0.00018 -0.00721
As2 -0.00269 0.00010 -0.00004
Te1 0.00038 -0.00008 -0.00325
Te2 0.00148 0.00114 -0.00027
Te3 -0.02285 0.00009 0.00072
Te4 -0.00327 0.00003 0.00928
Te5 -0.03750 -0.00006 -0.00771
Te6 0.00350 -0.00015 -0.00224
Te7 -0.00019 -0.00001 -0.00204
Te8 0.00030 -0.00200 0.00220

Mn1 moved by 0.01386 0.00573 -0.00002
F1 0.00595 0.02710 -0.00358
F2 0.00466 0.00078 -0.00491
Mn1 -0.06854 -0.03119 0.00613
Mn2 -0.00428 0.00227 -0.00821
As1 0.00083 0.00017 0.00670
As2 0.00247 -0.00010 0.00052
Te1 -0.00280 0.00008 0.00496
Te2 0.00213 -0.00115 0.00062
Te3 0.02480 -0.00001 -0.00070
Te4 0.00158 -0.00004 -0.01171
Te5 0.03615 -0.00008 0.00764
Te6 -0.00110 0.00014 0.00059
Te7 -0.00331 0.00002 0.00181
Te8 0.00145 0.00201 0.00015

Mn1 moved by 0.00633 0.00000 -0.01360
F1 0.00645 0.00000 -0.01911
F2 0.00512 0.00000 -0.03093
Mn1 -0.03541 0.00000 0.08051
Mn2 0.00465 0.00000 -0.03011
As1 -0.00653 0.00000 0.00303
As2 0.00031 0.00000 -0.00137
Te1 -0.00082 0.00000 0.00286
Te2 -0.00260 0.00000 0.00805
Te3 0.01188 0.00000 -0.00179
Te4 0.00372 0.00000 -0.00608
Te5 0.00878 0.00000 0.00231
Te6 0.00203 0.00000 0.00385
Te7 -0.00236 0.00000 0.00188
Te8 0.00478 0.00000 -0.01309

Mn1 moved by -0.00633 0.00000 0.01360
F1 -0.00619 0.00000 0.02103
F2 -0.00570 0.00000 0.03338
Mn1 0.03911 0.00000 -0.08412
Mn2 -0.00818 0.00000 0.02960
As1 0.00673 0.00000 -0.00342
As2 -0.00057 0.00000 0.00185
Te1 -0.00155 0.00000 -0.00124
Te2 0.00624 0.00000 -0.00770
Te3 -0.00838 0.00000 0.00196
Te4 -0.00545 0.00000 0.00382
Te5 -0.01229 0.00000 -0.00255
Te6 0.00037 0.00000 -0.00581
Te7 -0.00116 0.00000 -0.00218
Te8 -0.00299 0.00000 0.01536

As1 moved by -0.01386 -0.00573 0.00002
F1 -0.00067 -0.00019 0.00213
F2 0.00034 0.00012 -0.00156
Mn1 0.00102 -0.00016 -0.00668
Mn2 -0.00432 0.00010 -0.00113
As1 0.09280 0.02055 0.00037
As2 -0.00134 0.00709 -0.00266
Te1 -0.00478 -0.00043 -0.00230
Te2 0.00405 -0.00193 -0.00449
Te3 -0.01008 -0.01543 0.00801
Te4 -0.00800 -0.00037 -0.00306
Te5 -0.00007 0.00074 0.00262
Te6 -0.06755 -0.00382 -0.00692
Te7 -0.00193 -0.00740 0.00059
Te8 0.00053 0.00114 0.01507

As1 moved by 0.01386 0.00573 -0.00002
F1 0.00076 0.00021 0.00015
F2 -0.00038 -0.00012 -0.00074
Mn1 0.00242 0.00019 0.00750
Mn2 0.00084 -0.00010 0.00037
As1 -0.09713 -0.02025 -0.00040
As2 0.00131 -0.00698 0.00312
Te1 0.00228 0.00037 0.00391
Te2 -0.00048 0.00190 0.00488
Te3 0.01370 0.01529 -0.00763
Te4 0.00649 0.00035 0.00076
Te5 -0.00345 -0.00072 -0.00303
Te6 0.07400 0.00373 0.00485
Te7 -0.00164 0.00728 -0.00081
Te8 0.00126 -0.00112 -0.01293

As1 moved by 0.00633 0.00000 -0.01360
F1 0.00257 0.00000 0.00138
F2 0.00018 0.00000 0.00020
Mn1 -0.00479 0.00000 0.00365
Mn2 -0.00087 0.00000 -0.00180
As1 -0.04329 0.00000 0.10276
As2 -0.00228 0.00000 -0.00252
Te1 -0.00275 0.00000 0.00346
Te2 0.00134 0.00000 -0.00452
Te3 0.01101 0.00000 -0.07524
Te4 -0.00019 0.00000 -0.00011
Te5 -0.00390 0.00000 -0.00096
Te6 0.03528 0.00000 -0.01060
Te7 0.00098 0.00000 -0.01302
Te8 0.00671 0.00000 -0.00266

As1 moved by -0.00633 0.00000 0.01360
F1 -0.00247 0.00000 0.00095
F2 -0.00020 0.00000 -0.00248
Mn1 0.00819 0.00000 -0.00293
Mn2 -0.00266 0.00000 0.00100
As1 0.04225 0.00000 -0.10564
As2 0.00218 0.00000 0.00295
Te1 0.00022 0.00000 -0.00173
Te2 0.00225 0.00000 0.00485
Te3 -0.00742 0.00000 0.07810
Te4 -0.00159 0.00000 -0.00217
Te5 0.00034 0.00000 0.00059
Te6 -0.03179 0.00000 0.00900
Te7 -0.00446 0.00000 0.01255
Te8 -0.00483 0.00000 0.00496

Te1 moved by -0.01386 -0.00573 0.00002
F1 -0.00064 -0.00007 0.00093
F2 0.00006 0.00163 -0.00046
Mn1 0.00334 -0.00008 0.00148
Mn2 0.00058 -0.00014 0.00153
As1 -0.00339 -0.00038 -0.00345
As2 -0.06880 -0.00385 0.00135
Te1 0.08619 0.01434 -0.01173
Te2 -0.00136 -0.00095 -0.00108
Te3 0.00302 -0.00012 -0.00048
Te4 -0.01308 -0.00091 -0.00499
Te5 -0.00108 -0.00762 0.00608
Te6 0.00417 -0.00046 0.00185
Te7 -0.00665 -0.00093 0.00720
Te8 -0.00237 -0.00046 0.00175

Te1 moved by 0.01386 0.00573 -0.00002
F1 0.00069 0.00008 0.00136
F2 -0.00013 -0.00164 -0.00176
Mn1 0.00014 0.00008 -0.00074
Mn2 -0.00402 0.00015 -0.00229
As1 0.00368 0.00043 0.00287
As2 0.07273 0.00370 -0.00126
Te1 -0.09317 -0.01408 0.01376
Te2 0.00498 0.00092 0.00139
Te3 0.00055 0.00011 0.00072
Te4 0.01122 0.00102 0.00287
Te5 -0.00242 0.00746 -0.00647
Te6 -0.00175 0.00044 -0.00344
Te7 0.00338 0.00092 -0.00762
Te8 0.00413 0.00042 0.00062

Te1 moved by 0.00633 0.00000 -0.01360
F1 0.00207 0.00000 -0.00035
F2 0.00305 0.00000 -0.01982
Mn1 -0.00296 0.00000 0.00003
Mn2 -0.00418 0.00000 0.00280
As1 -0.00131 0.00000 0.00237
As2 0.02691 0.00000 -0.01286
Te1 -0.05497 0.00000 0.07921
Te2 -0.00012 0.00000 -0.00189
Te3 0.00150 0.00000 0.00002
Te4 0.00292 0.00000 -0.02645
Te5 0.00595 0.00000 -0.01623
Te6 0.00242 0.00000 -0.00155
Te7 0.01295 0.00000 -0.00389
Te8 0.00577 0.00000 -0.00138

Te1 moved by -0.00633 0.00000 0.01360
F1 -0.00206 0.00000 0.00266
F2 -0.00310 0.00000 0.01703
Mn1 0.00655 0.00000 0.00070
Mn2 0.00068 0.00000 -0.00383
As1 0.00154 0.00000 -0.00287
As2 -0.02606 0.00000 0.01331
Te1 0.05158 0.00000 -0.07833
Te2 0.00376 0.00000 0.00228
Te3 0.00199 0.00000 0.00028
Te4 -0.00491 0.00000 0.02561
Te5 -0.00962 0.00000 0.01624
Te6 -0.00006 0.00000 -0.00011
Te7 -0.01611 0.00000 0.00337
Te8 -0.00419 0.00000 0.00368

Te2 moved by -0.01386 -0.00573 0.00002
F1 -0.00225 0.00029 0.00615
F2 -0.00621 -0.00209 0.00291
Mn1 0.00145 0.00115 -0.00431
Mn2 -0.03742 -0.00007 -0.00661
As1 0.00237 -0.00189 0.00033
As2 0.00159 0.00073 -0.00114
Te1 -0.00436 -0.00093 -0.00260
Te2 0.06208 0.02333 -0.01525
Te3 0.00226 -0.00095 -0.00092
Te4 -0.00251 0.00036 0.00161
Te5 -0.00106 -0.00065 -0.00137
Te6 0.00186 -0.00759 0.00744
Te7 -0.00470 -0.00070 0.00146
Te8 -0.01311 -0.01100 0.01231

Te2 moved by 0.01386 0.00573 -0.00002
F1 0.00230 -0.00029 -0.00385
F2 0.00626 0.00220 -0.00527
Mn1 0.00210 -0.00114 0.00503
Mn2 0.03622 -0.00009 0.00615
As1 -0.00217 0.00193 -0.00087
As2 -0.00178 -0.00073 0.00162
Te1 0.00198 0.00095 0.00430
Te2 -0.06097 -0.02282 0.01510
Te3 0.00134 0.00092 0.00133
Te4 0.00074 -0.00038 -0.00397
Te5 -0.00260 0.00064 0.00100
Te6 0.00051 0.00749 -0.00911
Te7 0.00102 0.00071 -0.00168
Te8 0.01505 0.01062 -0.00977

Te2 moved by 0.00633 0.00000 -0.01360
F1 0.00475 0.00000 -0.00716
F2 0.00593 0.00000 -0.00473
Mn1 0.00150 0.00000 0.01016
Mn2 0.00758 0.00000 0.00153
As1 -0.00548 0.00000 -0.00746
As2 0.00191 0.00000 0.00141
Te1 -0.00098 0.00000 -0.00025
Te2 -0.04074 0.00000 0.08362
Te3 0.00427 0.00000 0.00457
Te4 -0.00047 0.00000 -0.00276
Te5 -0.00332 0.00000 -0.00100
Te6 0.00698 0.00000 -0.01794
Te7 -0.00108 0.00000 -0.00030
Te8 0.01914 0.00000 -0.05969

Te2 moved by -0.00633 0.00000 0.01360
F1 -0.00461 0.00000 0.00939
F2 -0.00594 0.00000 0.00244
Mn1 0.00204 0.00000 -0.00944
Mn2 -0.01096 0.00000 -0.00215
As1 0.00579 0.00000 0.00674
As2 -0.00209 0.00000 -0.00088
Te1 -0.00145 0.00000 0.00189
Te2 0.04489 0.00000 -0.08628
Te3 -0.00080 0.00000 -0.00399
Te4 -0.00130 0.00000 0.00043
Te5 -0.00029 0.00000 0.00062
Te6 -0.00466 0.00000 0.01636
Te7 -0.00246 0.00000 -0.00001
Te8 -0.01817 0.00000 0.06487

Te3 moved by -0.01386 -0.00573 0.00002
F1 -0.00349 -0.00222 -0.00341
F2 -0.00148 -0.00006 -0.00372
Mn1 -0.02127 0.00000 -0.00030
Mn2 -0.00020 -0.00001 -0.00023
As1 -0.01177 -0.01528 0.00381
As2 -0.00025 -0.00730 0.00302
Te1 0.00002 -0.00012 0.00116
Te2 0.00227 -0.00091 0.00294
Te3 0.05463 0.02379 -0.00630
Te4 -0.00509 0.00020 -0.00294
Te5 -0.00473 -0.00070 -0.00078
Te6 -0.00378 -0.00087 0.01164
Te7 -0.00271 0.00318 -0.00154
Te8 -0.00215 0.00029 -0.00334

Te3 moved by 0.01386 0.00573 -0.00002
F1 0.00354 0.00234 0.00579
F2 0.00143 0.00006 0.00136
Mn1 0.02640 -0.00010 0.00120
Mn2 -0.00332 0.00002 -0.00045
As1 0.01202 0.01544 -0.00417
As2 0.00004 0.00738 -0.00244
Te1 -0.00245 0.00011 0.00051
Te2 0.00134 0.00096 -0.00265
Te3 -0.05253 -0.02405 0.00631
Te4 0.00319 -0.00025 0.00052
Te5 0.00099 0.00070 0.00047
Te6 0.00622 0.00098 -0.01334
Te7 -0.00079 -0.00324 0.00126
Te8 0.00392 -0.00035 0.00563

Te3 moved by 0.00633 0.00000 -0.01360
F1 -0.00280 0.00000 0.00133
F2 -0.00114 0.00000 -0.00401
Mn1 0.01331 0.00000 -0.00076
Mn2 -0.00434 0.00000 0.00073
As1 0.01313 0.00000 -0.07627
As2 0.00064 0.00000 -0.01344
Te1 -0.00237 0.00000 0.00028
Te2 0.00054 0.00000 0.00255
Te3 -0.02878 0.00000 0.09635
Te4 -0.00159 0.00000 -0.00042
Te5 0.00100 0.00000 0.00066
Te6 0.01076 0.00000 -0.00687
Te7 -0.00268 0.00000 0.00264
Te8 0.00433 0.00000 -0.00276

Te3 moved by -0.00633 0.00000 0.01360
F1 0.00281 0.00000 0.00092
F2 0.00113 0.00000 0.00170
Mn1 -0.00982 0.00000 0.00165
Mn2 0.00085 0.00000 -0.00148
As1 -0.01282 0.00000 0.07357
As2 -0.00082 0.00000 0.01398
Te1 -0.00007 0.00000 0.00137
Te2 0.00316 0.00000 -0.00244
Te3 0.03216 0.00000 -0.09373
Te4 -0.00009 0.00000 -0.00190
Te5 -0.00468 0.00000 -0.00105
Te6 -0.00833 0.00000 0.00503
Te7 -0.00082 0.00000 -0.00295
Te8 -0.00265 0.00000 0.00533

Te4 moved by -0.01386 -0.00573 0.00002
F1 0.00018 0.00014 0.00014
F2 -0.00041 -0.00042 -0.00277
Mn1 -0.00074 0.00002 0.00392
Mn2 -0.00233 -0.00200 0.00335
As1 -0.00724 -0.00034 -0.00292
As2 -0.00050 0.00114 0.00597
Te1 -0.01333 -0.00096 -0.00083
Te2 0.00017 0.00037 -0.00014
Te3 -0.00230 0.00025 -0.00258
Te4 0.04860 0.01294 -0.02045
Te5 -0.01579 -0.01100 0.01254
Te6 -0.00212 -0.00047 0.00277
Te7 -0.00479 0.00035 0.00196
Te8 0.00062 -0.00001 -0.00097

Te4 moved by 0.01386 0.00573 -0.00002
F1 -0.00012 -0.00016 0.00217
F2 0.00037 0.00043 0.00050
Mn1 0.00413 -0.00005 -0.00318
Mn2 -0.00119 0.00201 -0.00409
As1 0.00725 0.00038 0.00239
As2 0.00026 -0.00112 -0.00545
Te1 0.01096 0.00096 0.00239
Te2 0.00342 -0.00038 0.00053
Te3 0.00599 -0.00020 0.00281
Te4 -0.05025 -0.01262 0.01799
Te5 0.01236 0.01061 -0.01260
Te6 0.00437 0.00041 -0.00438
Te7 0.00126 -0.00030 -0.00235
Te8 0.00120 0.00002 0.00327

Te4 moved by 0.00633 0.00000 -0.01360
F1 -0.00455 0.00000 0.00490
F2 -0.00174 0.00000 0.00549
Mn1 0.01318 0.00000 -0.00137
Mn2 -0.00050 0.00000 -0.01585
As1 0.00158 0.00000 0.00109
As2 0.01377 0.00000 0.00021
Te1 0.00062 0.00000 -0.02704
Te2 0.00529 0.00000 0.00002
Te3 0.00191 0.00000 0.00133
Te4 -0.04186 0.00000 0.10040
Te5 0.01494 0.00000 -0.06171
Te6 0.00317 0.00000 -0.00472
Te7 -0.00476 0.00000 -0.00734
Te8 -0.00106 0.00000 0.00459

Te4 moved by -0.00633 0.00000 0.01360
F1 0.00457 0.00000 -0.00260
F2 0.00168 0.00000 -0.00780
Mn1 -0.00962 0.00000 0.00219
Mn2 -0.00299 0.00000 0.01506
As1 -0.00128 0.00000 -0.00165
As2 -0.01402 0.00000 0.00027
Te1 -0.00267 0.00000 0.02713
Te2 -0.00167 0.00000 0.00036
Te3 0.00152 0.00000 -0.00103
Te4 0.04062 0.00000 -0.10379
Te5 -0.01937 0.00000 0.06426
Te6 -0.00089 0.00000 0.00308
Te7 0.00130 0.00000 0.00681
Te8 0.00283 0.00000 -0.00228
```

### The stretched cell

Its vectors, as rows in Å, are:

```
 0.0000  -4.0574   0.0000
-9.8955   0.0000  -0.0198
 4.3620   0.0000  -9.4595
```

It returned this stress in GPa, positive in tension:

```
0.2997  0.0000  0.0007
0.0000  0.2955  0.0000
0.0007  0.0000  0.2926
```

So its pressure is -0.2971 GPa from the relaxed cell's 0.0012, at a volume +1.20% from it. The largest force left on an atom is 2.0 meV/Å. Its displaced cells returned these forces in eV/Å, with the shifts in Å:

```
at rest
F1 0.00004 0.00000 0.00115
F2 -0.00004 0.00000 -0.00115
Mn1 0.00198 0.00000 0.00014
Mn2 -0.00198 0.00000 -0.00014
As1 0.00023 0.00000 -0.00004
As2 -0.00023 0.00000 0.00004
Te1 -0.00131 0.00000 0.00087
Te2 0.00200 0.00000 0.00003
Te3 0.00134 0.00000 0.00002
Te4 -0.00111 0.00000 -0.00115
Te5 -0.00200 0.00000 -0.00003
Te6 0.00131 0.00000 -0.00087
Te7 -0.00134 0.00000 -0.00002
Te8 0.00111 0.00000 0.00115

F1 moved by -0.01388 -0.00569 -0.00003
F1 0.01937 0.04733 -0.00756
F2 0.00558 -0.01759 -0.00035
Mn1 -0.00438 -0.02595 0.00346
Mn2 -0.00666 -0.00081 0.00250
As1 -0.00050 -0.00018 0.00211
As2 0.00027 0.00010 0.00040
Te1 -0.00203 -0.00009 0.00271
Te2 -0.00009 0.00030 0.00374
Te3 -0.00192 -0.00225 -0.00446
Te4 -0.00101 0.00017 -0.00569
Te5 -0.00791 -0.00205 0.00333
Te6 0.00128 0.00149 0.00220
Te7 -0.00272 -0.00008 -0.00166
Te8 0.00070 -0.00040 -0.00072

F1 moved by 0.01388 0.00569 0.00003
F1 -0.01928 -0.04798 0.01019
F2 -0.00565 0.01753 -0.00193
Mn1 0.00824 0.02665 -0.00345
Mn2 0.00278 0.00083 -0.00293
As1 0.00091 0.00018 -0.00219
As2 -0.00072 -0.00010 -0.00030
Te1 -0.00059 0.00010 -0.00101
Te2 0.00405 -0.00029 -0.00362
Te3 0.00459 0.00216 0.00443
Te4 -0.00120 -0.00019 0.00347
Te5 0.00401 0.00214 -0.00346
Te6 0.00133 -0.00150 -0.00379
Te7 0.00002 0.00007 0.00162
Te8 0.00151 0.00039 0.00299

F1 moved by 0.00628 0.00000 -0.01362
F1 -0.01734 0.00000 0.08572
F2 -0.00169 0.00000 -0.01551
Mn1 0.00916 0.00000 -0.01921
Mn2 0.00285 0.00000 -0.02875
As1 0.00147 0.00000 -0.00035
As2 -0.00086 0.00000 0.00095
Te1 -0.00119 0.00000 -0.00159
Te2 0.00774 0.00000 -0.00758
Te3 -0.00153 0.00000 0.00006
Te4 -0.00208 0.00000 0.00412
Te5 0.00473 0.00000 -0.00322
Te6 0.00187 0.00000 -0.01934
Te7 -0.00294 0.00000 -0.00307
Te8 -0.00019 0.00000 0.00778

F1 moved by -0.00628 0.00000 0.01362
F1 0.01792 0.00000 -0.08794
F2 0.00178 0.00000 0.01327
Mn1 -0.00538 0.00000 0.01986
Mn2 -0.00728 0.00000 0.03285
As1 -0.00100 0.00000 0.00022
As2 0.00041 0.00000 -0.00088
Te1 -0.00145 0.00000 0.00332
Te2 -0.00381 0.00000 0.00767
Te3 0.00427 0.00000 0.00008
Te4 -0.00012 0.00000 -0.00648
Te5 -0.00871 0.00000 0.00325
Te6 0.00076 0.00000 0.01724
Te7 0.00026 0.00000 0.00303
Te8 0.00236 0.00000 -0.00550

Mn1 moved by -0.01388 -0.00569 -0.00003
F1 -0.00619 -0.02668 0.00568
F2 -0.00471 -0.00081 0.00168
Mn1 0.06915 0.03066 -0.00474
Mn2 0.00076 -0.00228 0.00734
As1 -0.00021 -0.00015 -0.00667
As2 -0.00300 0.00009 -0.00037
Te1 0.00040 -0.00010 -0.00347
Te2 0.00161 0.00111 -0.00042
Te3 -0.02162 -0.00001 0.00053
Te4 -0.00333 0.00008 0.00954
Te5 -0.03713 -0.00015 -0.00731
Te6 0.00340 0.00015 -0.00216
Te7 0.00033 -0.00002 -0.00161
Te8 0.00055 -0.00190 0.00199

Mn1 moved by 0.01388 0.00569 0.00003
F1 0.00643 0.02592 -0.00325
F2 0.00472 0.00084 -0.00416
Mn1 -0.06633 -0.02982 0.00529
Mn2 -0.00467 0.00225 -0.00779
As1 0.00069 0.00013 0.00657
As2 0.00257 -0.00009 0.00046
Te1 -0.00304 0.00011 0.00524
Te2 0.00238 -0.00112 0.00046
Te3 0.02284 0.00008 -0.00074
Te4 0.00119 -0.00009 -0.01194
Te5 0.03537 0.00002 0.00749
Te6 -0.00078 -0.00015 0.00044
Te7 -0.00303 0.00002 0.00159
Te8 0.00166 0.00191 0.00033

Mn1 moved by 0.00628 0.00000 -0.01362
F1 0.00644 0.00000 -0.01903
F2 0.00459 0.00000 -0.02971
Mn1 -0.03373 0.00000 0.07815
Mn2 0.00428 0.00000 -0.02985
As1 -0.00649 0.00000 0.00292
As2 0.00033 0.00000 -0.00140
Te1 -0.00096 0.00000 0.00303
Te2 -0.00248 0.00000 0.00783
Te3 0.01049 0.00000 -0.00202
Te4 0.00338 0.00000 -0.00613
Te5 0.00882 0.00000 0.00213
Te6 0.00230 0.00000 0.00467
Te7 -0.00188 0.00000 0.00206
Te8 0.00492 0.00000 -0.01264

Mn1 moved by -0.00628 0.00000 0.01362
F1 -0.00613 0.00000 0.02095
F2 -0.00514 0.00000 0.03208
Mn1 0.03773 0.00000 -0.08217
Mn2 -0.00823 0.00000 0.02979
As1 0.00690 0.00000 -0.00291
As2 -0.00080 0.00000 0.00149
Te1 -0.00164 0.00000 -0.00135
Te2 0.00650 0.00000 -0.00779
Te3 -0.00779 0.00000 0.00198
Te4 -0.00557 0.00000 0.00390
Te5 -0.01266 0.00000 -0.00207
Te6 0.00034 0.00000 -0.00665
Te7 -0.00083 0.00000 -0.00215
Te8 -0.00268 0.00000 0.01488

As1 moved by -0.01388 -0.00569 -0.00003
F1 -0.00063 -0.00017 0.00207
F2 0.00045 0.00010 -0.00156
Mn1 0.00148 -0.00013 -0.00683
Mn2 -0.00472 0.00009 -0.00086
As1 0.09320 0.02033 0.00068
As2 -0.00188 0.00684 -0.00262
Te1 -0.00451 -0.00031 -0.00186
Te2 0.00448 -0.00162 -0.00484
Te3 -0.01157 -0.01583 0.00731
Te4 -0.00822 -0.00035 -0.00281
Te5 -0.00029 0.00059 0.00267
Te6 -0.06756 -0.00400 -0.00733
Te7 -0.00121 -0.00661 0.00095
Te8 0.00098 0.00107 0.01503

As1 moved by 0.01388 0.00569 0.00003
F1 0.00077 0.00019 0.00020
F2 -0.00055 -0.00010 -0.00073
Mn1 0.00238 0.00015 0.00722
Mn2 0.00084 -0.00009 0.00056
As1 -0.09728 -0.02007 -0.00033
As2 0.00159 -0.00672 0.00267
Te1 0.00180 0.00025 0.00353
Te2 -0.00053 0.00159 0.00494
Te3 0.01439 0.01569 -0.00715
Te4 0.00623 0.00033 0.00053
Te5 -0.00363 -0.00058 -0.00276
Te6 0.07427 0.00391 0.00521
Te7 -0.00156 0.00649 -0.00097
Te8 0.00126 -0.00106 -0.01293

As1 moved by 0.00628 0.00000 -0.01362
F1 0.00251 0.00000 0.00142
F2 0.00008 0.00000 0.00013
Mn1 -0.00440 0.00000 0.00324
Mn2 -0.00112 0.00000 -0.00148
As1 -0.04318 0.00000 0.10275
As2 -0.00196 0.00000 -0.00213
Te1 -0.00271 0.00000 0.00343
Te2 0.00121 0.00000 -0.00357
Te3 0.01084 0.00000 -0.07714
Te4 -0.00058 0.00000 -0.00010
Te5 -0.00389 0.00000 -0.00104
Te6 0.03497 0.00000 -0.01098
Te7 0.00118 0.00000 -0.01158
Te8 0.00703 0.00000 -0.00296

As1 moved by -0.00628 0.00000 0.01362
F1 -0.00236 0.00000 0.00089
F2 -0.00015 0.00000 -0.00240
Mn1 0.00820 0.00000 -0.00296
Mn2 -0.00282 0.00000 0.00114
As1 0.04241 0.00000 -0.10523
As2 0.00165 0.00000 0.00217
Te1 -0.00005 0.00000 -0.00164
Te2 0.00276 0.00000 0.00361
Te3 -0.00806 0.00000 0.07973
Te4 -0.00165 0.00000 -0.00216
Te5 -0.00006 0.00000 0.00095
Te6 -0.03129 0.00000 0.00931
Te7 -0.00387 0.00000 0.01135
Te8 -0.00471 0.00000 0.00523

Te1 moved by -0.01388 -0.00569 -0.00003
F1 -0.00067 -0.00009 0.00094
F2 -0.00008 0.00149 -0.00059
Mn1 0.00365 -0.00011 0.00129
Mn2 0.00016 0.00015 0.00181
As1 -0.00292 -0.00026 -0.00289
As2 -0.06904 -0.00403 0.00089
Te1 0.08536 0.01392 -0.01114
Te2 -0.00138 -0.00090 -0.00142
Te3 0.00261 -0.00012 -0.00069
Te4 -0.01343 -0.00087 -0.00572
Te5 -0.00130 -0.00751 0.00663
Te6 0.00431 -0.00036 0.00157
Te7 -0.00640 -0.00081 0.00741
Te8 -0.00088 -0.00053 0.00192

Te1 moved by 0.01388 0.00569 0.00003
F1 0.00077 0.00009 0.00134
F2 -0.00004 -0.00150 -0.00163
Mn1 0.00023 0.00011 -0.00099
Mn2 -0.00401 -0.00014 -0.00213
As1 0.00339 0.00031 0.00271
As2 0.07281 0.00388 -0.00121
Te1 -0.09260 -0.01366 0.01325
Te2 0.00537 0.00086 0.00144
Te3 0.00016 0.00010 0.00072
Te4 0.01111 0.00100 0.00365
Te5 -0.00258 0.00735 -0.00673
Te6 -0.00166 0.00034 -0.00323
Te7 0.00393 0.00078 -0.00762
Te8 0.00311 0.00048 0.00042

Te1 moved by 0.00628 0.00000 -0.01362
F1 0.00219 0.00000 -0.00038
F2 0.00293 0.00000 -0.01854
Mn1 -0.00305 0.00000 -0.00015
Mn2 -0.00419 0.00000 0.00391
As1 -0.00099 0.00000 0.00253
As2 0.02626 0.00000 -0.01344
Te1 -0.05418 0.00000 0.07600
Te2 -0.00005 0.00000 -0.00179
Te3 0.00124 0.00000 0.00000
Te4 0.00236 0.00000 -0.02537
Te5 0.00602 0.00000 -0.01618
Te6 0.00229 0.00000 -0.00124
Te7 0.01390 0.00000 -0.00369
Te8 0.00527 0.00000 -0.00167

Te1 moved by -0.00628 0.00000 0.01362
F1 -0.00212 0.00000 0.00267
F2 -0.00303 0.00000 0.01580
Mn1 0.00705 0.00000 0.00044
Mn2 0.00028 0.00000 -0.00445
As1 0.00145 0.00000 -0.00263
As2 -0.02564 0.00000 0.01348
Te1 0.05056 0.00000 -0.07512
Te2 0.00408 0.00000 0.00188
Te3 0.00145 0.00000 0.00008
Te4 -0.00482 0.00000 0.02453
Te5 -0.01006 0.00000 0.01647
Te6 0.00029 0.00000 -0.00049
Te7 -0.01625 0.00000 0.00341
Te8 -0.00323 0.00000 0.00395

Te2 moved by -0.01388 -0.00569 -0.00003
F1 -0.00202 0.00030 0.00606
F2 -0.00597 -0.00204 0.00292
Mn1 0.00161 0.00112 -0.00459
Mn2 -0.03707 -0.00016 -0.00579
As1 0.00270 -0.00159 0.00028
As2 0.00147 0.00058 -0.00114
Te1 -0.00468 -0.00087 -0.00278
Te2 0.06135 0.02278 -0.01569
Te3 0.00143 -0.00105 -0.00097
Te4 -0.00263 0.00030 0.00166
Te5 -0.00089 -0.00053 -0.00110
Te6 0.00194 -0.00748 0.00759
Te7 -0.00350 -0.00056 0.00127
Te8 -0.01373 -0.01080 0.01230

Te2 moved by 0.01388 0.00569 0.00003
F1 0.00213 -0.00029 -0.00377
F2 0.00596 0.00214 -0.00526
Mn1 0.00235 -0.00111 0.00487
Mn2 0.03543 0.00001 0.00572
As1 -0.00229 0.00162 -0.00043
As2 -0.00188 -0.00058 0.00122
Te1 0.00206 0.00089 0.00454
Te2 -0.05987 -0.02227 0.01530
Te3 0.00137 0.00102 0.00116
Te4 0.00041 -0.00031 -0.00399
Te5 -0.00314 0.00053 0.00104
Te6 0.00067 0.00738 -0.00932
Te7 0.00065 0.00057 -0.00129
Te8 0.01614 0.01041 -0.00979

Te2 moved by 0.00628 0.00000 -0.01362
F1 0.00466 0.00000 -0.00708
F2 0.00601 0.00000 -0.00469
Mn1 0.00170 0.00000 0.00989
Mn2 0.00725 0.00000 0.00127
As1 -0.00567 0.00000 -0.00611
As2 0.00171 0.00000 0.00082
Te1 -0.00120 0.00000 0.00003
Te2 -0.04055 0.00000 0.08361
Te3 0.00402 0.00000 0.00391
Te4 -0.00076 0.00000 -0.00291
Te5 -0.00355 0.00000 -0.00062
Te6 0.00758 0.00000 -0.01795
Te7 -0.00107 0.00000 0.00009
Te8 0.01987 0.00000 -0.06027

Te2 moved by -0.00628 0.00000 0.01362
F1 -0.00447 0.00000 0.00929
F2 -0.00606 0.00000 0.00241
Mn1 0.00225 0.00000 -0.00962
Mn2 -0.01102 0.00000 -0.00144
As1 0.00618 0.00000 0.00582
As2 -0.00211 0.00000 -0.00071
Te1 -0.00145 0.00000 0.00167
Te2 0.04505 0.00000 -0.08649
Te3 -0.00135 0.00000 -0.00358
Te4 -0.00146 0.00000 0.00061
Te5 -0.00044 0.00000 0.00055
Te6 -0.00502 0.00000 0.01630
Te7 -0.00165 0.00000 -0.00018
Te8 -0.01845 0.00000 0.06536

Te3 moved by -0.01388 -0.00569 -0.00003
F1 -0.00320 -0.00215 -0.00328
F2 -0.00142 -0.00007 -0.00344
Mn1 -0.01949 -0.00009 -0.00070
Mn2 -0.00029 -0.00002 0.00013
As1 -0.01276 -0.01568 0.00352
As2 -0.00004 -0.00651 0.00271
Te1 -0.00011 -0.00011 0.00132
Te2 0.00201 -0.00101 0.00275
Te3 0.05174 0.02353 -0.00656
Te4 -0.00449 0.00025 -0.00274
Te5 -0.00412 -0.00057 -0.00067
Te6 -0.00384 -0.00074 0.01208
Te7 -0.00234 0.00260 -0.00155
Te8 -0.00165 0.00057 -0.00357

Te3 moved by 0.01388 0.00569 0.00003
F1 0.00331 0.00226 0.00563
F2 0.00132 0.00007 0.00110
Mn1 0.02496 0.00000 0.00117
Mn2 -0.00364 0.00002 -0.00036
As1 0.01319 0.01584 -0.00346
As2 -0.00038 0.00659 -0.00255
Te1 -0.00254 0.00010 0.00041
Te2 0.00196 0.00106 -0.00275
Te3 -0.05038 -0.02379 0.00632
Te4 0.00215 -0.00029 0.00037
Te5 0.00002 0.00057 0.00064
Te6 0.00651 0.00085 -0.01385
Te7 -0.00036 -0.00265 0.00150
Te8 0.00389 -0.00063 0.00582

Te3 moved by 0.00628 0.00000 -0.01362
F1 -0.00285 0.00000 0.00112
F2 -0.00101 0.00000 -0.00391
Mn1 0.01262 0.00000 -0.00108
Mn2 -0.00429 0.00000 0.00111
As1 0.01338 0.00000 -0.07785
As2 0.00069 0.00000 -0.01216
Te1 -0.00258 0.00000 0.00029
Te2 0.00096 0.00000 0.00194
Te3 -0.02831 0.00000 0.09619
Te4 -0.00167 0.00000 -0.00065
Te5 0.00017 0.00000 0.00096
Te6 0.01105 0.00000 -0.00696
Te7 -0.00241 0.00000 0.00257
Te8 0.00425 0.00000 -0.00157

Te3 moved by -0.00628 0.00000 0.01362
F1 0.00293 0.00000 0.00113
F2 0.00095 0.00000 0.00162
Mn1 -0.00876 0.00000 0.00150
Mn2 0.00038 0.00000 -0.00143
As1 -0.01287 0.00000 0.07563
As2 -0.00108 0.00000 0.01228
Te1 -0.00010 0.00000 0.00142
Te2 0.00309 0.00000 -0.00209
Te3 0.03092 0.00000 -0.09389
Te4 -0.00046 0.00000 -0.00164
Te5 -0.00421 0.00000 -0.00106
Te6 -0.00840 0.00000 0.00507
Te7 -0.00030 0.00000 -0.00263
Te8 -0.00211 0.00000 0.00408

Te4 moved by -0.01388 -0.00569 -0.00003
F1 0.00015 0.00017 0.00020
F2 -0.00045 -0.00039 -0.00260
Mn1 -0.00035 0.00007 0.00365
Mn2 -0.00253 -0.00190 0.00344
As1 -0.00712 -0.00032 -0.00284
As2 -0.00035 0.00108 0.00597
Te1 -0.01357 -0.00094 -0.00124
Te2 0.00047 0.00030 -0.00030
Te3 -0.00189 0.00029 -0.00215
Te4 0.04663 0.01229 -0.02023
Te5 -0.01684 -0.01079 0.01261
Te6 -0.00076 -0.00053 0.00257
Te7 -0.00415 0.00063 0.00188
Te8 0.00074 0.00005 -0.00096

Te4 moved by 0.01388 0.00569 0.00003
F1 -0.00003 -0.00019 0.00209
F2 0.00036 0.00039 0.00035
Mn1 0.00415 -0.00010 -0.00337
Mn2 -0.00141 0.00191 -0.00373
As1 0.00734 0.00036 0.00273
As2 -0.00010 -0.00106 -0.00586
Te1 0.01098 0.00093 0.00286
Te2 0.00350 -0.00031 0.00039
Te3 0.00475 -0.00025 0.00215
Te4 -0.04876 -0.01196 0.01781
Te5 0.01304 0.01041 -0.01240
Te6 0.00324 0.00047 -0.00424
Te7 0.00141 -0.00057 -0.00202
Te8 0.00153 -0.00004 0.00324

Te4 moved by 0.00628 0.00000 -0.01362
F1 -0.00452 0.00000 0.00480
F2 -0.00171 0.00000 0.00532
Mn1 0.01356 0.00000 -0.00157
Mn2 -0.00086 0.00000 -0.01518
As1 0.00189 0.00000 0.00146
As2 0.01355 0.00000 -0.00041
Te1 -0.00013 0.00000 -0.02605
Te2 0.00546 0.00000 -0.00028
Te3 0.00129 0.00000 0.00081
Te4 -0.04130 0.00000 0.09936
Te5 0.01532 0.00000 -0.06208
Te6 0.00290 0.00000 -0.00486
Te7 -0.00467 0.00000 -0.00598
Te8 -0.00078 0.00000 0.00466

Te4 moved by -0.00628 0.00000 0.01362
F1 0.00458 0.00000 -0.00251
F2 0.00159 0.00000 -0.00761
Mn1 -0.00958 0.00000 0.00193
Mn2 -0.00305 0.00000 0.01484
As1 -0.00137 0.00000 -0.00162
As2 -0.01402 0.00000 0.00049
Te1 -0.00215 0.00000 0.02623
Te2 -0.00146 0.00000 0.00036
Te3 0.00135 0.00000 -0.00072
Te4 0.03962 0.00000 -0.10272
Te5 -0.02014 0.00000 0.06487
Te6 -0.00039 0.00000 0.00316
Te7 0.00201 0.00000 0.00569
Te8 0.00300 0.00000 -0.00238
```

### The modes' shifts

Each relaxed mode's eigenvector was applied to the two cells' dynamical matrices, which gives its frequency in each to first order and keeps the modes paired. The bulk modulus from the two cells is 0.6160/0.02400 = 25.7 GPa. For the highest mode the slope is (422.45 − 416.95)/0.6160 = 8.94 cm⁻¹ per GPa, and its Grüneisen parameter, the modulus times the slope over the frequency, is 25.7 × 8.94/419.7 = 0.55. An error bar is half the difference between the slopes from squeezing and from stretching, so it holds both the noise and the curvature.

| cm⁻¹ | Symmetry | Squeezed | Stretched | Slope (cm⁻¹ per GPa) | Grüneisen parameter | Kinetic energy and motion |
| --- | --- | --- | --- | --- | --- | --- |
| 32.78 | Ag | 33.36 | 32.30 | 1.72 ± 0.10 | 1.35 | Te 81% |
| 35.43 | Bg | 36.38 | 34.55 | 2.98 ± 0.01 | 2.16 | Te 94% |
| 35.73 | Bu | 36.22 | 35.28 | 1.52 ± 0.01 | 1.09 | Te 70%, As 18% |
| 45.46 | Ag | 46.42 | 44.55 | 3.03 ± 0.03 | 1.71 | Te 93% |
| 46.07 | Au | 47.42 | 44.80 | 4.25 ± 0.04 | 2.37 | Te 81%, As 18% |
| 46.83 | Au | 47.66 | 46.08 | 2.56 ± 0.03 | 1.40 | Mn 58%, Te 22%, F 18% |
| 52.50 | Ag | 53.75 | 51.32 | 3.93 ± 0.04 | 1.92 | Te 77%, As 18% |
| 55.47 | Bg | 57.64 | 53.43 | 6.83 ± 0.02 | 3.16 | Te 68%, As 32% |
| 61.08 | Bu | 61.95 | 60.24 | 2.78 ± 0.05 | 1.17 | Te 75%, As 15% |
| 74.44 | Bu | 75.85 | 73.10 | 4.47 ± 0.05 | 1.54 | Mn 49%, Te 38% |
| 77.43 | Bg | 78.13 | 76.76 | 2.23 ± 0.04 | 0.74 | Te 92% |
| 80.07 | Au | 80.32 | 79.78 | 0.88 ± 0.11 | 0.28 | Te 85% |
| 81.11 | Ag | 81.50 | 80.74 | 1.24 ± 0.02 | 0.39 | Te 85% |
| 85.61 | Ag | 87.51 | 83.77 | 6.08 ± 0.13 | 1.82 | Te 96% |
| 89.32 | Ag | 91.04 | 87.65 | 5.51 ± 0.13 | 1.58 | Te 88% |
| 90.16 | Bu | 90.76 | 89.57 | 1.94 ± 0.07 | 0.55 | Te 94% |
| 92.16 | Bu | 93.45 | 90.90 | 4.14 ± 0.09 | 1.15 | Te 78%, Mn 17% |
| 106.75 | Bg | 106.49 | 106.97 | -0.79 ± 0.05 | -0.19 | Te 90% |
| 107.77 | Au | 108.16 | 107.36 | 1.29 ± 0.08 | 0.31 | Te 100% |
| 113.29 | Bg | 112.44 | 114.11 | -2.70 ± 0.05 | -0.61 | Te 51%, As 48% |
| 113.63 | Ag | 113.99 | 113.41 | 0.94 ± 0.18 | 0.21 | F 91% |
| 119.09 | Bu | 119.98 | 118.19 | 2.90 ± 0.13 | 0.63 | Te 93% |
| 121.63 | Ag | 122.43 | 120.83 | 2.60 ± 0.10 | 0.55 | Te 95% |
| 138.39 | Bg | 139.19 | 137.62 | 2.55 ± 0.04 | 0.47 | Mn 89% |
| 143.92 | Bu | 144.28 | 143.58 | 1.14 ± 0.02 | 0.20 | Te 59%, F 39% |
| 148.55 | Ag | 148.62 | 148.43 | 0.31 ± 0.09 | 0.05 | Te 87% |
| 159.05 | Au | 159.52 | 158.58 | 1.54 ± 0.05 | 0.25 | As 66%, Te 34% |
| 159.66 | Bu | 160.54 | 158.76 | 2.89 ± 0.15 | 0.46 | Te 49%, F 32%, Mn 16% |
| 167.15 | Ag | 168.00 | 166.24 | 2.86 ± 0.20 | 0.44 | Mn 68%, Te 27% |
| 179.88 | Bu | 179.95 | 179.79 | 0.26 ± 0.06 | 0.04 | Mn 50%, Te 23%, F 19% |
| 184.03 | Ag | 183.97 | 184.01 | -0.07 ± 0.12 | -0.01 | As 56%, Te 27%, Mn 17% |
| 190.04 | Bu | 190.19 | 189.86 | 0.55 ± 0.07 | 0.07 | As 60%, Te 32% |
| 192.86 | Ag | 192.72 | 192.99 | -0.44 ± 0.01 | -0.06 | As 68%, Te 28% |
| 201.78 | Bu | 201.75 | 201.77 | -0.05 ± 0.06 | -0.01 | As 59%, Te 31% |
| 202.67 | Ag | 203.32 | 202.01 | 2.14 ± 0.09 | 0.27 | Mn 78% |
| 300.46 | Bu | 302.70 | 298.18 | 7.34 ± 0.33 | 0.63 | F 81%, Mn 16%; stretches Mn–F |
| 315.24 | Au | 317.81 | 312.65 | 8.39 ± 0.32 | 0.68 | F 77%, Mn 23%; stretches Mn–F |
| 325.23 | Ag | 327.87 | 322.56 | 8.62 ± 0.35 | 0.68 | F 98%; stretches Mn–F |
| 419.72 | Bg | 422.45 | 416.95 | 8.94 ± 0.39 | 0.55 | F 94%; stretches Mn–F |

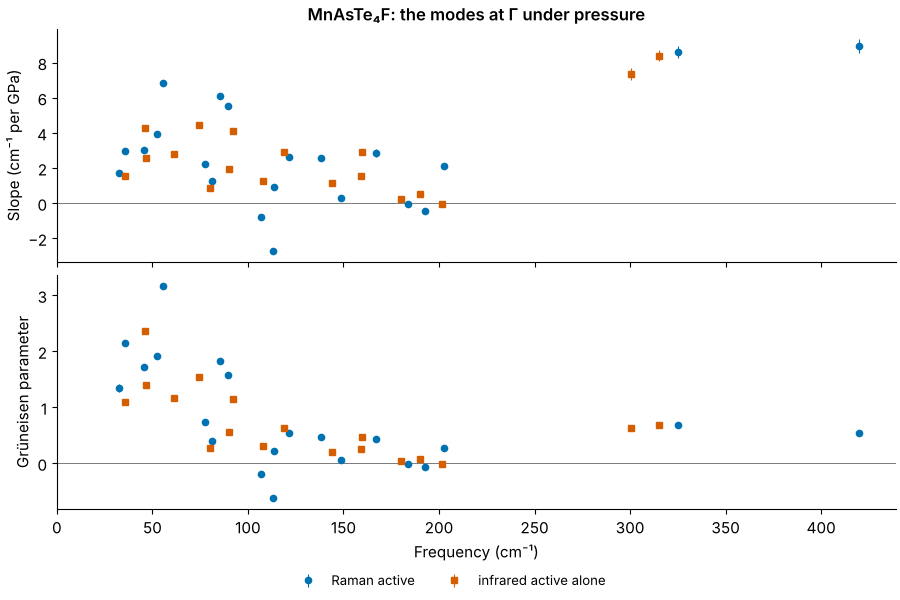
The slope with pressure (top) and the Grüneisen parameter (bottom) of each mode at Γ of polymorph S1 of MnAsTe4F. An error bar is half the difference between the slopes from squeezing and from stretching.

The error bars are numerical, and rounded up. They leave out the functional's own error, which is usually the larger, and all effects of temperature.

```
Our DFT code, r²SCAN+rVV10+U with spin, the stress and forces of a strained cell: 14 atoms (P2_1/m at rest), 10×5×4 k-points, 500 eV, 12 s (median of 12 runs) on one NVIDIA GB200 GPU
Our DFT code, r²SCAN+rVV10+U with spin, the forces in the squeezed cell: 14 atoms (P2_1/m at rest), 9×4×4 k-points, 500 eV, 9 s (median of 29 runs) on one NVIDIA GB200 GPU
Our DFT code, r²SCAN+rVV10+U with spin, the forces in the stretched cell: 14 atoms (P2_1/m at rest), 9×4×4 k-points, 500 eV, 10 s (median of 29 runs) on one NVIDIA GB200 GPU
```

## Molecular dynamics of MnAsTe4F, polymorph S1

Classical molecular dynamics in a learned interatomic potential, by velocity Verlet with stochastic rescaling of the velocities and of the cell, which sample the constant-temperature, constant-pressure ensemble. It asks whether the structure survives heat, where it melts, and how its atoms move. The nuclei are classical, which overstates the heat capacity and the expansion of light or stiffly bound atoms near room temperature, and understates their motion. The potential has no explicit electrons or spins. The runs last tens of picoseconds in small boxes, so surviving them shows that nothing happens quickly, and says nothing of slow decomposition.

### The box

Relaxed again in the learned potential, the cell has 14 atoms, with a = 4.005, b = 9.756 and c = 10.339 Å, α = 115.0°, β = 90.0° and γ = 90.0°. Its volume is 26.155 Å³ per atom, 1.7% less than in r²SCAN+rVV10. This is the smallest cell with its shortest edges, and all directions below refer to it.

| Atom | Element | x | y | z |
| --- | --- | --- | --- | --- |
| 1 | F | 0.7500 | 0.0321 | 0.5807 |
| 2 | F | 0.2500 | 0.9679 | 0.4193 |
| 3 | Mn | 0.2500 | 0.0410 | 0.6471 |
| 4 | Mn | 0.7500 | 0.9590 | 0.3529 |
| 5 | As | 0.7500 | 0.4240 | 0.8867 |
| 6 | As | 0.2500 | 0.5760 | 0.1133 |
| 7 | Te | 0.2500 | 0.8319 | 0.0841 |
| 8 | Te | 0.7500 | 0.2602 | 0.3757 |
| 9 | Te | 0.2500 | 0.3626 | 0.6961 |
| 10 | Te | 0.7500 | 0.7724 | 0.8377 |
| 11 | Te | 0.2500 | 0.7398 | 0.6243 |
| 12 | Te | 0.7500 | 0.1681 | 0.9159 |
| 13 | Te | 0.7500 | 0.6374 | 0.3039 |
| 14 | Te | 0.2500 | 0.2276 | 0.1623 |

It was repeated 4×2×2 times, which gives 224 atoms and a box 16.0 Å wide at its narrowest. The time step was 2 fs, set by the lightest atom.

### Heating until it flows

Three independent runs began at 100 K and were heated at 20 K/ps at zero pressure, with the cell free to change size and shape. The first run's table has every element. Each row is a mean over 2 ps. An element's order is the projection of its 20 strongest Bragg amplitudes on those of the crystal at rest, Re Σ F(hkl) F₀(hkl)* / Σ |F₀(hkl)|². Vibration lowers it gently, and melting takes it to 0. Its move is the mean squared shift, in Å², of its atoms' mean positions since two rows before. The order counts as lost from where its mean over the atoms stays under 0.25, which sliding layers or turning groups can bring about too. The box flows from where every element's move stays over 1.5 Å².

| T (K) | Enthalpy (meV/atom) | V (Å³/atom) | F order | Mn order | As order | Te order | Mean order | F move | Mn move | As move | Te move |
| --- | --- | --- | --- | --- | --- | --- | --- | --- | --- | --- | --- |
| 120 | 0.0 | 26.297 | 0.99 | 0.99 | 0.99 | 0.97 | 0.98 | 0.00 | 0.00 | 0.00 | 0.00 |
| 160 | 9.0 | 26.465 | 0.98 | 0.98 | 0.98 | 0.96 | 0.97 | 0.00 | 0.00 | 0.00 | 0.00 |
| 200 | 22.2 | 26.523 | 0.98 | 0.98 | 0.98 | 0.95 | 0.96 | 0.00 | 0.00 | 0.00 | 0.00 |
| 240 | 30.5 | 26.449 | 0.97 | 0.98 | 0.98 | 0.95 | 0.96 | 0.00 | 0.00 | 0.00 | 0.00 |
| 280 | 42.6 | 26.469 | 0.97 | 0.97 | 0.97 | 0.94 | 0.96 | 0.00 | 0.00 | 0.00 | 0.00 |
| 320 | 52.3 | 26.474 | 0.97 | 0.97 | 0.96 | 0.93 | 0.95 | 0.00 | 0.00 | 0.00 | 0.00 |
| 360 | 62.1 | 26.512 | 0.96 | 0.97 | 0.96 | 0.93 | 0.94 | 0.00 | 0.00 | 0.00 | 0.00 |
| 400 | 75.5 | 26.633 | 0.95 | 0.96 | 0.96 | 0.92 | 0.93 | 0.00 | 0.00 | 0.00 | 0.00 |
| 440 | 86.9 | 26.559 | 0.95 | 0.96 | 0.95 | 0.91 | 0.93 | 0.00 | 0.00 | 0.00 | 0.00 |
| 480 | 94.9 | 26.517 | 0.94 | 0.95 | 0.95 | 0.91 | 0.92 | 0.00 | 0.00 | 0.00 | 0.01 |
| 520 | 101.0 | 26.605 | 0.94 | 0.95 | 0.95 | 0.89 | 0.92 | 0.00 | 0.00 | 0.00 | 0.00 |
| 560 | 116.3 | 26.785 | 0.93 | 0.94 | 0.94 | 0.88 | 0.91 | 0.00 | 0.00 | 0.00 | 0.01 |
| 600 | 136.9 | 27.001 | 0.93 | 0.94 | 0.93 | 0.87 | 0.90 | 0.00 | 0.00 | 0.00 | 0.01 |
| 640 | 143.1 | 26.779 | 0.92 | 0.93 | 0.93 | 0.85 | 0.88 | 0.00 | 0.00 | 0.01 | 0.01 |
| 680 | 154.0 | 26.820 | 0.91 | 0.92 | 0.93 | 0.85 | 0.88 | 0.01 | 0.01 | 0.01 | 0.01 |
| 720 | 155.6 | 26.924 | 0.92 | 0.93 | 0.93 | 0.85 | 0.88 | 0.00 | 0.01 | 0.01 | 0.01 |
| 760 | 169.7 | 26.965 | 0.91 | 0.93 | 0.91 | 0.84 | 0.87 | 0.00 | 0.01 | 0.01 | 0.01 |
| 800 | 185.2 | 27.029 | 0.89 | 0.91 | 0.91 | 0.81 | 0.85 | 0.01 | 0.01 | 0.01 | 0.02 |
| 840 | 210.5 | 27.570 | 0.89 | 0.90 | 0.88 | 0.78 | 0.82 | 0.01 | 0.01 | 0.02 | 0.02 |
| 880 | 211.9 | 27.477 | 0.88 | 0.89 | 0.90 | 0.79 | 0.83 | 0.01 | 0.01 | 0.02 | 0.02 |
| 920 | 240.7 | 27.647 | 0.86 | 0.90 | 0.87 | 0.77 | 0.81 | 0.03 | 0.02 | 0.03 | 0.03 |
| 960 | 254.0 | 27.744 | 0.83 | 0.84 | 0.84 | 0.70 | 0.76 | 0.03 | 0.04 | 0.03 | 0.05 |
| 1000 | 249.0 | 27.763 | 0.84 | 0.86 | 0.85 | 0.71 | 0.77 | 0.03 | 0.03 | 0.04 | 0.05 |
| 1040 | 255.0 | 27.966 | 0.85 | 0.87 | 0.87 | 0.74 | 0.79 | 0.03 | 0.04 | 0.05 | 0.05 |
| 1080 | 274.3 | 28.080 | 0.85 | 0.86 | 0.86 | 0.72 | 0.78 | 0.04 | 0.03 | 0.04 | 0.08 |
| 1120 | 326.4 | 28.175 | 0.80 | 0.80 | 0.73 | 0.59 | 0.67 | 0.06 | 0.06 | 0.21 | 0.14 |
| 1160 | 375.7 | 28.782 | 0.61 | 0.58 | 0.46 | 0.32 | 0.42 | 0.84 | 0.86 | 1.28 | 1.26 |
| 1200 | 420.4 | 30.692 | 0.34 | 0.25 | 0.18 | 0.05 | 0.14 | 2.60 | 2.49 | 4.78 | 4.52 |
| 1240 | 447.8 | 31.337 | 0.22 | 0.09 | 0.07 | 0.01 | 0.06 | 5.63 | 5.98 | 9.81 | 8.49 |
| 1280 | 472.2 | 31.473 | 0.14 | 0.07 | -0.01 | 0.01 | 0.03 | 6.52 | 8.08 | 10.41 | 10.80 |
| 1320 | 487.6 | 31.834 | 0.13 | 0.03 | 0.03 | 0.00 | 0.02 | 11.60 | 13.52 | 10.58 | 14.78 |
| 1360 | 496.9 | 31.654 | 0.09 | 0.04 | 0.00 | 0.01 | 0.02 | 11.33 | 12.38 | 10.46 | 14.83 |
| 1400 | 515.2 | 31.170 | 0.04 | 0.04 | -0.03 | 0.00 | 0.01 | 10.01 | 10.89 | 16.63 | 17.34 |

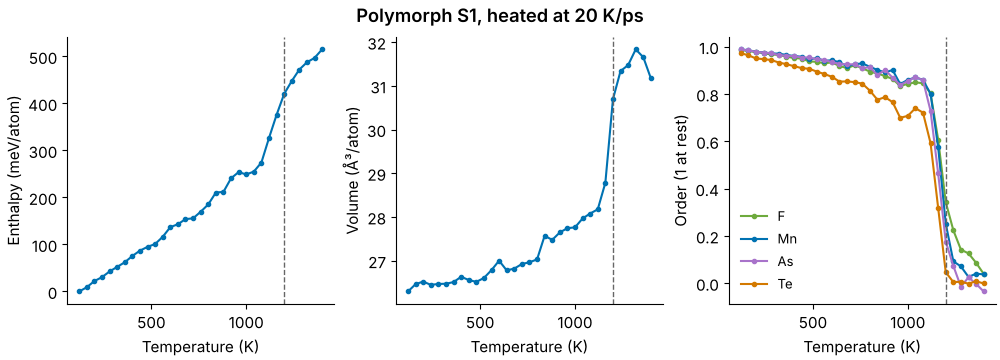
The enthalpy (from the first point), volume and each element's order as polymorph S1 is heated at 20 K/ps in the learned potential. The dashed line, at 1200 K, is where the order's mean over the atoms falls under 0.25 for good.

Heated at 20 K/ps, the crystal lost its order at about 1200 K and flowed from there. A perfect crystal with no surface superheats at this rate, so it would melt below where it flowed.

Another run, with the order's mean over the atoms, and the least move among the elements:

| T (K) | Enthalpy (meV/atom) | V (Å³/atom) | Mean order | Move |
| --- | --- | --- | --- | --- |
| 120 | 0.0 | 26.223 | 0.98 | 0.00 |
| 160 | 10.9 | 26.305 | 0.98 | 0.00 |
| 200 | 21.0 | 26.383 | 0.97 | 0.00 |
| 240 | 30.3 | 26.473 | 0.96 | 0.00 |
| 280 | 42.9 | 26.355 | 0.96 | 0.00 |
| 320 | 55.1 | 26.520 | 0.95 | 0.00 |
| 360 | 61.7 | 26.635 | 0.94 | 0.00 |
| 400 | 72.3 | 26.485 | 0.94 | 0.00 |
| 440 | 85.3 | 26.585 | 0.93 | 0.00 |
| 480 | 102.6 | 26.897 | 0.92 | 0.00 |
| 520 | 109.6 | 26.844 | 0.92 | 0.00 |
| 560 | 120.0 | 26.862 | 0.90 | 0.00 |
| 600 | 137.2 | 27.295 | 0.89 | 0.00 |
| 640 | 139.1 | 27.141 | 0.88 | 0.00 |
| 680 | 150.5 | 26.840 | 0.88 | 0.00 |
| 720 | 168.1 | 26.931 | 0.87 | 0.01 |
| 760 | 190.0 | 27.517 | 0.85 | 0.01 |
| 800 | 189.2 | 27.566 | 0.85 | 0.01 |
| 840 | 205.3 | 27.268 | 0.83 | 0.01 |
| 880 | 230.2 | 27.241 | 0.80 | 0.01 |
| 920 | 232.8 | 27.208 | 0.81 | 0.01 |
| 960 | 240.0 | 27.465 | 0.81 | 0.02 |
| 1000 | 250.2 | 27.448 | 0.79 | 0.03 |
| 1040 | 263.3 | 27.838 | 0.79 | 0.02 |
| 1080 | 300.8 | 28.472 | 0.74 | 0.04 |
| 1120 | 314.9 | 28.310 | 0.69 | 0.04 |
| 1160 | 325.6 | 28.508 | 0.64 | 0.11 |
| 1200 | 377.0 | 29.226 | 0.43 | 0.60 |
| 1240 | 431.1 | 30.197 | 0.10 | 3.87 |
| 1280 | 463.2 | 31.123 | 0.04 | 4.43 |
| 1320 | 478.3 | 31.315 | 0.02 | 7.36 |
| 1360 | 500.3 | 32.247 | 0.02 | 6.78 |
| 1400 | 520.3 | 32.587 | 0.00 | 11.80 |

Another run, with the order's mean over the atoms, and the least move among the elements:

| T (K) | Enthalpy (meV/atom) | V (Å³/atom) | Mean order | Move |
| --- | --- | --- | --- | --- |
| 120 | 0.0 | 26.316 | 0.98 | 0.00 |
| 160 | 12.1 | 26.379 | 0.98 | 0.00 |
| 200 | 20.2 | 26.509 | 0.97 | 0.00 |
| 240 | 31.1 | 26.464 | 0.97 | 0.00 |
| 280 | 41.1 | 26.337 | 0.96 | 0.00 |
| 320 | 54.4 | 26.534 | 0.95 | 0.00 |
| 360 | 66.1 | 26.552 | 0.94 | 0.00 |
| 400 | 75.8 | 26.647 | 0.94 | 0.00 |
| 440 | 85.2 | 26.707 | 0.93 | 0.00 |
| 480 | 97.1 | 26.495 | 0.93 | 0.00 |
| 520 | 108.7 | 26.619 | 0.92 | 0.00 |
| 560 | 118.1 | 26.667 | 0.91 | 0.00 |
| 600 | 131.8 | 26.823 | 0.90 | 0.00 |
| 640 | 139.7 | 26.916 | 0.89 | 0.00 |
| 680 | 155.5 | 26.946 | 0.87 | 0.00 |
| 720 | 160.5 | 27.074 | 0.87 | 0.01 |
| 760 | 181.3 | 27.313 | 0.85 | 0.01 |
| 800 | 192.2 | 27.357 | 0.84 | 0.01 |
| 840 | 204.1 | 27.528 | 0.84 | 0.01 |
| 880 | 215.4 | 27.255 | 0.84 | 0.01 |
| 920 | 228.3 | 27.407 | 0.82 | 0.01 |
| 960 | 245.5 | 27.474 | 0.81 | 0.01 |
| 1000 | 254.5 | 27.894 | 0.79 | 0.02 |
| 1040 | 276.0 | 27.877 | 0.75 | 0.03 |
| 1080 | 288.4 | 27.893 | 0.71 | 0.06 |
| 1120 | 332.8 | 28.117 | 0.57 | 0.11 |
| 1160 | 374.4 | 28.688 | 0.41 | 0.53 |
| 1200 | 420.8 | 30.570 | 0.16 | 2.32 |
| 1240 | 451.1 | 31.317 | 0.08 | 4.89 |
| 1280 | 479.5 | 32.341 | 0.04 | 6.73 |
| 1320 | 483.1 | 31.685 | 0.03 | 7.47 |
| 1360 | 473.1 | 31.293 | 0.03 | 7.40 |
| 1400 | 488.8 | 30.734 | 0.02 | 8.30 |

Read in the same way, the runs give:

| Run | Order lost (K) | Flows (K) |
| --- | --- | --- |
| 1 | 1200 | 1200 |
| 2 | 1240 | 1240 |
| 3 | 1200 | 1200 |

Over 3 independent heating runs the order was lost at 1213 ± 20 K. That error is the runs' scatter, and leaves out the potential's own. It is the standard error of the mean, or half the step between rows if that is larger.

### The crystal beside its own melt

A second copy of the box was melted, and cooled to 880 K. That melt and the crystal were each followed there for 8 ps at zero pressure. The enthalpy is from the crystal at rest. Errors are from five blocks, and are doubled, since blocks so short are correlated.

|  | Enthalpy (meV/atom) | V (Å³/atom) |
| --- | --- | --- |
| Crystal | 248.6 ± 4.0 | 27.405 ± 0.150 |
| Melt | 357.2 ± 3.0 | 30.643 ± 0.294 |

So the heat of melting at that temperature is 357.2 − 248.6 = 109 ± 5 meV per atom, and the volume changes by 30.643/27.405 − 1 = 12%. A melt that is thick at that temperature may not have had time to settle, which those errors leave out.

A surface takes away the barrier to melting, so such a melt was stacked on a slab of the crystal 32.3 Å thick, cut across the a axis where that leaves the least dipole. That gave 672 atoms, 52.0 Å long, with two interfaces of 381 Å². Copies settled for 4 ps at each temperature and then ran for 40 ps at zero pressure. Melting takes up heat and freezing gives it out, so the enthalpy shows which side grows. The table has it in meV per atom, from the mean of each run's first three values.

| Time (ps) | 690 K | 780 K | 870 K | 950 K | 1040 K | 1130 K |
| --- | --- | --- | --- | --- | --- | --- |
| 1 | 3.9 | -6.7 | -5.1 | -2.1 | -6.0 | -6.1 |
| 3 | 3.3 | 3.8 | -0.9 | 1.7 | -1.7 | 7.4 |
| 5 | -7.2 | 2.9 | 6.0 | 0.4 | 7.8 | -1.3 |
| 7 | -7.9 | -2.7 | 8.8 | 8.8 | 5.5 | 2.9 |
| 9 | -8.9 | -4.1 | 9.6 | 18.0 | -2.0 | 6.6 |
| 11 | -7.7 | -7.2 | 11.9 | 18.4 | -7.3 | 3.4 |
| 13 | -1.8 | -8.8 | 18.7 | 20.5 | 4.5 | 8.4 |
| 15 | -2.6 | -7.2 | 21.3 | 33.7 | -5.4 | 13.6 |
| 17 | -5.6 | -5.8 | 15.9 | 38.2 | 4.0 | 11.7 |
| 19 | -11.6 | 0.3 | 19.1 | 29.8 | 5.5 | 7.8 |
| 21 | -5.4 | -3.6 | 14.6 | 29.1 | 5.1 | -3.7 |
| 23 | -6.2 | -4.6 | 22.2 | 31.6 | 1.6 | 0.2 |
| 25 | -10.9 | -2.8 | 28.7 | 29.0 | 2.2 | 4.9 |
| 27 | -9.6 | -5.9 | 32.0 | 30.3 | 11.1 | -4.3 |
| 29 | -11.3 | 1.6 | 38.2 | 29.6 | 4.5 | -4.7 |
| 31 | -9.7 | -1.2 | 39.7 | 29.6 | 0.0 | -11.5 |
| 33 | -10.9 | -6.9 | 40.3 | 31.2 | 5.3 | -4.6 |
| 35 | -10.6 | -8.0 | 37.9 | 27.1 | 7.3 | -0.8 |
| 37 | -11.0 | -8.2 | 40.9 | 24.9 | 4.3 | 9.1 |
| 39 | -9.0 | 4.5 | 42.5 | 26.9 | 7.9 | 5.5 |

The mean of the last three values, over the heat of melting of 109 meV per atom, is the run's rise, which is about the share of the box that melted between those times. It misses what melted sooner, so it can be small in a hot run whose slab has gone. Its error is from the scatter between successive values, taken 1.6 times since they are correlated. The table also gives the share of each element's atoms in the slab that ended within 1.5 Å of where they began, and the share of the melt's atoms within 0.7 Å of the crystal's lattice, carried on beyond its faces, at the start and at the end. A run melts if its rise is over 6% and over twice its error. If instead no element kept 30% of its places, its slab counts as gone, by melting while it settled, provided that a colder run melted. Otherwise it has only left its places, as sliding would do too. It grows if half the melt ends on the lattice, or if the enthalpy fell by 6% and the share on the lattice rose by 10 points, since a cold melt also gives out heat by relaxing.

| T (K) | Rise (%) | F kept (%) | Mn kept (%) | As kept (%) | Te kept (%) | Melt on the lattice (%) | Verdict |
| --- | --- | --- | --- | --- | --- | --- | --- |
| 690 | -9 ± 3 | 97 | 100 | 100 | 98 | 2 to 4 | steady |
| 780 | -4 ± 4 | 94 | 92 | 80 | 84 | 2 to 1 | steady |
| 870 | 37 ± 3 | 8 | 14 | 12 | 10 | 0 to 3 | melts |
| 950 | 24 ± 4 | 0 | 2 | 2 | 2 | 1 to 2 | melts |
| 1040 | 6 ± 5 | 2 | 0 | 0 | 0 | 4 to 2 | slab gone |
| 1130 | 4 ± 6 | 0 | 0 | 3 | 0 | 2 to 1 | slab gone |

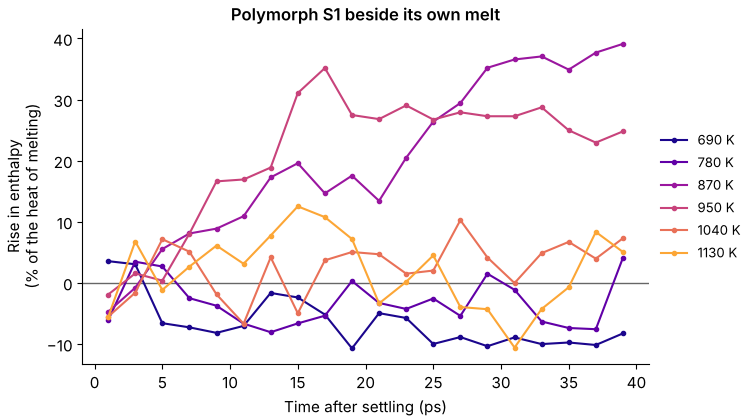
The enthalpy of a box of polymorph S1 and its melt against time, at 6 temperatures, from each run's start and as a share of the heat of melting. A rising line is melting, and a falling one is growth or a relaxing melt. A level line is a slab that neither melts nor grows, or one that has already gone. At 1040 and 1130 K the slab had gone, but any rise from the run's start to its end is too small or too uncertain to show by itself that it melted.

Beside its own melt it melted from 870 K, and at 780 K did not clearly melt in 40 ps. It was never seen to grow, so the melting point may be well below 870 K, and below runs in which the slab stood. A complex crystal grows far more slowly than it melts, and a slab this thin can melt a little below the bulk. This is melting to a liquid of the same composition, and a real sample may first split into other compounds, which takes longer than any of these runs.

### Runs at fixed temperatures

Independent runs began from the crystal at rest. Each settled for 10 ps and was measured for 20 ps at zero pressure, and then ran for 20 ps in its mean cell with a weak thermostat, so that the vibrations are undisturbed. The temperatures were chosen from the runs above. The enthalpy is measured from the crystal at rest, and errors are from five blocks.

| T set (K) | T found (K) | Enthalpy (meV/atom) | V (Å³/atom) | a (Å) | b (Å) | c (Å) | α (°) | β (°) | γ (°) |
| --- | --- | --- | --- | --- | --- | --- | --- | --- | --- |
| 300 | 302 | 79.7 ± 0.8 | 26.492 ± 0.029 | 4.020 ± 0.002 | 9.794 ± 0.009 | 10.376 ± 0.015 | 114.76 ± 0.10 | 90.06 ± 0.11 | 90.38 ± 0.13 |
| 425 | 431 | 115.0 ± 0.9 | 26.618 ± 0.052 | 4.027 ± 0.003 | 9.816 ± 0.008 | 10.400 ± 0.019 | 114.96 ± 0.06 | 90.16 ± 0.12 | 90.21 ± 0.10 |
| 550 | 545 | 146.9 ± 2.5 | 26.786 ± 0.015 | 4.041 ± 0.006 | 9.840 ± 0.007 | 10.374 ± 0.021 | 114.62 ± 0.13 | 89.96 ± 0.18 | 90.11 ± 0.13 |
| 675 | 680 | 186.8 ± 2.0 | 27.102 ± 0.026 | 4.047 ± 0.004 | 9.903 ± 0.013 | 10.442 ± 0.017 | 114.94 ± 0.17 | 89.82 ± 0.09 | 90.02 ± 0.12 |
| 800 | 818 | 229.2 ± 2.7 | 27.304 ± 0.056 | 4.041 ± 0.009 | 9.916 ± 0.019 | 10.526 ± 0.029 | 114.97 ± 0.32 | 90.14 ± 0.17 | 89.72 ± 0.25 |

A run that is still changing shows a drift. These are successive tenths of each measured stretch, as the enthalpy in meV per atom and V in Å³ per atom.

| Tenth | 300 K | 425 K | 550 K | 675 K | 800 K |
| --- | --- | --- | --- | --- | --- |
| 1 | 81.4, 26.449 | 112.5, 26.745 | 152.8, 26.877 | 179.8, 26.951 | 226.4, 27.350 |
| 2 | 83.0, 26.383 | 114.0, 26.533 | 153.1, 26.776 | 177.8, 27.075 | 233.3, 27.698 |
| 3 | 79.6, 26.431 | 111.9, 26.395 | 150.4, 26.784 | 184.4, 27.027 | 227.4, 27.269 |
| 4 | 75.8, 26.544 | 114.2, 26.465 | 150.9, 26.818 | 192.7, 27.319 | 224.7, 27.185 |
| 5 | 80.5, 26.404 | 118.1, 26.700 | 146.3, 26.739 | 193.8, 27.046 | 225.2, 27.106 |
| 6 | 79.0, 26.487 | 113.2, 26.598 | 145.1, 26.744 | 182.3, 27.168 | 222.6, 27.435 |
| 7 | 77.5, 26.665 | 115.3, 26.728 | 137.7, 26.868 | 183.0, 27.057 | 221.9, 27.216 |
| 8 | 79.4, 26.412 | 114.5, 26.512 | 139.2, 26.654 | 193.9, 27.149 | 232.0, 27.249 |
| 9 | 78.7, 26.485 | 119.1, 26.703 | 143.0, 26.687 | 193.0, 27.219 | 234.8, 27.248 |
| 10 | 82.6, 26.661 | 116.8, 26.802 | 150.3, 26.915 | 187.1, 27.014 | 244.0, 27.281 |

Straight lines were put through the runs at 300, 425, 550, 675 and 800 K. They take the two coldest runs, and further ones for as long as the framework stands, no element diffuses and the relaxed frame stays within 3 meV per atom of the coldest's (below). A line's slope is Σ (T − T̄) y / Σ (T − T̄)², where T is the temperature found and Σ (T − T̄)² = 164279 K². With y = ln V, the volume's expansion is 10.070/164279 = 61 ± 5 × 10⁻⁶/K. The same for a, b and c gives 12 ± 4, 26 ± 4 and 26 ± 9 × 10⁻⁶/K. With y the enthalpy in meV, the heat capacity is 47582/164279 = 0.2896 meV/K per atom, or 3.36 ± 0.06 k. The errors are from the blocks' errors, or from the points' scatter about the line where that is larger. These are means over that range with classical nuclei, and a classical harmonic crystal has exactly 3 k.

### Whether it survives

The last frame of each run was relaxed at 0 K, cell and all. A crystal that only vibrated returns to its starting energy, one that gathered defects ends above it, and an end below it is a lower structure or distortion that this box can hold. The framework counts as standing if the order's mean over the atoms is over 0.2 and some element's is over 0.3.

| T (K) | F order | Mn order | As order | Te order | Mean order | Relaxed energy (meV/atom) | Relaxed V (Å³/atom) | Atoms off their sites |
| --- | --- | --- | --- | --- | --- | --- | --- | --- |
| 300 | 0.97 | 0.97 | 0.98 | 0.94 | 0.96 | 0.0 | 26.157 | 0 |
| 425 | 0.95 | 0.96 | 0.96 | 0.91 | 0.93 | 0.0 | 26.155 | 0 |
| 550 | 0.93 | 0.94 | 0.95 | 0.89 | 0.91 | 0.0 | 26.154 | 0 |
| 675 | 0.92 | 0.93 | 0.93 | 0.85 | 0.88 | 0.0 | 26.152 | 0 |
| 800 | 0.89 | 0.91 | 0.90 | 0.81 | 0.85 | 0.0 | 26.154 | 0 |

The framework stood for 50 ps at 300, 425, 550, 675 and 800 K. Relaxed at 0 K, the last frame from 300, 425, 550, 675 and 800 K returned to the starting structure. No element's own diffusion was resolved while the framework stood.

### Thermal motion

The atoms' paths were followed over the last 40 ps of each run.

The mean squared displacement of F, in Å²:

| Time (ps) | 300 K | 425 K | 550 K | 675 K | 800 K |
| --- | --- | --- | --- | --- | --- |
| 0.05 | 0.058 | 0.084 | 0.106 | 0.134 | 0.161 |
| 0.10 | 0.100 | 0.148 | 0.191 | 0.240 | 0.296 |
| 0.15 | 0.115 | 0.166 | 0.210 | 0.263 | 0.329 |
| 0.25 | 0.091 | 0.132 | 0.174 | 0.229 | 0.301 |
| 0.45 | 0.123 | 0.182 | 0.228 | 0.290 | 0.379 |
| 0.75 | 0.103 | 0.158 | 0.201 | 0.240 | 0.337 |
| 1.35 | 0.092 | 0.136 | 0.175 | 0.241 | 0.318 |
| 2.30 | 0.102 | 0.161 | 0.206 | 0.247 | 0.344 |
| 4.00 | 0.092 | 0.145 | 0.198 | 0.257 | 0.348 |
| 6.00 | 0.110 | 0.156 | 0.194 | 0.246 | 0.341 |
| 8.00 | 0.100 | 0.152 | 0.202 | 0.252 | 0.335 |
| 10.00 | 0.106 | 0.153 | 0.199 | 0.250 | 0.311 |
| 12.00 | 0.103 | 0.151 | 0.197 | 0.267 | 0.336 |
| 14.00 | 0.099 | 0.168 | 0.198 | 0.255 | 0.339 |
| 16.00 | 0.090 | 0.158 | 0.212 | 0.236 | 0.342 |

The mean squared displacement of Mn, in Å²:

| Time (ps) | 300 K | 425 K | 550 K | 675 K | 800 K |
| --- | --- | --- | --- | --- | --- |
| 0.05 | 0.028 | 0.040 | 0.051 | 0.063 | 0.075 |
| 0.10 | 0.068 | 0.097 | 0.127 | 0.158 | 0.194 |
| 0.15 | 0.085 | 0.122 | 0.164 | 0.209 | 0.266 |
| 0.25 | 0.113 | 0.159 | 0.213 | 0.274 | 0.353 |
| 0.45 | 0.116 | 0.170 | 0.226 | 0.287 | 0.384 |
| 0.75 | 0.087 | 0.140 | 0.187 | 0.219 | 0.307 |
| 1.35 | 0.080 | 0.122 | 0.161 | 0.222 | 0.302 |
| 2.30 | 0.093 | 0.148 | 0.192 | 0.232 | 0.336 |
| 4.00 | 0.084 | 0.127 | 0.182 | 0.241 | 0.328 |
| 6.00 | 0.099 | 0.134 | 0.183 | 0.234 | 0.340 |
| 8.00 | 0.092 | 0.138 | 0.195 | 0.244 | 0.320 |
| 10.00 | 0.100 | 0.139 | 0.193 | 0.248 | 0.283 |
| 12.00 | 0.090 | 0.135 | 0.185 | 0.236 | 0.339 |
| 14.00 | 0.086 | 0.141 | 0.178 | 0.222 | 0.320 |
| 16.00 | 0.081 | 0.138 | 0.182 | 0.227 | 0.320 |

The mean squared displacement of As, in Å²:

| Time (ps) | 300 K | 425 K | 550 K | 675 K | 800 K |
| --- | --- | --- | --- | --- | --- |
| 0.05 | 0.021 | 0.030 | 0.038 | 0.048 | 0.058 |
| 0.10 | 0.051 | 0.076 | 0.098 | 0.126 | 0.153 |
| 0.15 | 0.064 | 0.095 | 0.126 | 0.164 | 0.204 |
| 0.25 | 0.106 | 0.152 | 0.199 | 0.255 | 0.319 |
| 0.45 | 0.107 | 0.160 | 0.219 | 0.287 | 0.382 |
| 0.75 | 0.073 | 0.130 | 0.159 | 0.208 | 0.299 |
| 1.35 | 0.067 | 0.110 | 0.148 | 0.205 | 0.294 |
| 2.30 | 0.078 | 0.132 | 0.166 | 0.223 | 0.312 |
| 4.00 | 0.083 | 0.116 | 0.158 | 0.214 | 0.303 |
| 6.00 | 0.075 | 0.113 | 0.166 | 0.211 | 0.294 |
| 8.00 | 0.088 | 0.119 | 0.169 | 0.217 | 0.292 |
| 10.00 | 0.078 | 0.125 | 0.165 | 0.210 | 0.296 |
| 12.00 | 0.079 | 0.114 | 0.167 | 0.225 | 0.310 |
| 14.00 | 0.075 | 0.118 | 0.168 | 0.218 | 0.342 |
| 16.00 | 0.087 | 0.126 | 0.174 | 0.226 | 0.332 |

The mean squared displacement of Te, in Å²:

| Time (ps) | 300 K | 425 K | 550 K | 675 K | 800 K |
| --- | --- | --- | --- | --- | --- |
| 0.05 | 0.014 | 0.020 | 0.025 | 0.031 | 0.037 |
| 0.10 | 0.045 | 0.065 | 0.082 | 0.103 | 0.124 |
| 0.15 | 0.076 | 0.110 | 0.141 | 0.178 | 0.216 |
| 0.25 | 0.113 | 0.163 | 0.215 | 0.279 | 0.347 |
| 0.45 | 0.118 | 0.176 | 0.233 | 0.305 | 0.397 |
| 0.75 | 0.080 | 0.146 | 0.185 | 0.244 | 0.341 |
| 1.35 | 0.085 | 0.128 | 0.167 | 0.229 | 0.308 |
| 2.30 | 0.090 | 0.150 | 0.185 | 0.240 | 0.335 |
| 4.00 | 0.086 | 0.132 | 0.177 | 0.243 | 0.321 |
| 6.00 | 0.088 | 0.126 | 0.169 | 0.232 | 0.327 |
| 8.00 | 0.087 | 0.139 | 0.180 | 0.235 | 0.310 |
| 10.00 | 0.093 | 0.146 | 0.178 | 0.231 | 0.314 |
| 12.00 | 0.085 | 0.128 | 0.184 | 0.237 | 0.322 |
| 14.00 | 0.088 | 0.137 | 0.178 | 0.241 | 0.344 |
| 16.00 | 0.084 | 0.149 | 0.181 | 0.230 | 0.340 |

U is the variance of an atom's position along one direction, for the atoms that kept to one site, with their mean position over each picosecond within 1 Å of it, and B = 8π²U is the thermal factor that diffraction would measure. Their errors are from the scatter among copies of one site, and from how far the run was off its temperature, and are doubled, since the copies don't move independently. The counts and the furthest move compare an atom's mean position in the last picosecond with that in the first, so they leave out vibration and fast turning. D is a sixth of the slope of the mean squared displacement, between a tenth and four tenths of the run. It is resolved if it's over three times its error, from resampling the atoms, and ten atoms went beyond 2 Å, or if it's over twice its error and five went beyond 6 Å. The element then diffuses if two went beyond 6 Å, and otherwise D is an upper limit. Short of that, it changes place if any atom went beyond 2 Å, and strays if over a quarter of its atoms didn't keep to one site. Otherwise it vibrates, off its site if half its atoms ended over 0.5 Å from any.

| T (K) | Element | Atoms | Kept one site | Median from a site (Å) | U (Å²) | B (Å²) | Over 2 Å | Over 6 Å | Furthest (Å) | D (cm²/s) | Verdict |
| --- | --- | --- | --- | --- | --- | --- | --- | --- | --- | --- | --- |
| 300 | F | 32 | 32 | 0.04 | 0.0170 ± 0.0005 | 1.34 ± 0.04 | 0 | 0 | 0.1 | not resolved | vibrates |
| 300 | Mn | 32 | 32 | 0.03 | 0.0153 ± 0.0005 | 1.21 ± 0.04 | 0 | 0 | 0.1 | not resolved | vibrates |
| 300 | As | 32 | 32 | 0.03 | 0.0134 ± 0.0004 | 1.06 ± 0.03 | 0 | 0 | 0.1 | not resolved | vibrates |
| 300 | Te | 128 | 128 | 0.04 | 0.0148 ± 0.0003 | 1.17 ± 0.02 | 0 | 0 | 0.2 | not resolved | vibrates |
| 425 | F | 32 | 32 | 0.07 | 0.0256 ± 0.0009 | 2.02 ± 0.07 | 0 | 0 | 0.2 | not resolved | vibrates |
| 425 | Mn | 32 | 32 | 0.07 | 0.0230 ± 0.0008 | 1.82 ± 0.06 | 0 | 0 | 0.1 | not resolved | vibrates |
| 425 | As | 32 | 32 | 0.10 | 0.0212 ± 0.0008 | 1.68 ± 0.06 | 0 | 0 | 0.2 | not resolved | vibrates |
| 425 | Te | 128 | 128 | 0.09 | 0.0232 ± 0.0007 | 1.83 ± 0.06 | 0 | 0 | 0.2 | not resolved | vibrates |
| 550 | F | 32 | 32 | 0.07 | 0.0331 ± 0.0008 | 2.62 ± 0.06 | 0 | 0 | 0.2 | not resolved | vibrates |
| 550 | Mn | 32 | 32 | 0.05 | 0.0310 ± 0.0009 | 2.45 ± 0.07 | 0 | 0 | 0.2 | not resolved | vibrates |
| 550 | As | 32 | 32 | 0.06 | 0.0280 ± 0.0009 | 2.21 ± 0.07 | 0 | 0 | 0.2 | not resolved | vibrates |
| 550 | Te | 128 | 128 | 0.06 | 0.0302 ± 0.0006 | 2.39 ± 0.05 | 0 | 0 | 0.3 | not resolved | vibrates |
| 675 | F | 32 | 32 | 0.07 | 0.0418 ± 0.0010 | 3.30 ± 0.08 | 0 | 0 | 0.2 | not resolved | vibrates |
| 675 | Mn | 32 | 32 | 0.07 | 0.0393 ± 0.0010 | 3.11 ± 0.08 | 0 | 0 | 0.4 | not resolved | vibrates |
| 675 | As | 32 | 32 | 0.10 | 0.0369 ± 0.0010 | 2.91 ± 0.08 | 0 | 0 | 0.4 | not resolved | vibrates |
| 675 | Te | 128 | 128 | 0.08 | 0.0396 ± 0.0008 | 3.13 ± 0.06 | 0 | 0 | 0.4 | not resolved | vibrates |
| 800 | F | 32 | 32 | 0.10 | 0.0557 ± 0.0029 | 4.40 ± 0.23 | 0 | 0 | 0.2 | not resolved | vibrates |
| 800 | Mn | 32 | 32 | 0.11 | 0.0531 ± 0.0028 | 4.19 ± 0.22 | 0 | 0 | 0.2 | not resolved | vibrates |
| 800 | As | 32 | 31 | 0.09 | 0.0496 ± 0.0028 | 3.92 ± 0.22 | 0 | 0 | 0.3 | not resolved | vibrates |
| 800 | Te | 128 | 127 | 0.12 | 0.0530 ± 0.0025 | 4.18 ± 0.20 | 0 | 0 | 0.4 | not resolved | vibrates |

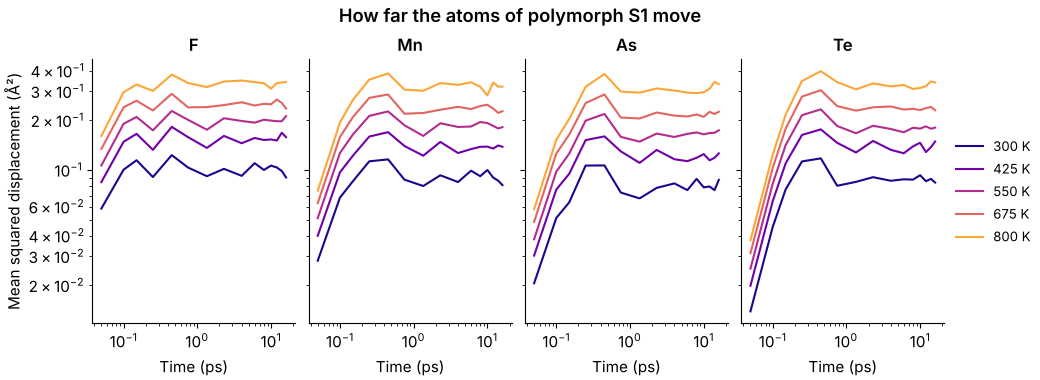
Each element's mean squared displacement against time in polymorph S1, with no defects put in. A level line is bounded motion, such as vibration or a group's turning, and one that keeps rising is hopping, diffusion or the sliding of layers or chains.

### Radial distributions

g(r) is the density of one element's atoms at a distance r from another's, over their mean density. It was gathered in the mean cell in steps of 0.05 Å, and is printed in steps of 0.1 Å from the first that isn't empty.

At 300 K:

| r (Å) | F–F | F–Mn | F–As | F–Te | Mn–Mn | Mn–As | Mn–Te | As–As | As–Te | Te–Te |
| --- | --- | --- | --- | --- | --- | --- | --- | --- | --- | --- |
| 1.85 | 0 | 0.05 | 0 | 0 | 0 | 0 | 0 | 0 | 0 | 0 |
| 1.95 | 0 | 5.05 | 0 | 0 | 0 | 0 | 0 | 0 | 0 | 0 |
| 2.05 | 0 | 32.67 | 0 | 0 | 0 | 0 | 0 | 0 | 0 | 0 |
| 2.15 | 0 | 39.35 | 0 | 0 | 0 | 0 | 0 | 0 | 0 | 0 |
| 2.25 | 0.11 | 15.19 | 0 | 0 | 0 | 0 | 0 | 0 | 0 | 0 |
| 2.35 | 2.31 | 4.03 | 0 | 0 | 0 | 0 | 0 | 0 | 0 | 0 |
| 2.45 | 14.51 | 0.65 | 0 | 0 | 0 | 0 | 0 | 0 | 0.05 | 0 |
| 2.55 | 19.54 | 0.16 | 0 | 0 | 0 | 0 | 0 | 0 | 2.14 | 0 |
| 2.65 | 8.07 | 0.03 | 0 | 0 | 0 | 0 | 0.21 | 0.26 | 7.03 | 0.02 |
| 2.75 | 1.42 | 0 | 0 | 0 | 0 | 0 | 1.31 | 2.33 | 4.98 | 0.56 |
| 2.85 | 0.05 | 0 | 0 | 0.03 | 0 | 0 | 2.85 | 5.88 | 1.00 | 1.75 |
| 2.95 | 0 | 0 | 0 | 0.28 | 0 | 0 | 2.79 | 10.60 | 0.13 | 2.11 |
| 3.05 | 0 | 0 | 0 | 0.73 | 0 | 0 | 2.21 | 8.27 | 0.01 | 1.65 |
| 3.15 | 0 | 0 | 0 | 1.26 | 0.07 | 0 | 2.08 | 4.44 | 0 | 1.12 |
| 3.25 | 0 | 0 | 0 | 1.23 | 1.37 | 0 | 1.79 | 1.21 | 0.02 | 0.65 |
| 3.35 | 0 | 0 | 0.04 | 1.46 | 6.31 | 0 | 1.32 | 0.18 | 0.10 | 0.47 |
| 3.45 | 0 | 0 | 0.22 | 2.28 | 9.18 | 0 | 0.75 | 0 | 0.32 | 0.65 |
| 3.55 | 0 | 0 | 0.63 | 3.51 | 5.78 | 0.03 | 0.28 | 0 | 0.57 | 1.04 |
| 3.65 | 0.01 | 0 | 1.44 | 3.75 | 1.81 | 0.10 | 0.10 | 0.12 | 0.74 | 1.12 |
| 3.75 | 0.23 | 0 | 2.12 | 2.99 | 0.55 | 0.54 | 0.02 | 0.51 | 0.92 | 1.03 |
| 3.85 | 1.59 | 0 | 2.45 | 1.80 | 2.09 | 1.98 | 0.01 | 2.34 | 1.05 | 1.40 |
| 3.95 | 5.36 | 0 | 1.64 | 0.82 | 5.24 | 3.47 | 0.03 | 5.29 | 1.36 | 2.23 |
| 4.05 | 7.06 | 0 | 0.96 | 0.36 | 6.42 | 4.78 | 0.14 | 5.46 | 1.28 | 2.73 |
| 4.15 | 3.16 | 0 | 0.45 | 0.28 | 3.15 | 3.83 | 0.47 | 3.07 | 1.30 | 2.20 |
| 4.25 | 0.72 | 0.07 | 0.12 | 0.35 | 0.82 | 1.97 | 1.08 | 1.26 | 1.12 | 1.40 |
| 4.35 | 0.07 | 0.79 | 0 | 0.45 | 0.17 | 0.89 | 1.76 | 0.20 | 1.02 | 1.01 |
| 4.45 | 0.01 | 2.97 | 0 | 0.36 | 0.01 | 0.22 | 2.07 | 0.01 | 1.12 | 1.04 |
| 4.55 | 0 | 5.01 | 0 | 0.22 | 0 | 0.06 | 2.08 | 0 | 1.30 | 1.06 |
| 4.65 | 0 | 3.77 | 0 | 0.13 | 0 | 0.01 | 1.99 | 0 | 1.41 | 1.06 |
| 4.75 | 0 | 1.17 | 0 | 0.13 | 0 | 0 | 2.00 | 0 | 1.41 | 0.95 |
| 4.85 | 0 | 0.32 | 0 | 0.40 | 0 | 0 | 2.00 | 0 | 1.29 | 0.73 |
| 4.95 | 0 | 0.05 | 0.04 | 0.85 | 0 | 0.01 | 1.88 | 0 | 0.95 | 0.51 |
| 5.05 | 0 | 0 | 0.21 | 1.45 | 0 | 0.06 | 1.61 | 0 | 0.69 | 0.41 |
| 5.15 | 0 | 0 | 0.85 | 1.63 | 0 | 0.41 | 1.09 | 0 | 0.70 | 0.45 |
| 5.25 | 0 | 0 | 2.08 | 1.49 | 0 | 1.00 | 0.70 | 0 | 0.93 | 0.54 |
| 5.35 | 0 | 0 | 3.61 | 1.39 | 0 | 1.84 | 0.49 | 0 | 1.18 | 0.61 |
| 5.45 | 0 | 0 | 4.40 | 1.44 | 0 | 2.29 | 0.35 | 0 | 1.31 | 0.66 |
| 5.55 | 0 | 0 | 3.95 | 1.27 | 0 | 2.16 | 0.30 | 0 | 1.29 | 0.69 |
| 5.65 | 0 | 0.01 | 2.74 | 1.38 | 0 | 1.28 | 0.34 | 0 | 1.08 | 0.69 |
| 5.75 | 0 | 0.07 | 1.29 | 1.42 | 0 | 0.55 | 0.33 | 0 | 0.73 | 0.67 |
| 5.85 | 0.01 | 0.48 | 0.62 | 1.51 | 0 | 0.22 | 0.32 | 0 | 0.46 | 0.79 |
| 5.95 | 0.17 | 1.74 | 0.71 | 1.34 | 0 | 0.03 | 0.32 | 0 | 0.42 | 0.99 |

At 425 K:

| r (Å) | F–F | F–Mn | F–As | F–Te | Mn–Mn | Mn–As | Mn–Te | As–As | As–Te | Te–Te |
| --- | --- | --- | --- | --- | --- | --- | --- | --- | --- | --- |
| 1.85 | 0 | 0.29 | 0 | 0 | 0 | 0 | 0 | 0 | 0 | 0 |
| 1.95 | 0 | 7.57 | 0 | 0 | 0 | 0 | 0 | 0 | 0 | 0 |
| 2.05 | 0 | 30.46 | 0 | 0 | 0 | 0 | 0 | 0 | 0 | 0 |
| 2.15 | 0.04 | 34.16 | 0 | 0 | 0 | 0 | 0 | 0 | 0 | 0 |
| 2.25 | 0.39 | 16.71 | 0 | 0 | 0 | 0 | 0 | 0 | 0 | 0 |
| 2.35 | 3.68 | 5.78 | 0 | 0 | 0 | 0 | 0 | 0 | 0 | 0 |
| 2.45 | 12.89 | 1.34 | 0 | 0 | 0 | 0 | 0 | 0.03 | 0.16 | 0 |
| 2.55 | 15.46 | 0.52 | 0 | 0 | 0 | 0 | 0.02 | 0.20 | 2.44 | 0 |
| 2.65 | 9.65 | 0.13 | 0 | 0 | 0 | 0 | 0.35 | 0.90 | 6.30 | 0.09 |
| 2.75 | 3.04 | 0.06 | 0 | 0.01 | 0 | 0 | 1.51 | 2.69 | 4.51 | 0.74 |
| 2.85 | 0.59 | 0.01 | 0 | 0.07 | 0 | 0 | 2.50 | 6.25 | 1.56 | 1.65 |
| 2.95 | 0.04 | 0 | 0 | 0.32 | 0 | 0 | 2.78 | 8.13 | 0.31 | 1.90 |
| 3.05 | 0 | 0 | 0 | 0.72 | 0.04 | 0 | 2.41 | 7.99 | 0.08 | 1.57 |
| 3.15 | 0 | 0 | 0 | 1.24 | 0.13 | 0 | 1.89 | 4.27 | 0.02 | 1.03 |
| 3.25 | 0 | 0 | 0.01 | 1.48 | 1.87 | 0 | 1.62 | 2.08 | 0.06 | 0.79 |
| 3.35 | 0 | 0 | 0.14 | 1.70 | 5.64 | 0 | 1.17 | 0.66 | 0.15 | 0.65 |
| 3.45 | 0 | 0 | 0.29 | 2.41 | 8.01 | 0 | 0.81 | 0.06 | 0.28 | 0.73 |
| 3.55 | 0.01 | 0 | 0.85 | 2.98 | 5.90 | 0.06 | 0.45 | 0.10 | 0.55 | 0.95 |
| 3.65 | 0.07 | 0 | 1.37 | 3.24 | 2.47 | 0.25 | 0.17 | 0.17 | 0.74 | 1.00 |
| 3.75 | 0.50 | 0 | 1.98 | 2.81 | 1.28 | 0.77 | 0.05 | 1.05 | 0.93 | 1.09 |
| 3.85 | 2.09 | 0 | 1.89 | 1.85 | 2.41 | 1.95 | 0.04 | 2.59 | 1.09 | 1.52 |
| 3.95 | 4.72 | 0 | 1.56 | 1.08 | 4.47 | 3.40 | 0.07 | 4.31 | 1.27 | 2.14 |
| 4.05 | 5.65 | 0.01 | 1.15 | 0.57 | 5.62 | 4.06 | 0.26 | 4.51 | 1.28 | 2.43 |
| 4.15 | 3.50 | 0.04 | 0.49 | 0.38 | 3.33 | 3.37 | 0.62 | 3.24 | 1.25 | 2.12 |
| 4.25 | 1.34 | 0.24 | 0.25 | 0.39 | 1.35 | 2.45 | 1.11 | 1.71 | 1.13 | 1.58 |
| 4.35 | 0.29 | 1.05 | 0.10 | 0.35 | 0.39 | 1.06 | 1.57 | 0.51 | 1.03 | 1.22 |
| 4.45 | 0.05 | 2.81 | 0.01 | 0.33 | 0.06 | 0.31 | 1.89 | 0.10 | 1.15 | 1.06 |
| 4.55 | 0 | 4.00 | 0 | 0.21 | 0.02 | 0.18 | 1.97 | 0.02 | 1.27 | 1.03 |
| 4.65 | 0 | 3.45 | 0 | 0.21 | 0 | 0.03 | 1.96 | 0.01 | 1.32 | 0.98 |
| 4.75 | 0 | 1.73 | 0.02 | 0.23 | 0 | 0 | 2.01 | 0 | 1.38 | 0.89 |
| 4.85 | 0 | 0.64 | 0.04 | 0.47 | 0 | 0.02 | 1.88 | 0 | 1.24 | 0.75 |
| 4.95 | 0 | 0.12 | 0.15 | 0.94 | 0 | 0.08 | 1.87 | 0 | 1.00 | 0.60 |
| 5.05 | 0 | 0.04 | 0.49 | 1.24 | 0 | 0.21 | 1.61 | 0 | 0.76 | 0.50 |
| 5.15 | 0 | 0.01 | 1.13 | 1.49 | 0 | 0.51 | 1.09 | 0 | 0.82 | 0.45 |
| 5.25 | 0 | 0 | 2.17 | 1.47 | 0 | 1.11 | 0.83 | 0 | 0.88 | 0.49 |
| 5.35 | 0 | 0 | 3.15 | 1.44 | 0 | 1.66 | 0.55 | 0 | 1.06 | 0.55 |
| 5.45 | 0 | 0 | 3.84 | 1.41 | 0 | 1.97 | 0.41 | 0 | 1.28 | 0.62 |
| 5.55 | 0 | 0.02 | 3.57 | 1.33 | 0 | 1.85 | 0.32 | 0 | 1.23 | 0.64 |
| 5.65 | 0.01 | 0.01 | 2.66 | 1.37 | 0 | 1.35 | 0.32 | 0 | 1.11 | 0.69 |
| 5.75 | 0.01 | 0.16 | 1.63 | 1.41 | 0 | 0.73 | 0.33 | 0 | 0.75 | 0.73 |
| 5.85 | 0.04 | 0.62 | 1.05 | 1.34 | 0 | 0.27 | 0.34 | 0.01 | 0.56 | 0.84 |
| 5.95 | 0.31 | 1.52 | 0.89 | 1.16 | 0 | 0.09 | 0.32 | 0.03 | 0.54 | 1.03 |

At 550 K:

| r (Å) | F–F | F–Mn | F–As | F–Te | Mn–Mn | Mn–As | Mn–Te | As–As | As–Te | Te–Te |
| --- | --- | --- | --- | --- | --- | --- | --- | --- | --- | --- |
| 1.85 | 0 | 0.48 | 0 | 0 | 0 | 0 | 0 | 0 | 0 | 0 |
| 1.95 | 0 | 8.51 | 0 | 0 | 0 | 0 | 0 | 0 | 0 | 0 |
| 2.05 | 0 | 29.52 | 0 | 0 | 0 | 0 | 0 | 0 | 0 | 0 |
| 2.15 | 0 | 30.88 | 0 | 0 | 0 | 0 | 0 | 0 | 0 | 0 |
| 2.25 | 0.44 | 17.44 | 0 | 0 | 0 | 0 | 0 | 0 | 0 | 0 |
| 2.35 | 3.51 | 6.94 | 0 | 0 | 0 | 0 | 0 | 0 | 0 | 0 |
| 2.45 | 11.03 | 2.28 | 0 | 0 | 0 | 0 | 0 | 0.09 | 0.31 | 0 |
| 2.55 | 14.64 | 0.56 | 0 | 0 | 0 | 0 | 0.05 | 0.37 | 2.58 | 0.01 |
| 2.65 | 10.45 | 0.28 | 0 | 0 | 0 | 0 | 0.39 | 1.11 | 5.71 | 0.15 |
| 2.75 | 4.26 | 0.11 | 0 | 0.02 | 0 | 0 | 1.55 | 2.84 | 4.39 | 0.88 |
| 2.85 | 0.95 | 0.05 | 0 | 0.13 | 0 | 0 | 2.47 | 5.98 | 1.69 | 1.61 |
| 2.95 | 0.22 | 0.01 | 0 | 0.42 | 0 | 0 | 2.66 | 8.01 | 0.44 | 1.72 |
| 3.05 | 0.04 | 0 | 0 | 0.72 | 0.02 | 0 | 2.32 | 6.71 | 0.19 | 1.40 |
| 3.15 | 0 | 0.01 | 0 | 1.13 | 0.39 | 0 | 1.85 | 4.39 | 0.08 | 1.10 |
| 3.25 | 0 | 0 | 0.05 | 1.41 | 2.20 | 0 | 1.48 | 2.15 | 0.12 | 0.81 |
| 3.35 | 0 | 0 | 0.19 | 1.94 | 5.56 | 0 | 1.10 | 1.07 | 0.17 | 0.81 |
| 3.45 | 0 | 0 | 0.37 | 2.38 | 7.20 | 0.05 | 0.84 | 0.49 | 0.35 | 0.80 |
| 3.55 | 0 | 0 | 0.73 | 2.83 | 5.68 | 0.08 | 0.48 | 0.18 | 0.51 | 0.87 |
| 3.65 | 0.13 | 0 | 1.15 | 2.96 | 2.78 | 0.36 | 0.31 | 0.52 | 0.80 | 0.99 |
| 3.75 | 0.62 | 0 | 1.61 | 2.54 | 1.71 | 0.90 | 0.16 | 1.35 | 0.88 | 1.17 |
| 3.85 | 2.04 | 0 | 1.72 | 1.92 | 2.31 | 1.96 | 0.11 | 2.35 | 1.04 | 1.53 |
| 3.95 | 4.12 | 0 | 1.56 | 1.26 | 4.26 | 2.86 | 0.15 | 3.50 | 1.21 | 1.98 |
| 4.05 | 4.90 | 0 | 1.25 | 0.85 | 4.65 | 3.35 | 0.35 | 3.79 | 1.22 | 2.23 |
| 4.15 | 3.62 | 0.05 | 0.80 | 0.49 | 3.56 | 3.15 | 0.69 | 3.33 | 1.26 | 2.01 |
| 4.25 | 1.88 | 0.28 | 0.33 | 0.39 | 1.75 | 2.22 | 1.11 | 1.99 | 1.12 | 1.67 |
| 4.35 | 0.70 | 1.09 | 0.12 | 0.34 | 0.74 | 1.55 | 1.51 | 0.90 | 1.15 | 1.30 |
| 4.45 | 0.15 | 2.64 | 0.09 | 0.28 | 0.17 | 0.81 | 1.79 | 0.29 | 1.19 | 1.15 |
| 4.55 | 0.03 | 3.39 | 0.04 | 0.25 | 0.06 | 0.31 | 1.97 | 0.14 | 1.26 | 1.02 |
| 4.65 | 0 | 3.36 | 0.02 | 0.21 | 0.02 | 0.15 | 1.96 | 0.04 | 1.28 | 0.93 |
| 4.75 | 0 | 1.99 | 0.02 | 0.34 | 0.01 | 0.04 | 1.94 | 0.01 | 1.32 | 0.85 |
| 4.85 | 0 | 0.90 | 0.07 | 0.53 | 0 | 0.04 | 1.78 | 0 | 1.16 | 0.76 |
| 4.95 | 0 | 0.33 | 0.22 | 0.86 | 0 | 0.12 | 1.69 | 0 | 1.04 | 0.63 |
| 5.05 | 0 | 0.07 | 0.53 | 1.09 | 0 | 0.29 | 1.51 | 0 | 0.89 | 0.55 |
| 5.15 | 0 | 0.01 | 1.22 | 1.32 | 0 | 0.63 | 1.19 | 0 | 0.85 | 0.51 |
| 5.25 | 0 | 0.01 | 1.99 | 1.42 | 0 | 1.01 | 0.92 | 0 | 0.87 | 0.51 |
| 5.35 | 0 | 0 | 2.83 | 1.49 | 0 | 1.41 | 0.67 | 0 | 0.98 | 0.57 |
| 5.45 | 0 | 0 | 3.19 | 1.46 | 0 | 1.63 | 0.50 | 0 | 1.12 | 0.60 |
| 5.55 | 0 | 0 | 3.31 | 1.49 | 0 | 1.70 | 0.39 | 0 | 1.24 | 0.62 |
| 5.65 | 0 | 0.07 | 2.70 | 1.45 | 0 | 1.31 | 0.35 | 0 | 1.09 | 0.67 |
| 5.75 | 0.02 | 0.22 | 1.94 | 1.36 | 0 | 0.89 | 0.37 | 0 | 0.87 | 0.75 |
| 5.85 | 0.10 | 0.64 | 1.36 | 1.26 | 0 | 0.46 | 0.33 | 0.02 | 0.65 | 0.84 |
| 5.95 | 0.31 | 1.32 | 1.22 | 1.10 | 0 | 0.27 | 0.34 | 0.06 | 0.62 | 1.02 |

At 675 K:

| r (Å) | F–F | F–Mn | F–As | F–Te | Mn–Mn | Mn–As | Mn–Te | As–As | As–Te | Te–Te |
| --- | --- | --- | --- | --- | --- | --- | --- | --- | --- | --- |
| 1.85 | 0 | 0.86 | 0 | 0 | 0 | 0 | 0 | 0 | 0 | 0 |
| 1.95 | 0 | 11.05 | 0 | 0 | 0 | 0 | 0 | 0 | 0 | 0 |
| 2.05 | 0 | 27.62 | 0 | 0 | 0 | 0 | 0 | 0 | 0 | 0 |
| 2.15 | 0 | 27.82 | 0 | 0 | 0 | 0 | 0 | 0 | 0 | 0 |
| 2.25 | 0.96 | 17.35 | 0 | 0 | 0 | 0 | 0 | 0 | 0 | 0 |
| 2.35 | 3.81 | 7.51 | 0 | 0 | 0 | 0 | 0 | 0.03 | 0.01 | 0 |
| 2.45 | 9.36 | 2.91 | 0 | 0 | 0 | 0 | 0 | 0.09 | 0.42 | 0 |
| 2.55 | 13.04 | 1.41 | 0 | 0 | 0 | 0 | 0.07 | 0.72 | 2.91 | 0.02 |
| 2.65 | 11.20 | 0.49 | 0 | 0.01 | 0 | 0 | 0.53 | 1.47 | 5.12 | 0.21 |
| 2.75 | 5.10 | 0.35 | 0 | 0.04 | 0 | 0 | 1.58 | 3.87 | 3.93 | 0.92 |
| 2.85 | 1.61 | 0.12 | 0 | 0.15 | 0 | 0 | 2.28 | 4.90 | 1.94 | 1.49 |
| 2.95 | 0.48 | 0.04 | 0 | 0.45 | 0.02 | 0 | 2.64 | 6.00 | 0.75 | 1.63 |
| 3.05 | 0.04 | 0.02 | 0.01 | 0.74 | 0.08 | 0 | 2.30 | 6.36 | 0.20 | 1.38 |
| 3.15 | 0 | 0 | 0.02 | 1.14 | 0.80 | 0.01 | 1.75 | 4.68 | 0.15 | 1.10 |
| 3.25 | 0 | 0.01 | 0.07 | 1.64 | 2.45 | 0 | 1.44 | 2.83 | 0.13 | 0.85 |
| 3.35 | 0 | 0.01 | 0.27 | 1.98 | 4.72 | 0.01 | 1.11 | 1.57 | 0.22 | 0.79 |
| 3.45 | 0 | 0 | 0.43 | 2.41 | 6.65 | 0.09 | 0.79 | 0.67 | 0.32 | 0.79 |
| 3.55 | 0.09 | 0 | 0.73 | 2.58 | 5.15 | 0.16 | 0.58 | 0.54 | 0.45 | 0.86 |
| 3.65 | 0.25 | 0 | 1.19 | 2.60 | 3.44 | 0.44 | 0.36 | 0.82 | 0.71 | 1.02 |
| 3.75 | 0.73 | 0 | 1.49 | 2.29 | 2.41 | 1.10 | 0.25 | 1.39 | 0.89 | 1.24 |
| 3.85 | 2.35 | 0.01 | 1.69 | 1.92 | 2.81 | 1.93 | 0.21 | 2.29 | 1.08 | 1.56 |
| 3.95 | 3.85 | 0.01 | 1.42 | 1.40 | 3.72 | 2.79 | 0.25 | 3.37 | 1.22 | 1.87 |
| 4.05 | 4.07 | 0.03 | 1.09 | 0.97 | 4.19 | 2.93 | 0.44 | 3.42 | 1.23 | 2.03 |
| 4.15 | 3.59 | 0.10 | 0.75 | 0.64 | 3.44 | 2.78 | 0.65 | 2.61 | 1.20 | 1.91 |
| 4.25 | 1.92 | 0.44 | 0.52 | 0.44 | 1.86 | 2.31 | 1.09 | 2.07 | 1.14 | 1.69 |
| 4.35 | 0.91 | 1.11 | 0.25 | 0.36 | 0.99 | 1.54 | 1.36 | 1.33 | 1.17 | 1.43 |
| 4.45 | 0.40 | 2.49 | 0.10 | 0.33 | 0.38 | 1.02 | 1.73 | 0.58 | 1.19 | 1.23 |
| 4.55 | 0.14 | 2.98 | 0.06 | 0.29 | 0.17 | 0.48 | 1.84 | 0.19 | 1.25 | 1.05 |
| 4.65 | 0.03 | 3.14 | 0.03 | 0.31 | 0.05 | 0.21 | 1.81 | 0.07 | 1.25 | 0.93 |
| 4.75 | 0.02 | 2.02 | 0.05 | 0.40 | 0.02 | 0.13 | 1.98 | 0.03 | 1.20 | 0.87 |
| 4.85 | 0 | 1.13 | 0.14 | 0.55 | 0 | 0.10 | 1.79 | 0.02 | 1.16 | 0.75 |
| 4.95 | 0 | 0.51 | 0.33 | 0.82 | 0 | 0.19 | 1.68 | 0.01 | 1.04 | 0.69 |
| 5.05 | 0 | 0.19 | 0.65 | 1.08 | 0 | 0.35 | 1.51 | 0 | 0.96 | 0.59 |
| 5.15 | 0 | 0.05 | 1.36 | 1.23 | 0 | 0.63 | 1.24 | 0 | 0.88 | 0.53 |
| 5.25 | 0 | 0.01 | 1.97 | 1.38 | 0 | 0.95 | 0.97 | 0 | 0.93 | 0.54 |
| 5.35 | 0 | 0.01 | 2.61 | 1.45 | 0 | 1.32 | 0.69 | 0 | 0.99 | 0.54 |
| 5.45 | 0 | 0.01 | 2.97 | 1.36 | 0 | 1.45 | 0.55 | 0 | 1.05 | 0.56 |
| 5.55 | 0 | 0.03 | 2.86 | 1.41 | 0 | 1.55 | 0.45 | 0 | 1.10 | 0.62 |
| 5.65 | 0.01 | 0.11 | 2.57 | 1.43 | 0 | 1.25 | 0.39 | 0 | 1.03 | 0.66 |
| 5.75 | 0.03 | 0.29 | 2.04 | 1.38 | 0 | 0.92 | 0.35 | 0.01 | 0.94 | 0.76 |
| 5.85 | 0.17 | 0.71 | 1.67 | 1.24 | 0 | 0.68 | 0.36 | 0.02 | 0.81 | 0.86 |
| 5.95 | 0.36 | 1.24 | 1.34 | 1.02 | 0 | 0.35 | 0.36 | 0.13 | 0.76 | 0.97 |

At 800 K:

| r (Å) | F–F | F–Mn | F–As | F–Te | Mn–Mn | Mn–As | Mn–Te | As–As | As–Te | Te–Te |
| --- | --- | --- | --- | --- | --- | --- | --- | --- | --- | --- |
| 1.75 | 0 | 0.03 | 0 | 0 | 0 | 0 | 0 | 0 | 0 | 0 |
| 1.85 | 0 | 1.56 | 0 | 0 | 0 | 0 | 0 | 0 | 0 | 0 |
| 1.95 | 0 | 12.99 | 0 | 0 | 0 | 0 | 0 | 0 | 0 | 0 |
| 2.05 | 0 | 26.60 | 0 | 0 | 0 | 0 | 0 | 0 | 0 | 0 |
| 2.15 | 0.08 | 24.91 | 0 | 0 | 0 | 0 | 0 | 0 | 0 | 0 |
| 2.25 | 1.11 | 16.15 | 0 | 0 | 0 | 0 | 0 | 0 | 0 | 0 |
| 2.35 | 4.14 | 8.26 | 0 | 0 | 0 | 0 | 0 | 0.03 | 0.04 | 0 |
| 2.45 | 8.61 | 3.92 | 0 | 0 | 0 | 0 | 0 | 0.41 | 0.64 | 0 |
| 2.55 | 11.53 | 1.85 | 0 | 0 | 0 | 0 | 0.09 | 1.39 | 2.87 | 0.02 |
| 2.65 | 10.64 | 0.70 | 0 | 0 | 0 | 0 | 0.60 | 2.86 | 4.81 | 0.25 |
| 2.75 | 5.70 | 0.42 | 0 | 0.06 | 0 | 0 | 1.63 | 3.16 | 3.71 | 0.88 |
| 2.85 | 2.45 | 0.15 | 0 | 0.20 | 0 | 0 | 2.24 | 4.63 | 2.02 | 1.58 |
| 2.95 | 0.94 | 0.09 | 0 | 0.42 | 0.02 | 0 | 2.48 | 4.72 | 0.79 | 1.51 |
| 3.05 | 0.23 | 0.04 | 0.03 | 0.79 | 0.20 | 0 | 2.05 | 4.93 | 0.39 | 1.29 |
| 3.15 | 0.06 | 0.05 | 0.07 | 1.14 | 0.94 | 0.01 | 1.79 | 4.61 | 0.21 | 1.09 |
| 3.25 | 0.02 | 0.04 | 0.11 | 1.43 | 2.39 | 0 | 1.29 | 2.92 | 0.20 | 0.85 |
| 3.35 | 0.07 | 0.02 | 0.24 | 2.01 | 4.69 | 0.04 | 1.12 | 2.26 | 0.28 | 0.89 |
| 3.45 | 0.08 | 0.01 | 0.53 | 2.32 | 5.93 | 0.10 | 0.83 | 1.04 | 0.36 | 0.80 |
| 3.55 | 0.12 | 0.01 | 0.65 | 2.40 | 5.03 | 0.22 | 0.66 | 0.99 | 0.51 | 0.89 |
| 3.65 | 0.43 | 0.01 | 1.16 | 2.41 | 3.73 | 0.79 | 0.43 | 0.99 | 0.73 | 1.07 |
| 3.75 | 1.13 | 0 | 1.36 | 2.35 | 2.73 | 1.09 | 0.34 | 1.58 | 0.90 | 1.31 |
| 3.85 | 2.32 | 0 | 1.39 | 1.91 | 3.65 | 1.79 | 0.30 | 2.45 | 1.03 | 1.55 |
| 3.95 | 3.34 | 0.01 | 1.19 | 1.52 | 3.37 | 2.28 | 0.36 | 3.19 | 1.11 | 1.81 |
| 4.05 | 3.80 | 0.04 | 1.12 | 1.05 | 3.69 | 2.81 | 0.50 | 3.04 | 1.15 | 1.97 |
| 4.15 | 3.09 | 0.21 | 0.87 | 0.73 | 3.02 | 2.40 | 0.77 | 2.66 | 1.13 | 1.88 |
| 4.25 | 2.18 | 0.63 | 0.66 | 0.54 | 2.18 | 2.18 | 0.99 | 1.77 | 1.18 | 1.68 |
| 4.35 | 1.15 | 1.25 | 0.31 | 0.38 | 1.06 | 1.62 | 1.25 | 1.34 | 1.20 | 1.40 |
| 4.45 | 0.52 | 2.26 | 0.25 | 0.31 | 0.56 | 1.24 | 1.54 | 0.75 | 1.23 | 1.21 |
| 4.55 | 0.18 | 2.81 | 0.08 | 0.27 | 0.19 | 0.65 | 1.70 | 0.33 | 1.15 | 1.06 |
| 4.65 | 0.07 | 2.64 | 0.07 | 0.37 | 0.08 | 0.35 | 1.90 | 0.12 | 1.26 | 0.98 |
| 4.75 | 0.01 | 2.09 | 0.13 | 0.44 | 0.04 | 0.24 | 1.86 | 0.05 | 1.23 | 0.86 |
| 4.85 | 0 | 1.32 | 0.17 | 0.61 | 0.03 | 0.23 | 1.81 | 0.04 | 1.18 | 0.75 |
| 4.95 | 0.01 | 0.63 | 0.46 | 0.75 | 0.01 | 0.27 | 1.64 | 0 | 1.02 | 0.71 |
| 5.05 | 0 | 0.26 | 0.87 | 1.04 | 0 | 0.42 | 1.45 | 0.02 | 0.94 | 0.59 |
| 5.15 | 0 | 0.07 | 1.23 | 1.14 | 0 | 0.70 | 1.30 | 0 | 0.94 | 0.57 |
| 5.25 | 0 | 0.07 | 1.85 | 1.35 | 0 | 0.85 | 0.97 | 0 | 0.92 | 0.53 |
| 5.35 | 0 | 0.03 | 2.32 | 1.35 | 0 | 1.10 | 0.78 | 0 | 0.98 | 0.57 |
| 5.45 | 0 | 0.03 | 2.80 | 1.41 | 0 | 1.18 | 0.60 | 0 | 1.05 | 0.58 |
| 5.55 | 0.01 | 0.07 | 2.78 | 1.37 | 0 | 1.39 | 0.48 | 0 | 1.02 | 0.59 |
| 5.65 | 0.04 | 0.18 | 2.35 | 1.39 | 0 | 1.29 | 0.42 | 0.03 | 1.04 | 0.65 |
| 5.75 | 0.10 | 0.46 | 2.17 | 1.30 | 0 | 0.92 | 0.35 | 0.04 | 0.95 | 0.77 |
| 5.85 | 0.21 | 0.80 | 1.74 | 1.24 | 0 | 0.72 | 0.37 | 0.11 | 0.84 | 0.85 |
| 5.95 | 0.48 | 1.20 | 1.30 | 1.09 | 0 | 0.45 | 0.38 | 0.19 | 0.85 | 0.98 |

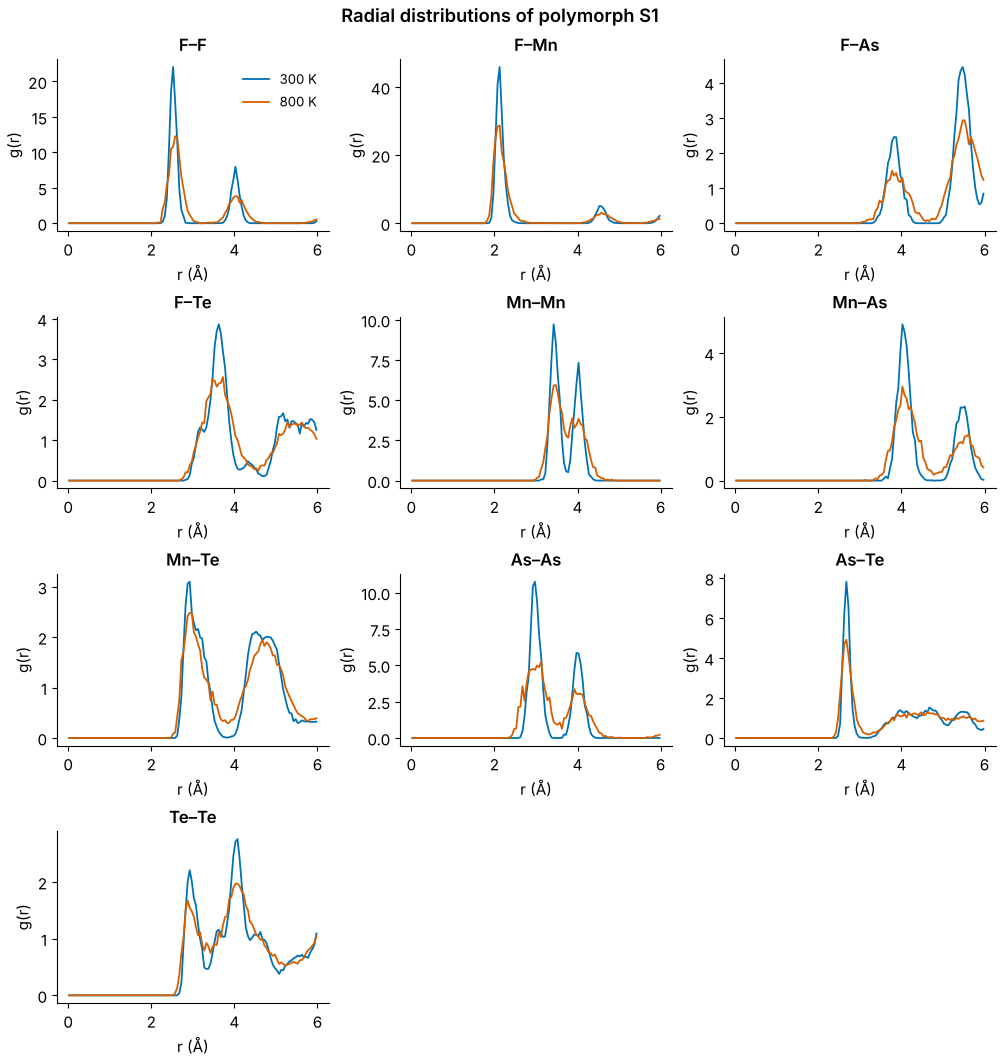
The radial distribution of each pair of elements in polymorph S1, at 300 and 800 K.

The number of neighbours is the integral of 4πr²ρ g(r) out to the minimum after the first peak, on the finer steps. A peak under 0.8 doesn't count, and a pair is left out unless g(r), smoothed, then falls to under 1 and under 0.6 of the peak within the range gathered.

| T (K) | Pair | Peak (Å) | Height | Minimum (Å) | Of the second round the first | Of the first round the second |
| --- | --- | --- | --- | --- | --- | --- |
| 300 | F–F | 2.53 | 22.0 | 3.05 | 2.00 | 2.00 |
| 425 | F–F | 2.48 | 16.5 | 3.15 | 2.00 | 2.00 |
| 550 | F–F | 2.53 | 15.5 | 3.20 | 2.00 | 2.00 |
| 675 | F–F | 2.58 | 13.8 | 3.25 | 2.00 | 2.00 |
| 800 | F–F | 2.58 | 12.3 | 3.25 | 2.00 | 2.00 |
| 300 | F–Mn | 2.12 | 45.9 | 2.85 | 3.00 | 3.00 |
| 425 | F–Mn | 2.12 | 37.9 | 3.00 | 3.00 | 3.00 |
| 550 | F–Mn | 2.12 | 35.0 | 3.30 | 3.00 | 3.00 |
| 675 | F–Mn | 2.12 | 31.5 | 3.50 | 3.00 | 3.00 |
| 800 | F–Mn | 2.12 | 28.8 | 3.70 | 3.00 | 3.00 |
| 300 | F–As | 3.83 | 2.5 | 4.50 | 1.00 | 1.00 |
| 425 | F–As | 3.78 | 2.0 | 4.60 | 1.00 | 1.00 |
| 550 | F–As | 3.93 | 1.9 | 4.70 | 1.00 | 1.00 |
| 675 | F–As | 3.88 | 1.8 | 4.70 | 1.00 | 1.00 |
| 800 | F–As | 3.78 | 1.5 | 4.65 | 1.00 | 1.00 |
| 300 | F–Te | 3.62 | 3.9 | 4.70 | 7.98 | 1.99 |
| 425 | F–Te | 3.62 | 3.3 | 4.65 | 7.91 | 1.98 |
| 550 | F–Te | 3.62 | 3.1 | 4.65 | 7.92 | 1.98 |
| 675 | F–Te | 3.68 | 2.6 | 4.60 | 7.83 | 1.96 |
| 800 | F–Te | 3.73 | 2.6 | 4.55 | 7.70 | 1.93 |
| 300 | Mn–Mn | 3.43 | 9.7 | 3.75 | 2.01 | 2.01 |
| 800 | Mn–Mn | 3.48 | 6.0 | 5.10 | 4.00 | 4.00 |
| 300 | Mn–As | 4.03 | 4.9 | 4.85 | 2.00 | 2.00 |
| 425 | Mn–As | 4.03 | 4.1 | 4.80 | 2.00 | 2.00 |
| 550 | Mn–As | 4.08 | 3.4 | 4.85 | 2.00 | 2.00 |
| 675 | Mn–As | 4.12 | 3.1 | 4.85 | 2.00 | 2.00 |
| 800 | Mn–As | 4.03 | 2.9 | 4.85 | 1.99 | 1.99 |
| 300 | Mn–Te | 2.93 | 3.1 | 3.85 | 4.00 | 1.00 |
| 425 | Mn–Te | 2.98 | 2.8 | 3.85 | 4.00 | 1.00 |
| 550 | Mn–Te | 2.98 | 2.8 | 3.90 | 4.02 | 1.01 |
| 675 | Mn–Te | 2.98 | 2.7 | 3.90 | 4.03 | 1.01 |
| 800 | Mn–Te | 2.93 | 2.5 | 3.85 | 3.97 | 0.99 |
| 300 | As–As | 2.98 | 10.8 | 3.55 | 2.00 | 2.00 |
| 425 | As–As | 3.03 | 9.0 | 3.55 | 2.00 | 2.00 |
| 550 | As–As | 2.98 | 8.3 | 3.60 | 2.01 | 2.01 |
| 675 | As–As | 3.03 | 7.0 | 3.55 | 2.00 | 2.00 |
| 800 | As–As | 3.12 | 5.3 | 3.55 | 1.97 | 1.97 |
| 300 | As–Te | 2.68 | 7.8 | 3.15 | 3.00 | 0.75 |
| 425 | As–Te | 2.68 | 6.8 | 3.20 | 3.00 | 0.75 |
| 550 | As–Te | 2.68 | 5.9 | 3.20 | 3.00 | 0.75 |
| 675 | As–Te | 2.68 | 5.3 | 3.20 | 2.99 | 0.75 |
| 800 | As–Te | 2.68 | 4.9 | 3.25 | 3.01 | 0.75 |
| 300 | Te–Te | 2.93 | 2.2 | 3.35 | 1.98 | 1.98 |
| 425 | Te–Te | 2.93 | 2.0 | 3.40 | 2.07 | 2.07 |
| 550 | Te–Te | 2.98 | 1.7 | 3.40 | 2.07 | 2.07 |
| 675 | Te–Te | 2.93 | 1.7 | 3.40 | 2.03 | 2.03 |
| 800 | Te–Te | 2.88 | 1.7 | 3.45 | 2.13 | 2.13 |

### Vibrational spectra

Each element's spectrum is the power of the Fourier transform of its velocities, in overlapping windows of 4 ps, with the frequencies corrected for the time step. For comparison the 672 harmonic modes of the same box were found at 0 K by finite displacements, up to 13.3 THz, and none is imaginary beyond 0.3i THz. The difference between the two is from expansion and anharmonic motion.

The spectrum of F in 1/THz, smoothed by a Gaussian of σ = 0.15 THz, up to 15.1 THz and without the empty rows:

| THz | Harmonic | 300 K | 425 K | 550 K | 675 K | 800 K |
| --- | --- | --- | --- | --- | --- | --- |
| 0.12 | 0.002 | 0.000 | 0.000 | 0.000 | 0.000 | 0.001 |
| 0.38 | 0.000 | 0.001 | 0.002 | 0.002 | 0.002 | 0.004 |
| 0.62 | 0.003 | 0.005 | 0.007 | 0.008 | 0.007 | 0.009 |
| 0.88 | 0.011 | 0.011 | 0.013 | 0.015 | 0.014 | 0.016 |
| 1.12 | 0.020 | 0.020 | 0.020 | 0.026 | 0.025 | 0.025 |
| 1.38 | 0.032 | 0.026 | 0.026 | 0.032 | 0.031 | 0.033 |
| 1.62 | 0.025 | 0.023 | 0.025 | 0.028 | 0.027 | 0.032 |
| 1.88 | 0.017 | 0.023 | 0.022 | 0.027 | 0.027 | 0.030 |
| 2.12 | 0.027 | 0.029 | 0.025 | 0.031 | 0.031 | 0.031 |
| 2.38 | 0.035 | 0.029 | 0.029 | 0.031 | 0.032 | 0.034 |
| 2.62 | 0.028 | 0.029 | 0.031 | 0.032 | 0.034 | 0.041 |
| 2.88 | 0.031 | 0.042 | 0.039 | 0.041 | 0.041 | 0.052 |
| 3.12 | 0.096 | 0.072 | 0.069 | 0.062 | 0.061 | 0.070 |
| 3.38 | 0.216 | 0.119 | 0.126 | 0.105 | 0.102 | 0.105 |
| 3.62 | 0.178 | 0.145 | 0.173 | 0.156 | 0.149 | 0.154 |
| 3.88 | 0.138 | 0.145 | 0.175 | 0.173 | 0.170 | 0.179 |
| 4.12 | 0.143 | 0.167 | 0.162 | 0.183 | 0.174 | 0.174 |
| 4.38 | 0.183 | 0.174 | 0.157 | 0.182 | 0.166 | 0.161 |
| 4.62 | 0.152 | 0.133 | 0.131 | 0.145 | 0.138 | 0.144 |
| 4.88 | 0.062 | 0.087 | 0.098 | 0.116 | 0.121 | 0.136 |
| 5.12 | 0.035 | 0.066 | 0.084 | 0.100 | 0.121 | 0.130 |
| 5.38 | 0.040 | 0.066 | 0.077 | 0.085 | 0.107 | 0.105 |
| 5.62 | 0.049 | 0.060 | 0.067 | 0.072 | 0.084 | 0.079 |
| 5.88 | 0.030 | 0.049 | 0.054 | 0.058 | 0.070 | 0.069 |
| 6.12 | 0.032 | 0.040 | 0.046 | 0.049 | 0.060 | 0.067 |
| 6.38 | 0.021 | 0.035 | 0.044 | 0.047 | 0.057 | 0.068 |
| 6.62 | 0.001 | 0.043 | 0.052 | 0.053 | 0.061 | 0.066 |
| 6.88 | 0.006 | 0.056 | 0.062 | 0.061 | 0.067 | 0.066 |
| 7.12 | 0.021 | 0.072 | 0.075 | 0.072 | 0.073 | 0.070 |
| 7.38 | 0.005 | 0.092 | 0.093 | 0.083 | 0.080 | 0.073 |
| 7.62 | 0.047 | 0.112 | 0.105 | 0.087 | 0.081 | 0.073 |
| 7.88 | 0.185 | 0.126 | 0.107 | 0.089 | 0.077 | 0.071 |
| 8.12 | 0.060 | 0.126 | 0.101 | 0.093 | 0.076 | 0.071 |
| 8.38 | 0.205 | 0.111 | 0.087 | 0.091 | 0.075 | 0.070 |
| 8.62 | 0.292 | 0.091 | 0.078 | 0.081 | 0.073 | 0.068 |
| 8.88 | 0.071 | 0.073 | 0.075 | 0.074 | 0.069 | 0.066 |
| 9.12 | 0.068 | 0.065 | 0.072 | 0.071 | 0.068 | 0.064 |
| 9.38 | 0.041 | 0.067 | 0.069 | 0.067 | 0.067 | 0.063 |
| 9.62 | 0.007 | 0.071 | 0.060 | 0.061 | 0.065 | 0.062 |
| 9.88 | 0.081 | 0.060 | 0.052 | 0.055 | 0.060 | 0.061 |
| 10.12 | 0.175 | 0.046 | 0.050 | 0.053 | 0.057 | 0.062 |
| 10.38 | 0.033 | 0.040 | 0.049 | 0.053 | 0.059 | 0.061 |
| 10.62 | 0.000 | 0.038 | 0.051 | 0.054 | 0.063 | 0.060 |
| 10.88 | 0.000 | 0.041 | 0.055 | 0.059 | 0.071 | 0.061 |
| 11.12 | 0.000 | 0.054 | 0.062 | 0.068 | 0.076 | 0.065 |
| 11.38 | 0.000 | 0.078 | 0.074 | 0.077 | 0.079 | 0.071 |
| 11.62 | 0.024 | 0.095 | 0.082 | 0.085 | 0.081 | 0.075 |
| 11.88 | 0.179 | 0.094 | 0.093 | 0.093 | 0.084 | 0.074 |
| 12.12 | 0.087 | 0.107 | 0.108 | 0.100 | 0.085 | 0.073 |
| 12.38 | 0.009 | 0.136 | 0.114 | 0.094 | 0.075 | 0.070 |
| 12.62 | 0.131 | 0.135 | 0.098 | 0.074 | 0.065 | 0.059 |
| 12.88 | 0.202 | 0.100 | 0.075 | 0.055 | 0.056 | 0.048 |
| 13.12 | 0.277 | 0.062 | 0.055 | 0.043 | 0.042 | 0.043 |
| 13.38 | 0.170 | 0.039 | 0.037 | 0.033 | 0.032 | 0.037 |
| 13.62 | 0.009 | 0.027 | 0.026 | 0.026 | 0.026 | 0.029 |
| 13.88 | 0.000 | 0.020 | 0.022 | 0.021 | 0.022 | 0.023 |
| 14.12 | 0.000 | 0.016 | 0.020 | 0.018 | 0.018 | 0.020 |
| 14.38 | 0.000 | 0.013 | 0.017 | 0.016 | 0.017 | 0.019 |
| 14.62 | 0.000 | 0.011 | 0.014 | 0.015 | 0.015 | 0.017 |
| 14.88 | 0.000 | 0.009 | 0.012 | 0.013 | 0.014 | 0.014 |
| 15.12 | 0.000 | 0.008 | 0.010 | 0.011 | 0.012 | 0.012 |

The spectrum of Mn in 1/THz, smoothed by a Gaussian of σ = 0.15 THz, up to 15.1 THz and without the empty rows:

| THz | Harmonic | 300 K | 425 K | 550 K | 675 K | 800 K |
| --- | --- | --- | --- | --- | --- | --- |
| 0.12 | 0.005 | 0.000 | 0.001 | 0.001 | 0.001 | 0.002 |
| 0.38 | 0.002 | 0.004 | 0.008 | 0.009 | 0.007 | 0.013 |
| 0.62 | 0.013 | 0.018 | 0.026 | 0.028 | 0.025 | 0.033 |
| 0.88 | 0.039 | 0.041 | 0.048 | 0.057 | 0.056 | 0.062 |
| 1.12 | 0.077 | 0.086 | 0.082 | 0.107 | 0.108 | 0.117 |
| 1.38 | 0.139 | 0.130 | 0.122 | 0.144 | 0.148 | 0.161 |
| 1.62 | 0.116 | 0.120 | 0.121 | 0.128 | 0.136 | 0.150 |
| 1.88 | 0.066 | 0.104 | 0.101 | 0.117 | 0.121 | 0.128 |
| 2.12 | 0.098 | 0.125 | 0.109 | 0.131 | 0.130 | 0.127 |
| 2.38 | 0.133 | 0.136 | 0.126 | 0.128 | 0.132 | 0.137 |
| 2.62 | 0.118 | 0.129 | 0.134 | 0.123 | 0.126 | 0.145 |
| 2.88 | 0.117 | 0.138 | 0.138 | 0.143 | 0.131 | 0.149 |
| 3.12 | 0.149 | 0.144 | 0.143 | 0.150 | 0.136 | 0.147 |
| 3.38 | 0.137 | 0.123 | 0.130 | 0.126 | 0.127 | 0.141 |
| 3.62 | 0.130 | 0.099 | 0.111 | 0.113 | 0.128 | 0.144 |
| 3.88 | 0.074 | 0.104 | 0.126 | 0.128 | 0.153 | 0.162 |
| 4.12 | 0.099 | 0.127 | 0.152 | 0.166 | 0.189 | 0.188 |
| 4.38 | 0.124 | 0.178 | 0.193 | 0.226 | 0.221 | 0.207 |
| 4.62 | 0.108 | 0.260 | 0.245 | 0.244 | 0.215 | 0.199 |
| 4.88 | 0.352 | 0.264 | 0.235 | 0.216 | 0.190 | 0.180 |
| 5.12 | 0.299 | 0.208 | 0.204 | 0.198 | 0.183 | 0.168 |
| 5.38 | 0.161 | 0.192 | 0.199 | 0.189 | 0.179 | 0.160 |
| 5.62 | 0.217 | 0.199 | 0.195 | 0.170 | 0.170 | 0.147 |
| 5.88 | 0.193 | 0.197 | 0.171 | 0.138 | 0.148 | 0.124 |
| 6.12 | 0.270 | 0.154 | 0.126 | 0.111 | 0.118 | 0.106 |
| 6.38 | 0.168 | 0.100 | 0.099 | 0.099 | 0.097 | 0.094 |
| 6.62 | 0.011 | 0.084 | 0.101 | 0.091 | 0.087 | 0.081 |
| 6.88 | 0.058 | 0.080 | 0.094 | 0.079 | 0.076 | 0.068 |
| 7.12 | 0.192 | 0.065 | 0.068 | 0.061 | 0.057 | 0.057 |
| 7.38 | 0.040 | 0.049 | 0.048 | 0.045 | 0.044 | 0.045 |
| 7.62 | 0.009 | 0.039 | 0.039 | 0.037 | 0.037 | 0.036 |
| 7.88 | 0.033 | 0.033 | 0.034 | 0.031 | 0.030 | 0.030 |
| 8.12 | 0.010 | 0.030 | 0.028 | 0.026 | 0.026 | 0.025 |
| 8.38 | 0.031 | 0.025 | 0.022 | 0.024 | 0.024 | 0.022 |
| 8.62 | 0.054 | 0.019 | 0.018 | 0.021 | 0.021 | 0.019 |
| 8.88 | 0.014 | 0.015 | 0.016 | 0.018 | 0.018 | 0.017 |
| 9.12 | 0.013 | 0.012 | 0.015 | 0.015 | 0.016 | 0.016 |
| 9.38 | 0.008 | 0.012 | 0.013 | 0.013 | 0.015 | 0.014 |
| 9.62 | 0.001 | 0.012 | 0.011 | 0.011 | 0.014 | 0.013 |
| 9.88 | 0.006 | 0.011 | 0.009 | 0.010 | 0.012 | 0.012 |
| 10.12 | 0.026 | 0.009 | 0.009 | 0.009 | 0.010 | 0.011 |
| 10.38 | 0.008 | 0.007 | 0.009 | 0.008 | 0.009 | 0.010 |
| 10.62 | 0.000 | 0.006 | 0.009 | 0.007 | 0.009 | 0.009 |
| 10.88 | 0.000 | 0.006 | 0.008 | 0.007 | 0.009 | 0.008 |
| 11.12 | 0.000 | 0.007 | 0.008 | 0.007 | 0.008 | 0.008 |
| 11.38 | 0.000 | 0.010 | 0.008 | 0.007 | 0.008 | 0.008 |
| 11.62 | 0.003 | 0.011 | 0.008 | 0.007 | 0.008 | 0.008 |
| 11.88 | 0.025 | 0.009 | 0.008 | 0.007 | 0.007 | 0.007 |
| 12.12 | 0.012 | 0.007 | 0.008 | 0.007 | 0.007 | 0.007 |
| 12.38 | 0.001 | 0.007 | 0.007 | 0.007 | 0.007 | 0.007 |
| 12.62 | 0.005 | 0.008 | 0.007 | 0.005 | 0.006 | 0.006 |
| 12.88 | 0.007 | 0.006 | 0.005 | 0.004 | 0.006 | 0.005 |
| 13.12 | 0.013 | 0.004 | 0.004 | 0.004 | 0.005 | 0.005 |
| 13.38 | 0.010 | 0.003 | 0.003 | 0.003 | 0.004 | 0.004 |
| 13.62 | 0.001 | 0.003 | 0.003 | 0.003 | 0.003 | 0.004 |
| 13.88 | 0.000 | 0.002 | 0.002 | 0.002 | 0.003 | 0.003 |
| 14.12 | 0.000 | 0.002 | 0.002 | 0.002 | 0.002 | 0.003 |
| 14.38 | 0.000 | 0.002 | 0.002 | 0.002 | 0.002 | 0.003 |
| 14.62 | 0.000 | 0.001 | 0.002 | 0.002 | 0.002 | 0.002 |
| 14.88 | 0.000 | 0.001 | 0.002 | 0.002 | 0.002 | 0.002 |
| 15.12 | 0.000 | 0.001 | 0.001 | 0.002 | 0.002 | 0.002 |

The spectrum of As in 1/THz, smoothed by a Gaussian of σ = 0.15 THz, up to 15.1 THz and without the empty rows:

| THz | Harmonic | 300 K | 425 K | 550 K | 675 K | 800 K |
| --- | --- | --- | --- | --- | --- | --- |
| 0.12 | 0.007 | 0.001 | 0.002 | 0.002 | 0.002 | 0.004 |
| 0.38 | 0.004 | 0.006 | 0.015 | 0.012 | 0.012 | 0.020 |
| 0.62 | 0.020 | 0.027 | 0.041 | 0.039 | 0.042 | 0.052 |
| 0.88 | 0.046 | 0.058 | 0.074 | 0.081 | 0.089 | 0.098 |
| 1.12 | 0.079 | 0.127 | 0.126 | 0.152 | 0.155 | 0.166 |
| 1.38 | 0.181 | 0.219 | 0.185 | 0.208 | 0.190 | 0.205 |
| 1.62 | 0.233 | 0.215 | 0.185 | 0.184 | 0.158 | 0.180 |
| 1.88 | 0.149 | 0.154 | 0.146 | 0.142 | 0.138 | 0.152 |
| 2.12 | 0.118 | 0.142 | 0.138 | 0.132 | 0.147 | 0.139 |
| 2.38 | 0.150 | 0.131 | 0.126 | 0.114 | 0.129 | 0.113 |
| 2.62 | 0.112 | 0.086 | 0.087 | 0.082 | 0.090 | 0.085 |
| 2.88 | 0.052 | 0.050 | 0.057 | 0.065 | 0.069 | 0.074 |
| 3.12 | 0.023 | 0.040 | 0.050 | 0.059 | 0.066 | 0.075 |
| 3.38 | 0.022 | 0.045 | 0.056 | 0.062 | 0.074 | 0.082 |
| 3.62 | 0.033 | 0.058 | 0.065 | 0.070 | 0.089 | 0.099 |
| 3.88 | 0.087 | 0.062 | 0.075 | 0.090 | 0.115 | 0.124 |
| 4.12 | 0.046 | 0.073 | 0.114 | 0.144 | 0.159 | 0.159 |
| 4.38 | 0.014 | 0.158 | 0.205 | 0.216 | 0.212 | 0.203 |
| 4.62 | 0.117 | 0.263 | 0.271 | 0.257 | 0.253 | 0.246 |
| 4.88 | 0.440 | 0.282 | 0.285 | 0.287 | 0.292 | 0.301 |
| 5.12 | 0.309 | 0.296 | 0.337 | 0.356 | 0.371 | 0.381 |
| 5.38 | 0.290 | 0.437 | 0.454 | 0.439 | 0.424 | 0.385 |
| 5.62 | 0.600 | 0.510 | 0.442 | 0.385 | 0.320 | 0.262 |
| 5.88 | 0.567 | 0.329 | 0.242 | 0.199 | 0.156 | 0.132 |
| 6.12 | 0.228 | 0.119 | 0.084 | 0.072 | 0.069 | 0.067 |
| 6.38 | 0.058 | 0.035 | 0.033 | 0.032 | 0.036 | 0.039 |
| 6.62 | 0.003 | 0.013 | 0.019 | 0.020 | 0.023 | 0.025 |
| 6.88 | 0.001 | 0.009 | 0.013 | 0.015 | 0.017 | 0.018 |
| 7.12 | 0.002 | 0.007 | 0.009 | 0.011 | 0.013 | 0.014 |
| 7.38 | 0.001 | 0.005 | 0.007 | 0.009 | 0.011 | 0.011 |
| 7.62 | 0.000 | 0.004 | 0.006 | 0.007 | 0.009 | 0.009 |
| 7.88 | 0.000 | 0.003 | 0.005 | 0.006 | 0.007 | 0.008 |
| 8.12 | 0.000 | 0.003 | 0.004 | 0.005 | 0.006 | 0.007 |
| 8.38 | 0.000 | 0.003 | 0.004 | 0.004 | 0.005 | 0.006 |
| 8.62 | 0.000 | 0.002 | 0.003 | 0.004 | 0.005 | 0.005 |
| 8.88 | 0.000 | 0.002 | 0.003 | 0.004 | 0.004 | 0.005 |
| 9.12 | 0.000 | 0.002 | 0.003 | 0.003 | 0.004 | 0.005 |
| 9.38 | 0.000 | 0.002 | 0.003 | 0.003 | 0.004 | 0.004 |
| 9.62 | 0.000 | 0.002 | 0.003 | 0.003 | 0.004 | 0.004 |
| 9.88 | 0.000 | 0.002 | 0.002 | 0.003 | 0.003 | 0.004 |
| 10.12 | 0.000 | 0.001 | 0.002 | 0.003 | 0.003 | 0.004 |
| 10.38 | 0.000 | 0.001 | 0.002 | 0.003 | 0.003 | 0.004 |
| 10.62 | 0.000 | 0.001 | 0.002 | 0.003 | 0.003 | 0.004 |
| 10.88 | 0.000 | 0.002 | 0.002 | 0.003 | 0.003 | 0.003 |
| 11.12 | 0.000 | 0.002 | 0.002 | 0.002 | 0.002 | 0.002 |
| 11.38 | 0.000 | 0.002 | 0.001 | 0.001 | 0.001 | 0.001 |
| 11.62 | 0.000 | 0.001 | 0.001 | 0.001 | 0.001 | 0.001 |
| 11.88 | 0.000 | 0.000 | 0.000 | 0.000 | 0.001 | 0.001 |
| 12.12 | 0.000 | 0.000 | 0.000 | 0.000 | 0.001 | 0.001 |

The spectrum of Te in 1/THz, smoothed by a Gaussian of σ = 0.15 THz, up to 15.1 THz and without the empty rows:

| THz | Harmonic | 300 K | 425 K | 550 K | 675 K | 800 K |
| --- | --- | --- | --- | --- | --- | --- |
| 0.12 | 0.012 | 0.001 | 0.004 | 0.003 | 0.004 | 0.007 |
| 0.38 | 0.006 | 0.012 | 0.026 | 0.024 | 0.025 | 0.040 |
| 0.62 | 0.035 | 0.054 | 0.080 | 0.082 | 0.095 | 0.114 |
| 0.88 | 0.096 | 0.130 | 0.156 | 0.174 | 0.200 | 0.208 |
| 1.12 | 0.228 | 0.247 | 0.239 | 0.283 | 0.287 | 0.294 |
| 1.38 | 0.331 | 0.334 | 0.295 | 0.331 | 0.310 | 0.333 |
| 1.62 | 0.299 | 0.315 | 0.289 | 0.298 | 0.289 | 0.323 |
| 1.88 | 0.248 | 0.280 | 0.271 | 0.290 | 0.322 | 0.333 |
| 2.12 | 0.250 | 0.325 | 0.324 | 0.343 | 0.382 | 0.352 |
| 2.38 | 0.370 | 0.370 | 0.361 | 0.349 | 0.349 | 0.313 |
| 2.62 | 0.355 | 0.307 | 0.301 | 0.274 | 0.259 | 0.249 |
| 2.88 | 0.247 | 0.224 | 0.240 | 0.226 | 0.211 | 0.213 |
| 3.12 | 0.189 | 0.210 | 0.231 | 0.214 | 0.195 | 0.188 |
| 3.38 | 0.243 | 0.214 | 0.223 | 0.198 | 0.175 | 0.161 |
| 3.62 | 0.224 | 0.196 | 0.193 | 0.163 | 0.144 | 0.133 |
| 3.88 | 0.207 | 0.151 | 0.142 | 0.121 | 0.115 | 0.111 |
| 4.12 | 0.126 | 0.097 | 0.096 | 0.096 | 0.102 | 0.100 |
| 4.38 | 0.059 | 0.079 | 0.084 | 0.091 | 0.095 | 0.091 |
| 4.62 | 0.054 | 0.086 | 0.083 | 0.085 | 0.082 | 0.080 |
| 4.88 | 0.103 | 0.076 | 0.071 | 0.071 | 0.069 | 0.071 |
| 5.12 | 0.072 | 0.057 | 0.061 | 0.063 | 0.068 | 0.070 |
| 5.38 | 0.040 | 0.063 | 0.067 | 0.066 | 0.069 | 0.064 |
| 5.62 | 0.078 | 0.069 | 0.062 | 0.056 | 0.051 | 0.044 |
| 5.88 | 0.075 | 0.044 | 0.035 | 0.031 | 0.027 | 0.024 |
| 6.12 | 0.028 | 0.017 | 0.014 | 0.014 | 0.015 | 0.015 |
| 6.38 | 0.007 | 0.007 | 0.008 | 0.008 | 0.009 | 0.010 |
| 6.62 | 0.000 | 0.004 | 0.006 | 0.007 | 0.007 | 0.008 |
| 6.88 | 0.000 | 0.004 | 0.005 | 0.005 | 0.006 | 0.006 |
| 7.12 | 0.001 | 0.003 | 0.004 | 0.004 | 0.005 | 0.005 |
| 7.38 | 0.000 | 0.003 | 0.003 | 0.004 | 0.004 | 0.004 |
| 7.62 | 0.000 | 0.002 | 0.003 | 0.003 | 0.003 | 0.004 |
| 7.88 | 0.001 | 0.002 | 0.002 | 0.002 | 0.003 | 0.003 |
| 8.12 | 0.000 | 0.002 | 0.002 | 0.002 | 0.003 | 0.003 |
| 8.38 | 0.001 | 0.001 | 0.002 | 0.002 | 0.002 | 0.002 |
| 8.62 | 0.001 | 0.001 | 0.001 | 0.002 | 0.002 | 0.002 |
| 8.88 | 0.000 | 0.001 | 0.001 | 0.001 | 0.002 | 0.002 |
| 9.12 | 0.000 | 0.001 | 0.001 | 0.001 | 0.001 | 0.001 |
| 9.38 | 0.000 | 0.001 | 0.001 | 0.001 | 0.001 | 0.001 |
| 9.62 | 0.000 | 0.001 | 0.001 | 0.001 | 0.001 | 0.001 |
| 9.88 | 0.000 | 0.000 | 0.001 | 0.001 | 0.001 | 0.001 |
| 10.12 | 0.000 | 0.000 | 0.000 | 0.001 | 0.001 | 0.001 |
| 10.38 | 0.000 | 0.000 | 0.000 | 0.001 | 0.001 | 0.001 |
| 10.62 | 0.000 | 0.000 | 0.000 | 0.001 | 0.001 | 0.001 |
| 10.88 | 0.000 | 0.000 | 0.000 | 0.001 | 0.001 | 0.001 |

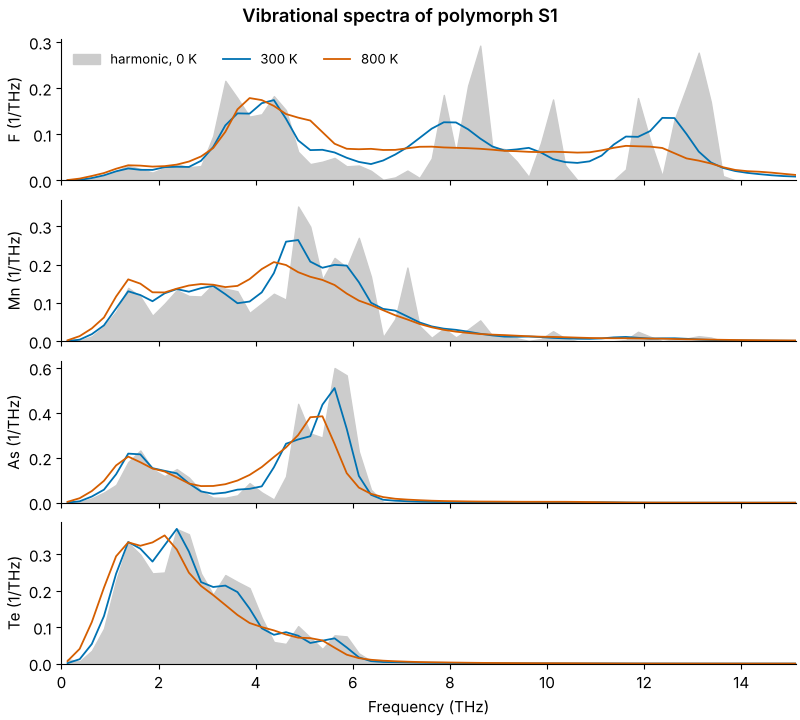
Each element's vibrational spectrum in polymorph S1, from its velocities at 300 and 800 K, over the harmonic spectrum of the same box at 0 K (grey). Each curve has an area of 1.

Each element's mean frequency is the first moment of its spectrum before smoothing, from 0.2 THz to a quarter above the highest harmonic mode. Broad tails count in it, so it can rise while the peaks fall. The table has it in THz, with the error from the scatter between parts of the run, and its change from the harmonic one.

| Element | Harmonic | 300 K | 425 K | 550 K | 675 K | 800 K |
| --- | --- | --- | --- | --- | --- | --- |
| F | 7.88 | 7.77 ± 0.10 (−1.4%) | 7.61 ± 0.07 (−3.5%) | 7.43 ± 0.08 (−5.7%) | 7.41 ± 0.07 (−6.0%) | 7.25 ± 0.06 (−8.0%) |
| Mn | 4.77 | 4.65 ± 0.05 (−2.6%) | 4.64 ± 0.07 (−2.8%) | 4.49 ± 0.03 (−5.8%) | 4.51 ± 0.03 (−5.4%) | 4.39 ± 0.04 (−8.0%) |
| As | 4.33 | 4.17 ± 0.05 (−3.7%) | 4.14 ± 0.06 (−4.4%) | 4.08 ± 0.03 (−5.7%) | 4.05 ± 0.05 (−6.4%) | 3.96 ± 0.08 (−8.4%) |
| Te | 2.78 | 2.70 ± 0.02 (−2.8%) | 2.69 ± 0.03 (−3.1%) | 2.63 ± 0.03 (−5.4%) | 2.60 ± 0.04 (−6.4%) | 2.55 ± 0.02 (−8.1%) |

## Field gradients and hyperfine fields at the nuclei of MnAsTe4F, polymorph S1

A nucleus with a spin above 1/2 isn't spherical, so its energy depends on its direction in the gradient of the electric field at its site. That gradient is a traceless tensor, zero at a cubic site, and comes mostly from the atom's own p and d electrons close to the nucleus. It is therefore a sensitive mark of how a site is bonded. Its principal values are ordered so that |Vxx| ≤ |Vyy| ≤ |Vzz|, and it is described by Vzz and the asymmetry η = |Vxx − Vyy|/|Vzz|. The sign of Vzz means little where η is near 1.

VASP finds the tensor from the all-electron density that the PAW method rebuilds inside each atom. The structures are held as they were relaxed in r²SCAN+rVV10, and the dispersion term, which hardly touches the density, is left out here. Each run is made in r²SCAN and again in LAK, a meta-GGA of another design, and the difference is the error bar. Each functional has its own zero of total energy, so the two energies can't be compared. The bar shows how far a value hangs on the functional, and leaves out the error of the structure, vibrations and spin–orbit coupling. Like atoms' values are averaged. A gradient under 0.005×10²¹ V/m² is within the numerical noise, and gets no η or coupling.

The coupling C_Q = eQVzz/h sets the levels of H = h C_Q [3Iz² − I(I + 1) + η(Ix² − Iy²)]/(4I(2I − 1)), whose transitions in no magnetic field are the lines of quadrupole resonance. Nuclear constants, which are inputs: ⁵⁵Mn, spin 5/2, Q = 330 mb; ⁷⁵As, spin 3/2, Q = 311 mb. The usual NMR nuclei of F, Te have no quadrupole moment, so their gradients split no NMR line.

In a magnet, the spin density at and around a nucleus gives it a field. The contact part has a share from the valence electrons and one from the core, which their exchange polarises. VASP estimates the core's share afterwards, and in PBE whatever the valence's functional. The field at an ion with a large moment also hangs strongly on how exchange is treated, so it is far less sure than the change between two meta-GGAs says. The core here is only what the PAW file freezes, so a semicore s shell that the file treats as valence counts in the valence share. The two shares have opposite signs at an ion with a large moment. The dipolar part, from the spin density round the nucleus, is a traceless tensor, of which the principal value of largest size is given. The orbital part is left out.

Polymorph S1 has the space group P21/m and 14 atoms in its cell. Taken as metals: MnAsTe4F.

Spins in S1 are collinear and opposed, the lowest order found in this cell; in MnF2 are parallel (ferromagnetic), as relaxed, which need not be the lowest order; in MnTe are parallel (ferromagnetic), as relaxed, which need not be the lowest order. The atoms of S1 stay where they were relaxed with parallel spins, and ± leaves out relaxing them again. No phase here has a Hubbard U.

For reference, Te3As2, Te, MnF2 and MnTe are relaxed in the same way and put through the same calculation. They made up the lowest mixture of competing phases at 0 K in the learned potential of the structure search. DFT may favour another mixture, so a sample that split could hold other phases, with other spectra.

### MnAsTe4F, polymorph S1

Within 0.02 Å its space group is P21/m, and its cell of 14 atoms has these vectors in Å, which fix x, y and z: a₁ = (0.0000, -4.0531, 0.0000); a₂ = (-9.8094, 0.0000, -0.0229); a₃ = (4.3647, 0.0000, -9.3615). Each atom's number in VASP's tables for this cell (a supercell has its own), its site and its fractional coordinates are:

```
  1 F1    0.25000 0.03180 0.57906
  2 F1    0.75000 0.96821 0.42094
  3 Mn1   0.75000 0.04210 0.64686
  4 Mn1   0.25000 0.95790 0.35314
  5 As1   0.25000 0.42030 0.88672
  6 As1   0.75000 0.57970 0.11328
  7 Te1   0.75000 0.83833 0.08697
  8 Te2   0.25000 0.25498 0.37498
  9 Te3   0.75000 0.35905 0.69650
 10 Te4   0.25000 0.77565 0.84073
 11 Te2   0.75000 0.74502 0.62502
 12 Te1   0.25000 0.16167 0.91303
 13 Te3   0.25000 0.64095 0.30350
 14 Te4   0.75000 0.22435 0.15927
```

| Site | Atoms in the cell | Neighbours (within 1.2 times either atom's nearest, as they are or scaled by covalent radii, with no atom but hydrogen between; a cation among anions lists only those) |
| --- | --- | --- |
| F1 | 2 | 3 Mn at 2.13 Å; 2 F at 2.51 Å; 1 Te at 3.13 Å |
| Mn1 | 2 | 3 F at 2.13 Å; 4 Te at 2.83–3.21 Å |
| As1 | 2 | 3 Te at 2.66–2.71 Å |
| Te1 | 2 | 1 As at 2.66 Å; 2 Te at 3.10 Å; 1 F at 3.13 Å; 2 Mn at 3.21 Å |
| Te2 | 2 | 1 Mn at 2.83 Å; 2 Te at 2.93 Å |
| Te3 | 2 | 2 As at 2.71 Å; 1 Mn at 2.93 Å |
| Te4 | 2 | 4 Te at 2.93–3.10 Å |

The main run is in r²SCAN, on a 10×5×5 mesh of k-points. Its settings, its last cycles and its gradients are:

```
ENCUT = 600
LASPH = True
EDIFF = 2.8e-06
ISMEAR = 0
SIGMA = 0.1
ISPIN = 2
METAGGA = R2SCAN
LEFG = True

       N       E                     dE             d eps       ncg     rms          rms(c)
DAV:  22    -0.280891343200E+03   -0.85875E-05   -0.61270E-06 22485   0.411E-02    0.402E-03
DAV:  23    -0.280891339791E+03    0.34090E-05   -0.10992E-06 18510   0.211E-02    0.253E-03
DAV:  24    -0.280891341671E+03   -0.18799E-05   -0.10752E-06 18435   0.195E-02
   1 F= -.28089134E+03 E0= -.28089066E+03  d E =-.135549E-02  mag=    -0.0000

Electric field gradients (V/A^2)
---------------------------------------------------------------------
 ion       V_xx      V_yy      V_zz      V_xy      V_xz      V_yz
---------------------------------------------------------------------
   1     -48.909    40.566     8.343    -0.000    -8.704     0.000
   2     -48.909    40.566     8.343     0.000    -8.704     0.000
   3     -10.532    -9.799    20.332    -0.000     3.262     0.000
   4     -10.532    -9.799    20.332    -0.000     3.262    -0.000
   5     -73.831    78.501    -4.670     0.000   -64.544    -0.000
   6     -73.831    78.501    -4.670    -0.000   -64.544     0.000
   7     402.412  -262.347  -140.065     0.000   -89.303    -0.000
   8    -393.413   199.398   194.015     0.000  -212.395    -0.000
   9    -626.696   392.186   234.510    -0.000   -64.432     0.000
  10    -761.959   383.507   378.452     0.000  -352.625     0.000
  11    -393.413   199.398   194.015    -0.000  -212.395    -0.000
  12     402.412  -262.347  -140.065     0.000   -89.303     0.000
  13    -626.696   392.186   234.510    -0.000   -64.432    -0.000
  14    -761.959   383.507   378.452    -0.000  -352.625    -0.000
```

For an error bar it is repeated in LAK, on a 10×5×5 mesh of k-points. Its settings, its last cycles and its gradients are:

```
ENCUT = 600
LASPH = True
EDIFF = 2.8e-06
ISMEAR = 0
SIGMA = 0.1
ISPIN = 2
METAGGA = LAK
LEFG = True

       N       E                     dE             d eps       ncg     rms          rms(c)
DAV:  23     0.260484694355E+03    0.27129E-04   -0.18938E-06 18600   0.394E-02    0.667E-03
DAV:  24     0.260484690686E+03   -0.36691E-05   -0.17390E-06 17595   0.387E-02    0.313E-03
DAV:  25     0.260484688427E+03   -0.22589E-05   -0.15578E-06 18765   0.212E-02
   1 F= 0.26048469E+03 E0= 0.26048504E+03  d E =-.706361E-03  mag=     0.0000

Electric field gradients (V/A^2)
---------------------------------------------------------------------
 ion       V_xx      V_yy      V_zz      V_xy      V_xz      V_yz
---------------------------------------------------------------------
   1     -43.360    36.649     6.711    -0.000    -7.769    -0.000
   2     -43.360    36.649     6.711     0.000    -7.769     0.000
   3     -13.787    -7.966    21.753    -0.000     3.050    -0.000
   4     -13.787    -7.966    21.753    -0.000     3.050     0.000
   5     -75.793    82.653    -6.860     0.000   -72.165     0.000
   6     -75.793    82.653    -6.860    -0.000   -72.165     0.000
   7     421.788  -273.934  -147.854    -0.000   -94.364     0.000
   8    -398.051   219.350   178.701     0.000  -222.133     0.000
   9    -643.641   407.200   236.442    -0.000   -62.704     0.000
  10    -763.385   389.739   373.646     0.000  -346.708     0.000
  11    -398.051   219.350   178.701    -0.000  -222.133    -0.000
  12     421.788  -273.934  -147.854     0.000   -94.364     0.000
  13    -643.641   407.200   236.442    -0.000   -62.704     0.000
  14    -763.385   389.739   373.646    -0.000  -346.708    -0.000
```

VASP's hyperfine couplings need a net moment, so for those the cell is run in r²SCAN with its spins parallel, as a strong field would leave them.

```
       N       E                     dE             d eps       ncg     rms          rms(c)
DAV:  22    -0.280854208535E+03   -0.40013E-05   -0.24456E-06 21420   0.197E-02    0.476E-03
DAV:  23    -0.280854204111E+03    0.44245E-05   -0.10385E-06 20685   0.182E-02    0.158E-03
DAV:  24    -0.280854204117E+03   -0.62046E-08   -0.71763E-07 20235   0.124E-02
   1 F= -.28085420E+03 E0= -.28085247E+03  d E =-.347287E-02  mag=     9.9648
```

In r²SCAN, every nucleus was given a gyromagnetic ratio of 1 MHz/T, so a coupling in MHz, times half of the cell's moment of 9.965 μB, is a field in tesla.

```
Fermi contact (isotropic) hyperfine coupling parameter (MHz)
 -------------------------------------------------------------
  ion      A_pw      A_1PS     A_1AE     A_1c      A_tot
 -------------------------------------------------------------
   1       0.494     0.494     2.793    -0.317     2.793
   2       0.494     0.494     2.793    -0.317     2.793
   3      11.488    11.488    14.591   -19.040    14.590
   4      11.488    11.488    14.591   -19.040    14.590
   5      -0.011    -0.010     0.585    -0.003     0.585
   6      -0.011    -0.010     0.585    -0.003     0.585
   7       0.010     0.010     4.695     0.009     4.695
   8      -0.011    -0.009     2.084     0.024     2.082
   9      -0.001    -0.000     2.565     0.013     2.564
  10      -0.010    -0.008     0.577     0.022     0.576
  11      -0.011    -0.009     2.084     0.024     2.082
  12       0.010     0.010     4.695     0.009     4.695
  13      -0.001    -0.000     2.565     0.013     2.564
  14      -0.010    -0.008     0.577     0.022     0.576

Dipolar hyperfine coupling parameters (MHz)
 ---------------------------------------------------------------------
  ion      A_xx      A_yy      A_zz      A_xy      A_xz      A_yz
 ---------------------------------------------------------------------
   1      -0.276     0.233     0.043     0.000    -0.068    -0.000
   2      -0.276     0.233     0.043    -0.000    -0.068     0.000
   3      -0.222     0.280    -0.059     0.000    -0.081     0.000
   4      -0.222     0.280    -0.059     0.000    -0.081    -0.000
   5      -0.096     0.037     0.059    -0.000     0.102    -0.000
   6      -0.096     0.037     0.059     0.000     0.102    -0.000
   7       0.357    -0.094    -0.262     0.000    -0.005     0.000
   8      -0.531     0.501     0.030     0.000    -0.340     0.000
   9      -0.079     0.087    -0.008    -0.000     0.063     0.000
  10      -0.334     0.289     0.045    -0.000    -0.239     0.000
  11      -0.531     0.501     0.030     0.000    -0.340    -0.000
  12       0.357    -0.094    -0.262     0.000    -0.005     0.000
  13      -0.079     0.087    -0.008    -0.000     0.063    -0.000
  14      -0.334     0.289     0.045     0.000    -0.239     0.000
```

VASP's hyperfine couplings need a net moment, so for those the cell is run in LAK with its spins parallel, as a strong field would leave them.

```
       N       E                     dE             d eps       ncg     rms          rms(c)
DAV:  25     0.260521951147E+03    0.87561E-05   -0.18553E-06 20235   0.175E-02    0.307E-03
DAV:  26     0.260521954429E+03    0.32822E-05   -0.89183E-07 20340   0.162E-02    0.162E-03
DAV:  27     0.260521953960E+03   -0.46940E-06   -0.56517E-07 20175   0.133E-02
   1 F= 0.26052195E+03 E0= 0.26052300E+03  d E =-.208707E-02  mag=     9.9805
```

In LAK, every nucleus was given a gyromagnetic ratio of 1 MHz/T, so a coupling in MHz, times half of the cell's moment of 9.980 μB, is a field in tesla.

```
Fermi contact (isotropic) hyperfine coupling parameter (MHz)
 -------------------------------------------------------------
  ion      A_pw      A_1PS     A_1AE     A_1c      A_tot
 -------------------------------------------------------------
   1       0.544     0.545     3.000    -0.354     2.999
   2       0.544     0.545     3.000    -0.354     2.999
   3      11.549    11.546    15.751   -19.054    15.755
   4      11.549    11.546    15.751   -19.054    15.755
   5      -0.012    -0.011     0.512    -0.004     0.510
   6      -0.012    -0.011     0.512    -0.004     0.510
   7       0.012     0.010     5.083     0.010     5.085
   8      -0.016    -0.015     2.375     0.031     2.375
   9      -0.001    -0.002     3.099     0.016     3.099
  10      -0.006    -0.006     1.393     0.011     1.392
  11      -0.016    -0.015     2.375     0.031     2.375
  12       0.012     0.010     5.083     0.010     5.085
  13      -0.001    -0.002     3.099     0.016     3.099
  14      -0.006    -0.006     1.393     0.011     1.392

Dipolar hyperfine coupling parameters (MHz)
 ---------------------------------------------------------------------
  ion      A_xx      A_yy      A_zz      A_xy      A_xz      A_yz
 ---------------------------------------------------------------------
   1      -0.303     0.263     0.040    -0.000    -0.076    -0.000
   2      -0.303     0.263     0.040    -0.000    -0.076    -0.000
   3      -0.190     0.288    -0.098     0.000    -0.075    -0.000
   4      -0.190     0.288    -0.098     0.000    -0.075    -0.000
   5      -0.092     0.036     0.056    -0.000     0.088     0.000
   6      -0.092     0.036     0.056    -0.000     0.088    -0.000
   7       0.383    -0.096    -0.287     0.000     0.056     0.000
   8      -0.442     0.495    -0.053    -0.000    -0.310     0.000
   9       0.148    -0.035    -0.114     0.000     0.169     0.000
  10      -0.221     0.259    -0.038     0.000    -0.184     0.000
  11      -0.442     0.495    -0.053     0.000    -0.310     0.000
  12       0.383    -0.096    -0.287    -0.000     0.056     0.000
  13       0.148    -0.035    -0.114     0.000     0.169    -0.000
  14      -0.221     0.259    -0.038    -0.000    -0.184     0.000
```

At As1, atom 5 of the table, the tensor's principal values are 33.97, 78.50 and -112.47 V/Å². As 1 V/Å² is 10²⁰ V/m², Vzz = -11.247×10²¹ V/m², and η = |3.397 − (7.850)|/11.247 = 0.40. Its coupling is C_Q = eQVzz/h = 0.02418 × (311) × (-11.247) = -84.580 MHz.

| Site | Atoms | Vzz (10²¹ V/m²) | η |
| --- | --- | --- | --- |
| F1 | 2 | -5.020 ± 0.567 | 0.62 ± 0.03 |
| Mn1 | 2 | +2.067 ± 0.134 | 0.05 ± 0.22 |
| As1 | 2 | -11.247 ± 0.883 | 0.40 ± 0.03 |
| Te1 | 2 | +41.673 ± 2.028 | 0.26 ± 0.01 |
| Te2 | 2 | -46.216 ± 1.152 | 0.14 ± 0.06 |
| Te3 | 2 | -63.149 ± 1.660 | 0.24 ± 0.01 |
| Te4 | 2 | -86.219 ± 0.142 | 0.11 ± 0.02 |

| Site | Nucleus | C_Q (MHz) | Lines with no applied or hyperfine field (MHz) |
| --- | --- | --- | --- |
| Mn1 | ⁵⁵Mn | +16.50 ± 1.07 | 2.48, 4.95 |
| As1 | ⁷⁵As | -84.6 ± 6.6 | 43.4 |

A contact field is the valence coupling A_tot and the core's A_1c together. The table's values are r²SCAN's, but for its last column. At Mn1 the field is (14.590 + (-19.040)) × 4.982 = -22.17 T. A negative field opposes the cell's net magnetic moment. Moments are those inside a sphere round each atom.

| Site | Moment (μB) | Valence part (T) | Core part (T) | Contact field (T) | Largest dipolar part (T) | Contact field in LAK (T) |
| --- | --- | --- | --- | --- | --- | --- |
| F1 | +0.103 | +13.92 | -1.58 | +12.34 ± 0.86 | -1.44 | +13.20 |
| Mn1 | +4.128 | +72.69 | -94.87 | -22.17 ± 5.71 | +1.40 | -16.46 |
| As1 | +0.020 | +2.91 | -0.01 | +2.90 ± 0.37 | -0.73 | +2.53 |
| Te1 | -0.012 | +23.39 | +0.04 | +23.44 ± 1.99 | +1.78 | +25.43 |
| Te2 | +0.026 | +10.37 | +0.12 | +10.49 ± 1.51 | -3.44 | +12.01 |
| Te3 | +0.007 | +12.77 | +0.06 | +12.84 ± 2.70 | -0.58 | +15.54 |
| Te4 | +0.023 | +2.87 | +0.11 | +2.98 ± 4.02 | -2.24 | +7.00 |

### Te3As2, a competing phase

Within 0.02 Å its space group is C2/m, and its cell of 10 atoms has these vectors in Å, which fix x, y and z: a₁ = (0.0000, -4.0194, 0.0000); a₂ = (-7.3793, 2.0097, -0.0308); a₃ = (0.8593, 0.0000, -9.9341). Each atom's number in VASP's tables for this cell (a supercell has its own), its site and its fractional coordinates are:

```
  1 As1   0.38019 0.76039 0.55874
  2 As1   0.61981 0.23961 0.44126
  3 As2   0.79617 0.59234 0.85931
  4 As2   0.20383 0.40766 0.14069
  5 Te1   0.96279 0.92558 0.71034
  6 Te1   0.03721 0.07442 0.28966
  7 Te2   0.22196 0.44393 0.66370
  8 Te2   0.77804 0.55607 0.33630
  9 Te3   0.62896 0.25792 0.96669
 10 Te3   0.37104 0.74208 0.03331
```

| Site | Atoms in the cell | Neighbours (within 1.2 times either atom's nearest, as they are or scaled by covalent radii, with no atom but hydrogen between; a cation among anions lists only those) |
| --- | --- | --- |
| As1 | 2 | 3 Te at 2.64–2.74 Å |
| As2 | 2 | 6 Te at 2.77–2.98 Å |
| Te1 | 2 | 3 As at 2.74–2.98 Å |
| Te2 | 2 | 3 As at 2.64–2.95 Å |
| Te3 | 2 | 3 As at 2.77–2.82 Å |

The main run is in r²SCAN, on a 6×3×3 mesh of k-points. Its settings, its last cycles and its gradients are:

```
ENCUT = 600
LASPH = True
EDIFF = 2e-06
ISMEAR = 0
SIGMA = 0.03
METAGGA = R2SCAN
LEFG = True

       N       E                     dE             d eps       ncg     rms          rms(c)
DAV:   5    -0.211449666039E+03    0.71054E-04   -0.27184E-04  3631   0.126E-01    0.767E-02
DAV:   6    -0.211449635235E+03    0.30804E-04   -0.11866E-04  3328   0.775E-02    0.205E-02
DAV:   7    -0.211449635329E+03   -0.94025E-07   -0.19133E-05  2767   0.339E-02
   1 F= -.21144964E+03 E0= -.21144964E+03  d E =-.453265E-15

Electric field gradients (V/A^2)
---------------------------------------------------------------------
 ion       V_xx      V_yy      V_zz      V_xy      V_xz      V_yz
---------------------------------------------------------------------
   1      15.692    47.291   -62.984     0.002    76.258     0.000
   2      15.692    47.291   -62.984     0.002    76.258     0.000
   3      20.308    -7.737   -12.571     0.002    24.333     0.000
   4      20.308    -7.737   -12.571     0.002    24.333     0.000
   5    -177.430   250.827   -73.396     0.000   222.281    -0.000
   6    -177.430   250.827   -73.396     0.000   222.281    -0.000
   7     286.748  -247.149   -39.599     0.000  -148.841     0.000
   8     286.748  -247.149   -39.599     0.000  -148.841     0.000
   9      16.112    16.644   -32.756     0.000   -25.210    -0.000
  10      16.112    16.644   -32.756     0.000   -25.210    -0.000
```

For an error bar it is repeated in LAK, on a 6×3×3 mesh of k-points. Its settings, its last cycles and its gradients are:

```
ENCUT = 600
LASPH = True
EDIFF = 2e-06
ISMEAR = 0
SIGMA = 0.03
METAGGA = LAK
LEFG = True

       N       E                     dE             d eps       ncg     rms          rms(c)
DAV:   8     0.238815528733E+03    0.24978E-04   -0.24198E-05  2752   0.292E-02    0.171E-02
DAV:   9     0.238815533411E+03    0.46788E-05   -0.35053E-06  2120   0.120E-02    0.478E-03
DAV:  10     0.238815533732E+03    0.32111E-06   -0.56858E-07  1912   0.598E-03
   1 F= 0.23881553E+03 E0= 0.23881553E+03  d E =-.110146E-17

Electric field gradients (V/A^2)
---------------------------------------------------------------------
 ion       V_xx      V_yy      V_zz      V_xy      V_xz      V_yz
---------------------------------------------------------------------
   1      20.359    54.999   -75.357     0.002    78.430     0.000
   2      20.359    54.999   -75.357     0.002    78.430     0.000
   3      19.212    -6.492   -12.721     0.002    21.507     0.000
   4      19.212    -6.492   -12.721     0.002    21.507     0.000
   5    -195.622   277.110   -81.488     0.000   228.037    -0.000
   6    -195.622   277.110   -81.488     0.000   228.037    -0.000
   7     296.334  -252.772   -43.562     0.000  -161.564     0.000
   8     296.334  -252.772   -43.562     0.000  -161.564     0.000
   9      11.811    24.447   -36.258     0.000   -37.659    -0.000
  10      11.811    24.447   -36.258     0.000   -37.659    -0.000
```

At As1, atom 1 of the table, the tensor's principal values are 47.29, 62.16 and -109.45 V/Å². As 1 V/Å² is 10²⁰ V/m², Vzz = -10.945×10²¹ V/m², and η = |4.729 − (6.216)|/10.945 = 0.14. Its coupling is C_Q = eQVzz/h = 0.02418 × (311) × (-10.945) = -82.308 MHz.

| Site | Atoms | Vzz (10²¹ V/m²) | η |
| --- | --- | --- | --- |
| As1 | 2 | -10.945 ± 0.992 | 0.14 ± 0.06 |
| As2 | 2 | +3.323 ± 0.320 | 0.53 ± 0.03 |
| Te1 | 2 | -35.370 ± 1.992 | 0.42 ± 0.07 |
| Te2 | 2 | +34.443 ± 1.644 | 0.44 ± 0.03 |
| Te3 | 2 | -4.343 ± 1.347 | 0.23 ± 0.09 |

| Site | Nucleus | C_Q (MHz) | Lines with no applied or hyperfine field (MHz) |
| --- | --- | --- | --- |
| As1 | ⁷⁵As | -82.3 ± 7.5 | 41.3 |
| As2 | ⁷⁵As | +24.99 ± 2.41 | 13.08 |

### Te, a competing phase

Within 0.02 Å its space group is P3221, and its cell of 3 atoms has these vectors in Å, which fix x, y and z: a₁ = (4.4850, 0.0000, 0.0000); a₂ = (-2.2425, 3.8841, 0.0000); a₃ = (0.0000, 0.0000, 5.9453). Each atom's number in VASP's tables for this cell (a supercell has its own), its site and its fractional coordinates are:

```
  1 Te1   0.00000 0.26439 0.33333
  2 Te1   0.26439 0.00000 0.66667
  3 Te1   0.73561 0.73561 0.00000
```

| Site | Atoms in the cell | Neighbours (within 1.2 times either atom's nearest, as they are or scaled by covalent radii, with no atom but hydrogen between; a cation among anions lists only those) |
| --- | --- | --- |
| Te1 | 3 | 2 Te at 2.85 Å |

The main run is in r²SCAN, on a 6×6×4 mesh of k-points. Its settings, its last cycles and its gradients are:

```
ENCUT = 600
LASPH = True
EDIFF = 6e-07
ISMEAR = 0
SIGMA = 0.03
METAGGA = R2SCAN
LEFG = True

       N       E                     dE             d eps       ncg     rms          rms(c)
DAV:   5    -0.762330913889E+02   -0.52772E-05   -0.45904E-06  1152   0.156E-02    0.676E-02
DAV:   6    -0.762330965675E+02   -0.51787E-05   -0.57324E-06  1088   0.147E-02    0.666E-03
DAV:   7    -0.762330968130E+02   -0.24553E-06   -0.34617E-07   704   0.399E-03
   1 F= -.76233097E+02 E0= -.76233097E+02  d E =-.114677E-14

Electric field gradients (V/A^2)
---------------------------------------------------------------------
 ion       V_xx      V_yy      V_zz      V_xy      V_xz      V_yz
---------------------------------------------------------------------
   1    -267.847    43.577   224.270  -269.701   322.297   186.078
   2     199.289  -423.558   224.270    -0.000    -0.000  -372.156
   3    -267.846    43.577   224.270   269.700  -322.297   186.078
```

For an error bar it is repeated in LAK, on a 6×6×4 mesh of k-points. Its settings, its last cycles and its gradients are:

```
ENCUT = 600
LASPH = True
EDIFF = 6e-07
ISMEAR = 0
SIGMA = 0.03
METAGGA = LAK
LEFG = True

       N       E                     dE             d eps       ncg     rms          rms(c)
DAV:   6     0.929857531189E+02   -0.68842E-05   -0.14742E-05   864   0.343E-02    0.413E-02
DAV:   7     0.929857516582E+02   -0.14607E-05   -0.34056E-06  1360   0.159E-02    0.111E-02
DAV:   8     0.929857517475E+02    0.89371E-07   -0.41336E-07   624   0.593E-03
   1 F= 0.92985752E+02 E0= 0.92985752E+02  d E =-.876911E-17

Electric field gradients (V/A^2)
---------------------------------------------------------------------
 ion       V_xx      V_yy      V_zz      V_xy      V_xz      V_yz
---------------------------------------------------------------------
   1    -275.265    47.327   227.937  -279.373   326.675   188.606
   2     208.624  -436.561   227.937    -0.000    -0.000  -377.212
   3    -275.265    47.327   227.937   279.373  -326.675   188.606
```

At Te1, atom 1 of the table, the tensor's principal values are 199.29, 393.73 and -593.02 V/Å². As 1 V/Å² is 10²⁰ V/m², Vzz = -59.302×10²¹ V/m², and η = |19.929 − (39.373)|/59.302 = 0.33.

| Site | Atoms | Vzz (10²¹ V/m²) | η |
| --- | --- | --- | --- |
| Te1 | 3 | -59.302 ± 1.396 | 0.33 ± 0.02 |

### MnF2, a competing phase

Within 0.02 Å its space group is P42/mnm, and its cell of 6 atoms has these vectors in Å, which fix x, y and z: a₁ = (0.0000, 0.0000, 3.3075); a₂ = (4.8488, 0.0000, 0.0000); a₃ = (0.0000, 4.8488, 0.0000). Each atom's number in VASP's tables for this cell (a supercell has its own), its site and its fractional coordinates are:

```
  1 F1    0.00000 0.19496 0.19496
  2 F1    0.50000 0.30504 0.69496
  3 F1    0.00000 0.80504 0.80504
  4 F1    0.50000 0.69496 0.30504
  5 Mn1   0.50000 0.00000 0.00000
  6 Mn1   0.00000 0.50000 0.50000
```

| Site | Atoms in the cell | Neighbours (within 1.2 times either atom's nearest, as they are or scaled by covalent radii, with no atom but hydrogen between; a cation among anions lists only those) |
| --- | --- | --- |
| F1 | 4 | 3 Mn at 2.09–2.13 Å |
| Mn1 | 2 | 6 F at 2.09–2.13 Å |

The main run is in r²SCAN, on a 7×5×5 mesh of k-points. Its settings, its last cycles and its gradients are:

```
ENCUT = 600
LASPH = True
EDIFF = 1.2e-06
ISMEAR = 0
SIGMA = 0.03
ISPIN = 2
METAGGA = R2SCAN
LEFG = True
LHYPERFINE = True
NGYROMAG = 1 1

       N       E                     dE             d eps       ncg     rms          rms(c)
DAV:  18    -0.626895701658E+02   -0.43085E-05   -0.33863E-07  3440   0.123E-02    0.103E-03
DAV:  19    -0.626895731199E+02   -0.29541E-05   -0.17009E-07  3808   0.128E-02    0.574E-04
DAV:  20    -0.626895729634E+02    0.15656E-06   -0.10375E-07  3336   0.820E-03
   1 F= -.62689573E+02 E0= -.62689573E+02  d E =-.165718E-44  mag=    10.0000

Electric field gradients (V/A^2)
---------------------------------------------------------------------
 ion       V_xx      V_yy      V_zz      V_xy      V_xz      V_yz
---------------------------------------------------------------------
   1      -9.437    -9.437    18.875    47.089     0.000     0.000
   2      -9.437    -9.437    18.875   -47.089     0.000     0.000
   3      -9.437    -9.437    18.875    47.089     0.000    -0.000
   4      -9.437    -9.437    18.875   -47.089     0.000     0.000
   5       6.953     6.953   -13.906    19.803     0.000    -0.000
   6       6.953     6.953   -13.906   -19.803    -0.000     0.000
```

For an error bar it is repeated in LAK, on a 7×5×5 mesh of k-points. Its settings, its last cycles and its gradients are:

```
ENCUT = 600
LASPH = True
EDIFF = 1.2e-06
ISMEAR = 0
SIGMA = 0.03
ISPIN = 2
METAGGA = LAK
LEFG = True
LHYPERFINE = True
NGYROMAG = 1 1

       N       E                     dE             d eps       ncg     rms          rms(c)
DAV:  20    -0.255420617277E+02    0.26673E-05   -0.25490E-07  3352   0.158E-02    0.759E-04
DAV:  21    -0.255420638176E+02   -0.20899E-05   -0.12214E-07  3384   0.100E-02    0.438E-04
DAV:  22    -0.255420640692E+02   -0.25154E-06   -0.10675E-07  3296   0.901E-03
   1 F= -.25542064E+02 E0= -.25542064E+02  d E =-.154802E-71  mag=    10.0000

Electric field gradients (V/A^2)
---------------------------------------------------------------------
 ion       V_xx      V_yy      V_zz      V_xy      V_xz      V_yz
---------------------------------------------------------------------
   1      -9.211    -9.211    18.421    42.156    -0.000    -0.000
   2      -9.211    -9.211    18.421   -42.156     0.000     0.000
   3      -9.211    -9.211    18.421    42.156     0.000     0.000
   4      -9.211    -9.211    18.421   -42.156     0.000     0.000
   5       6.063     6.063   -12.126    19.337    -0.000    -0.000
   6       6.063     6.063   -12.126   -19.337    -0.000    -0.000
```

In r²SCAN, every nucleus was given a gyromagnetic ratio of 1 MHz/T, so a coupling in MHz, times half of the cell's moment of 10.000 μB, is a field in tesla.

```
Fermi contact (isotropic) hyperfine coupling parameter (MHz)
 -------------------------------------------------------------
  ion      A_pw      A_1PS     A_1AE     A_1c      A_tot
 -------------------------------------------------------------
   1       0.446     0.446     2.717    -0.275     2.717
   2       0.446     0.446     2.717    -0.275     2.717
   3       0.446     0.446     2.717    -0.275     2.717
   4       0.446     0.446     2.717    -0.275     2.717
   5      11.916    11.917    12.197   -19.761    12.197
   6      11.916    11.917    12.197   -19.761    12.197

Dipolar hyperfine coupling parameters (MHz)
 ---------------------------------------------------------------------
  ion      A_xx      A_yy      A_zz      A_xy      A_xz      A_yz
 ---------------------------------------------------------------------
   1      -0.036    -0.036     0.072     0.272     0.000     0.000
   2      -0.036    -0.036     0.072    -0.272    -0.000     0.000
   3      -0.036    -0.036     0.072     0.272     0.000     0.000
   4      -0.036    -0.036     0.072    -0.272    -0.000     0.000
   5      -0.069    -0.069     0.138    -0.128     0.000    -0.000
   6      -0.069    -0.069     0.138     0.128     0.000    -0.000
```

In LAK, every nucleus was given a gyromagnetic ratio of 1 MHz/T, so a coupling in MHz, times half of the cell's moment of 10.000 μB, is a field in tesla.

```
Fermi contact (isotropic) hyperfine coupling parameter (MHz)
 -------------------------------------------------------------
  ion      A_pw      A_1PS     A_1AE     A_1c      A_tot
 -------------------------------------------------------------
   1       0.520     0.522     3.043    -0.330     3.041
   2       0.520     0.522     3.043    -0.330     3.041
   3       0.520     0.522     3.043    -0.330     3.041
   4       0.520     0.522     3.043    -0.330     3.041
   5      11.965    11.961    14.006   -19.748    14.010
   6      11.965    11.961    14.006   -19.748    14.010

Dipolar hyperfine coupling parameters (MHz)
 ---------------------------------------------------------------------
  ion      A_xx      A_yy      A_zz      A_xy      A_xz      A_yz
 ---------------------------------------------------------------------
   1      -0.049    -0.049     0.099     0.299     0.000     0.000
   2      -0.049    -0.049     0.099    -0.299    -0.000     0.000
   3      -0.049    -0.049     0.099     0.299     0.000     0.000
   4      -0.049    -0.049     0.099    -0.299    -0.000     0.000
   5      -0.085    -0.085     0.170    -0.159     0.000    -0.000
   6      -0.085    -0.085     0.170     0.159     0.000    -0.000
```

At Mn1, atom 5 of the table, the tensor's principal values are -12.85, -13.91 and 26.76 V/Å². As 1 V/Å² is 10²⁰ V/m², Vzz = 2.676×10²¹ V/m², and η = |-1.285 − (-1.391)|/2.676 = 0.04. Its coupling is C_Q = eQVzz/h = 0.02418 × (330) × (2.676) = 21.350 MHz.

| Site | Atoms | Vzz (10²¹ V/m²) | η |
| --- | --- | --- | --- |
| F1 | 4 | -5.653 ± 0.516 | 0.33 ± 0.05 |
| Mn1 | 2 | +2.676 ± 0.136 | 0.04 ± 0.01 |

| Site | Nucleus | C_Q (MHz) | Lines with no applied or hyperfine field (MHz) |
| --- | --- | --- | --- |
| Mn1 | ⁵⁵Mn | +21.35 ± 1.08 | 3.21, 6.40 |

A contact field is the valence coupling A_tot and the core's A_1c together. The table's values are r²SCAN's, but for its last column. At Mn1 the field is (12.197 + (-19.761)) × 5.000 = -37.82 T. A negative field opposes the cell's net magnetic moment. Moments are those inside a sphere round each atom.

| Site | Moment (μB) | Valence part (T) | Core part (T) | Contact field (T) | Largest dipolar part (T) | Contact field in LAK (T) |
| --- | --- | --- | --- | --- | --- | --- |
| F1 | +0.092 | +13.59 | -1.38 | +12.21 ± 1.34 | -1.54 | +13.55 |
| Mn1 | +4.242 | +60.99 | -98.81 | -37.82 ± 9.13 | -0.99 | -28.69 |

### MnTe, a competing phase

Within 0.02 Å its space group is P63mc, and its cell of 4 atoms has these vectors in Å, which fix x, y and z: a₁ = (4.5232, 0.0000, 0.0000); a₂ = (-2.2616, 3.9172, 0.0000); a₃ = (0.0000, 0.0000, 7.2716). Each atom's number in VASP's tables for this cell (a supercell has its own), its site and its fractional coordinates are:

```
  1 Mn1   0.66667 0.33333 0.99671
  2 Mn1   0.33333 0.66667 0.49671
  3 Te1   0.66667 0.33333 0.61829
  4 Te1   0.33333 0.66667 0.11829
```

| Site | Atoms in the cell | Neighbours (within 1.2 times either atom's nearest, as they are or scaled by covalent radii, with no atom but hydrogen between; a cation among anions lists only those) |
| --- | --- | --- |
| Mn1 | 2 | 4 Te at 2.75–2.76 Å |
| Te1 | 2 | 4 Mn at 2.75–2.76 Å |

The main run is in r²SCAN, on a 6×6×3 mesh of k-points. Its settings, its last cycles and its gradients are:

```
ENCUT = 600
LASPH = True
EDIFF = 8e-07
ISMEAR = 0
SIGMA = 0.03
ISPIN = 2
METAGGA = R2SCAN
LEFG = True
LHYPERFINE = True
NGYROMAG = 1 1

       N       E                     dE             d eps       ncg     rms          rms(c)
DAV:  18    -0.859168312887E+02    0.28027E-05   -0.43197E-06  2288   0.327E-02    0.466E-03
DAV:  19    -0.859168340297E+02   -0.27411E-05   -0.12810E-06  1480   0.229E-02    0.186E-03
DAV:  20    -0.859168340051E+02    0.24605E-07   -0.27890E-07  1216   0.145E-02
   1 F= -.85916834E+02 E0= -.85916834E+02  d E =-.145995E-37  mag=    10.0000

Electric field gradients (V/A^2)
---------------------------------------------------------------------
 ion       V_xx      V_yy      V_zz      V_xy      V_xz      V_yz
---------------------------------------------------------------------
   1      -0.087    -0.085     0.172     0.002     0.000     0.000
   2      -0.087    -0.085     0.172     0.002     0.000     0.000
   3       2.676     2.676    -5.352     0.000    -0.000    -0.000
   4       2.676     2.676    -5.352    -0.000    -0.000    -0.000
```

For an error bar it is repeated in LAK, on a 6×6×3 mesh of k-points. Its settings, its last cycles and its gradients are:

```
ENCUT = 600
LASPH = True
EDIFF = 8e-07
ISMEAR = 0
SIGMA = 0.03
ISPIN = 2
METAGGA = LAK
LEFG = True
LHYPERFINE = True
NGYROMAG = 1 1

       N       E                     dE             d eps       ncg     rms          rms(c)
DAV:  17     0.579792945146E+02   -0.45172E-04   -0.20339E-05  2752   0.729E-02    0.280E-02
DAV:  18     0.579792646546E+02   -0.29860E-04   -0.57291E-06  2528   0.420E-02    0.115E-02
DAV:  19     0.579792647718E+02    0.11715E-06   -0.26771E-06  1760   0.372E-02
   1 F= 0.57979265E+02 E0= 0.57979265E+02  d E =-.370610E-43  mag=     9.9999

Electric field gradients (V/A^2)
---------------------------------------------------------------------
 ion       V_xx      V_yy      V_zz      V_xy      V_xz      V_yz
---------------------------------------------------------------------
   1      -0.170    -0.168     0.338     0.002     0.000     0.001
   2      -0.170    -0.168     0.338     0.002     0.000     0.001
   3       3.901     3.901    -7.803     0.000    -0.000    -0.000
   4       3.901     3.901    -7.803    -0.000    -0.000    -0.000
```

In r²SCAN, every nucleus was given a gyromagnetic ratio of 1 MHz/T, so a coupling in MHz, times half of the cell's moment of 10.000 μB, is a field in tesla.

```
Fermi contact (isotropic) hyperfine coupling parameter (MHz)
 -------------------------------------------------------------
  ion      A_pw      A_1PS     A_1AE     A_1c      A_tot
 -------------------------------------------------------------
   1      11.175    11.177    18.250   -18.482    18.249
   2      11.175    11.177    18.250   -18.482    18.249
   3      -0.004    -0.002     6.439     0.056     6.437
   4      -0.004    -0.002     6.439     0.056     6.437

Dipolar hyperfine coupling parameters (MHz)
 ---------------------------------------------------------------------
  ion      A_xx      A_yy      A_zz      A_xy      A_xz      A_yz
 ---------------------------------------------------------------------
   1      -0.001    -0.001     0.003     0.000     0.000     0.000
   2      -0.001    -0.001     0.003     0.000     0.000     0.000
   3      -0.043    -0.043     0.087    -0.000     0.000     0.000
   4      -0.043    -0.043     0.087     0.000     0.000     0.000
```

In LAK, every nucleus was given a gyromagnetic ratio of 1 MHz/T, so a coupling in MHz, times half of the cell's moment of 10.000 μB, is a field in tesla.

```
Fermi contact (isotropic) hyperfine coupling parameter (MHz)
 -------------------------------------------------------------
  ion      A_pw      A_1PS     A_1AE     A_1c      A_tot
 -------------------------------------------------------------
   1      11.242    11.240    19.344   -18.515    19.345
   2      11.242    11.240    19.344   -18.515    19.345
   3      -0.008    -0.007     6.857     0.051     6.856
   4      -0.008    -0.007     6.857     0.051     6.856

Dipolar hyperfine coupling parameters (MHz)
 ---------------------------------------------------------------------
  ion      A_xx      A_yy      A_zz      A_xy      A_xz      A_yz
 ---------------------------------------------------------------------
   1      -0.002    -0.002     0.003     0.000     0.000     0.000
   2      -0.002    -0.002     0.003     0.000     0.000     0.000
   3      -0.036    -0.036     0.071    -0.000     0.000     0.000
   4      -0.036    -0.036     0.071     0.000     0.000     0.000
```

At Mn1, atom 1 of the table, the tensor's principal values are -0.08, -0.09 and 0.17 V/Å². As 1 V/Å² is 10²⁰ V/m², Vzz = 0.017×10²¹ V/m², and η = |-0.008 − (-0.009)|/0.017 = 0.03. Its coupling is C_Q = eQVzz/h = 0.02418 × (330) × (0.017) = 0.137 MHz.

| Site | Atoms | Vzz (10²¹ V/m²) | η |
| --- | --- | --- | --- |
| Mn1 | 2 | +0.017 ± 0.017 | 0.03 ± 0.01 |
| Te1 | 2 | -0.535 ± 0.245 | 0.00 ± <0.01 |

| Site | Nucleus | C_Q (MHz) | Lines with no applied or hyperfine field (MHz) |
| --- | --- | --- | --- |
| Mn1 | ⁵⁵Mn | +0.137 ± 0.132 | 0.021, 0.041 |

A contact field is the valence coupling A_tot and the core's A_1c together. The table's values are r²SCAN's, but for its last column. At Mn1 the field is (18.249 + (-18.482)) × 5.000 = -1.17 T. A negative field opposes the cell's net magnetic moment. Moments are those inside a sphere round each atom.

| Site | Moment (μB) | Valence part (T) | Core part (T) | Contact field (T) | Largest dipolar part (T) | Contact field in LAK (T) |
| --- | --- | --- | --- | --- | --- | --- |
| Mn1 | +4.508 | +91.25 | -92.41 | -1.17 ± 5.31 | +0.02 | +4.15 |
| Te1 | +0.039 | +32.19 | +0.28 | +32.47 ± 2.07 | +0.44 | +34.53 |

### Mössbauer parameters from our DFT code

A Mössbauer spectrum senses three things at a nucleus. The electrons' density there moves the centre of the lines, which is the isomer shift. An electric field gradient splits them through the nucleus's quadrupole moment, and a magnetic field splits them through its magnetic moment.

The VASP runs don't give the electrons' total density at a nucleus, so a second plane-wave program, our DFT code, was given the same cell and atomic positions for S1, Te3As2, Te and MnTe. It was set to use r²SCAN and HSE06, a cutoff of 500 eV, Gaussian smearing and no spin–orbit coupling, with the atoms held still. Its PAW datasets are its own defaults, not VASP's. It was given no Hubbard U. Spins in S1 and MnTe were collinear and started from the same moments as in VASP's runs for the field gradients. HSE06 wasn't run for S1, as this study leaves it out for a phase that is taken as a metal and has more than 12 atoms in its cell.

Our DFT code returns values at every nucleus. Those at Te, which this study treats as a Mössbauer element, are listed below, rounded and with the atoms numbered as in VASP's tables. The column 'density' is the electrons' density at the nucleus in e/Å³. The column 'spin' is the density of spin-up minus spin-down electrons there, inner shells included, in the same unit, and 'moment' is the atom's spin moment in μB. The last six columns are the Cartesian components of the electric field gradient in 10²¹ V/m².

```
S1, r²SCAN, 8×4×4 k-points, smearing of 0.1 eV
warnings on these values: gradients_without_spin_orbit, stability_check_not_made
atom site       density      spin  moment       xx       yy       zz       xy       xz       yz
   7 Te1    1467848.179   -2.3541   0.033   41.516  -27.208  -14.308    0.000   -9.314    0.000
   8 Te2    1467836.834   -0.6448   0.045  -40.433   20.453   19.980    0.000  -22.109    0.000
   9 Te3    1467849.983    1.9789  -0.018  -64.572   40.808   23.764    0.000   -6.688    0.000
  10 Te4    1467888.905   -0.5902  -0.011  -78.647   39.780   38.867    0.000  -36.303    0.000
  11 Te2    1467836.834    0.6448  -0.045  -40.433   20.453   19.980    0.000  -22.109    0.000
  12 Te1    1467848.179    2.3541  -0.033   41.516  -27.208  -14.308    0.000   -9.314    0.000
  13 Te3    1467849.983   -1.9789   0.018  -64.572   40.808   23.764    0.000   -6.688    0.000
  14 Te4    1467888.905    0.5902   0.011  -78.647   39.780   38.867    0.000  -36.303    0.000
```

```
Te3As2, r²SCAN, 5×3×2 k-points, smearing of 0.03 eV
warnings on these values: symmetry_narrowed_by_mesh, gradients_without_spin_orbit
atom site       density       xx       yy       zz       xy       xz       yz
   5 Te1    1467847.293  -18.762   26.154   -7.392    0.010   23.623   -0.026
   6 Te1    1467847.293  -18.762   26.154   -7.392    0.010   23.623   -0.026
   7 Te2    1467846.642   30.824  -27.309   -3.515    0.077  -15.182   -0.056
   8 Te2    1467846.642   30.824  -27.309   -3.515    0.077  -15.182   -0.056
   9 Te3    1467845.348    1.978    1.251   -3.228    0.025   -2.480   -0.027
  10 Te3    1467845.348    1.978    1.251   -3.228    0.025   -2.480   -0.027

Te3As2, HSE06, 5×3×2 k-points, smearing of 0.03 eV
warnings on these values: symmetry_narrowed_by_mesh, gradients_without_spin_orbit
atom site       density       xx       yy       zz       xy       xz       yz
   5 Te1    1466443.516  -20.522   28.516   -7.994    0.009   25.160   -0.031
   6 Te1    1466443.516  -20.522   28.516   -7.994    0.009   25.160   -0.031
   7 Te2    1466442.490   33.196  -29.290   -3.906    0.053  -17.346   -0.035
   8 Te2    1466442.490   33.196  -29.290   -3.906    0.053  -17.346   -0.035
   9 Te3    1466441.901    1.745    1.527   -3.273    0.017   -3.377   -0.018
  10 Te3    1466441.901    1.745    1.527   -3.273    0.017   -3.377   -0.018
```

```
Te, r²SCAN, 5×5×3 k-points, smearing of 0.03 eV
warnings on these values: gradients_without_spin_orbit
atom site       density       xx       yy       zz       xy       xz       yz
   1 Te1    1467870.129  -27.649    4.476   23.173  -27.821   33.573   19.383
   2 Te1    1467870.129   20.539  -43.711   23.173    0.000    0.000  -38.766
   3 Te1    1467870.129  -27.649    4.476   23.173   27.821  -33.573   19.383

Te, HSE06, 5×5×3 k-points, smearing of 0.03 eV
warnings on these values: gradients_without_spin_orbit
atom site       density       xx       yy       zz       xy       xz       yz
   1 Te1    1466468.249  -30.465    5.465   25.000  -31.116   36.855   21.278
   2 Te1    1466468.249   23.430  -48.429   25.000    0.000    0.000  -42.556
   3 Te1    1466468.249  -30.465    5.465   25.000   31.116  -36.855   21.278
```

```
MnTe, r²SCAN, 5×5×3 k-points, smearing of 0.03 eV
warnings on these values: gradients_without_spin_orbit, stability_check_not_made
atom site       density      spin  moment       xx       yy       zz       xy       xz       yz
   3 Te1    1467787.333    4.2715   0.041    0.196    0.196   -0.391    0.000    0.000    0.000
   4 Te1    1467787.333    4.2715   0.041    0.196    0.196   -0.391    0.000    0.000    0.000

MnTe, HSE06, 5×5×3 k-points, smearing of 0.03 eV
warnings on these values: gradients_without_spin_orbit, stability_check_not_made
atom site       density      spin  moment       xx       yy       zz       xy       xz       yz
   3 Te1    1466380.888    2.8241   0.018    0.198    0.198   -0.395    0.000    0.000    0.000
   4 Te1    1466380.888    2.8241   0.018    0.198    0.198   -0.395    0.000    0.000    0.000
```

The warning gradients_without_spin_orbit means that spin–orbit coupling, which was left out, can change the field gradients at and near heavy atoms. The warning stability_check_not_made means that the run didn't test whether a lower electronic state lies close to the one that it found. The warning symmetry_narrowed_by_mesh means that the k-mesh has less symmetry than the crystal and the electrons take the mesh's, so like atoms can differ and a gradient can gain parts that the crystal's symmetry forbids.

Where a site has several atoms, its value is their mean. Where r²SCAN gives a and HSE06 gives b, the result is (a + b)/2 ± |a − b|/2. That ± shows how much the choice of functional matters. It leaves out any error that both runs share, such as from the structure or from the atoms' vibrations. A value that rests on one functional names it and has no ±, which doesn't make it more certain.

The isomer shift between two sites of one isotope is δ = α Δρ, where Δρ is the difference between the electrons' densities at their nuclei. The factor α depends on how the nucleus's size changes when it is excited, and can have either sign. These runs don't give α, so no shift is stated in mm/s, and whether a spectrometer would resolve two sites is left open. The ratios between one element's differences in density are still those between its differences in isomer shift. A measured line also moves with the atoms' vibrations (the second-order Doppler shift), which isn't included.

Nearly all of the density at a nucleus comes from the innermost shells, which bonding hardly changes, and its total depends on the functional. So a difference is only taken within one functional, from a calculated site that serves as the element's zero. The zero for Te is Te1 of Te3As2. There r²SCAN's total minus HSE06's is 1467847.293 − 1466443.516 = +1403.777 e/Å³.

| Phase | Site | Atoms | r²SCAN | HSE06 | Density difference Δρ (e/Å³) |
| --- | --- | --- | --- | --- | --- |
| S1 | Te1 | 2 | 1467848.179 − 1467847.293 = +0.886 | none | +0.89 (r²SCAN) |
| S1 | Te2 | 2 | 1467836.834 − 1467847.293 = -10.459 | none | -10.46 (r²SCAN) |
| S1 | Te3 | 2 | 1467849.983 − 1467847.293 = +2.690 | none | +2.69 (r²SCAN) |
| S1 | Te4 | 2 | 1467888.905 − 1467847.293 = +41.612 | none | +41.61 (r²SCAN) |
| Te3As2 | Te1 | 2 | 1467847.293 − 1467847.293 = +0.000 | 1466443.516 − 1466443.516 = +0.000 | 0 (by definition) |
| Te3As2 | Te2 | 2 | 1467846.642 − 1467847.293 = -0.651 | 1466442.490 − 1466443.516 = -1.026 | -0.84 ± 0.19 |
| Te3As2 | Te3 | 2 | 1467845.348 − 1467847.293 = -1.945 | 1466441.901 − 1466443.516 = -1.615 | -1.78 ± 0.17 |
| Te | Te1 | 3 | 1467870.129 − 1467847.293 = +22.836 | 1466468.249 − 1466443.516 = +24.733 | +23.78 ± 0.95 |
| MnTe | Te1 | 2 | 1467787.333 − 1467847.293 = -59.960 | 1466380.888 − 1466443.516 = -62.628 | -61.29 ± 1.33 |

Among the sites of Te in S1, Te2 and Te4 lie farthest apart in density, and so in isomer shift. Their difference is 1467836.834 − 1467888.905 = -52.071 e/Å³ in r²SCAN. Between S1 and a competing phase, the two sites of Te in the table that an isomer shift would separate least are Te1 of S1 and Te1 of Te3As2. Their difference is 1467848.179 − 1467847.293 = +0.886 e/Å³ in r²SCAN.

The field gradient sets the quadrupole splitting, and our DFT code's is a second program's value to set beside VASP's. Each atom's tensor above is diagonalised by itself, and the site's eigenvalues are named so that |Vzz| ≥ |Vyy| ≥ |Vxx|. The asymmetry is η = (Vxx − Vyy)/Vzz. The eigenvalues are in 10²¹ V/m².

| Phase | Site | Functional | Vxx | Vyy | Vzz | η |
| --- | --- | --- | --- | --- | --- | --- |
| S1 | Te1 | r²SCAN | -15.821 | -27.208 | +43.029 | (-15.821 − (-27.208))/43.029 = 0.265 |
| S1 | Te2 | r²SCAN | +20.453 | +27.207 | -47.660 | (20.453 − 27.207)/(-47.660) = 0.142 |
| S1 | Te3 | r²SCAN | +24.267 | +40.808 | -65.075 | (24.267 − 40.808)/(-65.075) = 0.254 |
| S1 | Te4 | r²SCAN | +39.780 | +49.177 | -88.957 | (39.780 − 49.177)/(-88.957) = 0.106 |
| Te3As2 | Te1 | r²SCAN | +11.220 | +26.154 | -37.374 | (11.220 − 26.154)/(-37.374) = 0.400 |
| Te3As2 | Te1 | HSE06 | +11.670 | +28.516 | -40.186 | (11.670 − 28.516)/(-40.186) = 0.419 |
| Te3As2 | Te2 | r²SCAN | -9.265 | -27.309 | +36.574 | (-9.265 − (-27.309))/36.574 = 0.493 |
| Te3As2 | Te2 | HSE06 | -10.752 | -29.290 | +40.042 | (-10.752 − (-29.290))/40.042 = 0.463 |
| Te3As2 | Te3 | r²SCAN | +1.250 | +2.971 | -4.220 | (1.250 − 2.971)/(-4.220) = 0.408 |
| Te3As2 | Te3 | HSE06 | +1.527 | +3.443 | -4.971 | (1.527 − 3.443)/(-4.971) = 0.385 |
| Te | Te1 | r²SCAN | +20.539 | +40.929 | -61.467 | (20.539 − 40.929)/(-61.467) = 0.332 |
| Te | Te1 | HSE06 | +23.430 | +44.490 | -67.920 | (23.430 − 44.490)/(-67.920) = 0.310 |
| MnTe | Te1 | r²SCAN | +0.196 | +0.196 | -0.391 | (0.196 − 0.196)/(-0.391) = 0.000 |
| MnTe | Te1 | HSE06 | +0.198 | +0.198 | -0.395 | (0.198 − 0.198)/(-0.395) = 0.000 |

Taken together, the runs give these gradients.

| Phase | Site | Atoms | Vzz (10²¹ V/m²) | η |
| --- | --- | --- | --- | --- |
| S1 | Te1 | 2 | +43.03 (r²SCAN) | 0.27 (r²SCAN) |
| S1 | Te2 | 2 | -47.66 (r²SCAN) | 0.14 (r²SCAN) |
| S1 | Te3 | 2 | -65.08 (r²SCAN) | 0.25 (r²SCAN) |
| S1 | Te4 | 2 | -88.96 (r²SCAN) | 0.11 (r²SCAN) |
| Te3As2 | Te1 | 2 | -38.78 ± 1.41 | 0.41 ± 0.01 |
| Te3As2 | Te2 | 2 | +38.31 ± 1.73 | 0.48 ± 0.01 |
| Te3As2 | Te3 | 2 | -4.60 ± 0.38 | 0.40 ± 0.01 |
| Te | Te1 | 3 | -64.69 ± 3.23 | 0.32 ± 0.01 |
| MnTe | Te1 | 2 | -0.39 ± <0.01 | 0.00 ± <0.01 |

A spin density s at the nucleus makes the Fermi contact field B = (2/3) μ₀ μB s, which splits the lines magnetically while the spins are ordered. With SciPy's physical constants, 1 e/Å³ gives (2/3) × 1.25664×10⁻⁶ T m/A × 9.27401×10⁻²⁴ A m² × 10³⁰ m⁻³ = 7.769 T. No site here shows a moment of at least 0.5 μB on each atom in every run to give its field a direction, so only the size of s is used, and the field is written with no sign.

| Phase | Site | Atoms | Cell's starting spins | r²SCAN | HSE06 | Contact field (T) |
| --- | --- | --- | --- | --- | --- | --- |
| S1 | Te1 | 2 | opposed | 7.769 × 2.3541 = 18.29 | none | 18.3 (r²SCAN) |
| S1 | Te2 | 2 | opposed | 7.769 × 0.6448 = 5.01 | none | 5.0 (r²SCAN) |
| S1 | Te3 | 2 | opposed | 7.769 × 1.9789 = 15.37 | none | 15.4 (r²SCAN) |
| S1 | Te4 | 2 | opposed | 7.769 × 0.5902 = 4.59 | none | 4.6 (r²SCAN) |
| MnTe | Te1 | 2 | parallel | 7.769 × 4.2715 = 33.19 | 7.769 × 2.8241 = 21.94 | 27.6 ± 5.6 |

This is only the contact part of the hyperfine field. A measured splitting also holds the orbital and dipolar parts, which aren't included here. For S1 our DFT code started from opposed spins, whereas VASP's hyperfine runs started from parallel ones, so the two programs' fields can differ in what an atom's neighbours add. There is no row for Te3As2 and Te, which ran without spin.

### Pictures

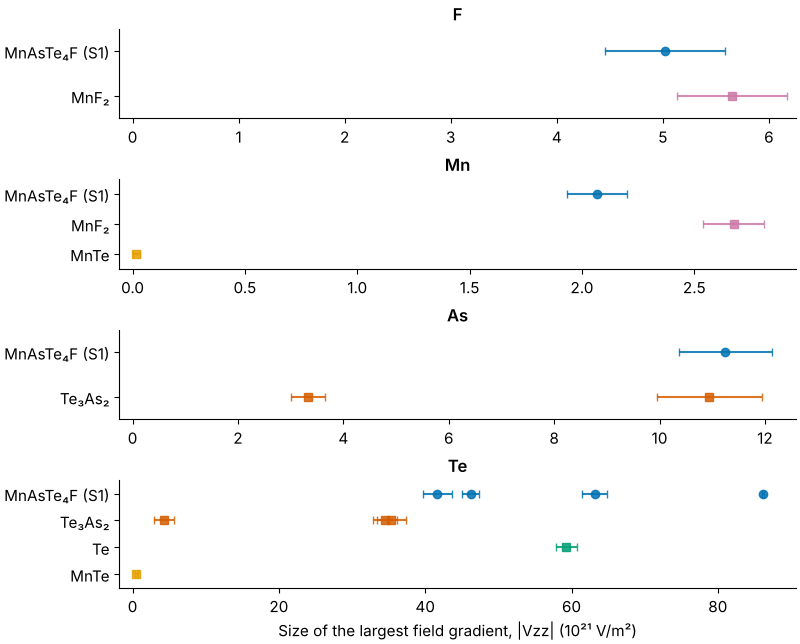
The size of the largest principal field gradient, |Vzz|, at each site of MnAsTe4F (S1), as circles, and of its competing phases, as squares, in VASP's r²SCAN. A bar is the change to LAK. Each element has its own scale.

Each is the whole time from the start to the converged result. Like runs can differ several times over from one machine to another.

```
Our DFT code, r²SCAN, densities at the nuclei, MnAsTe4F (S1), 14 atoms, 500 eV, 8×4×4 k-points: 1.2 min on 16 virtual CPU cores (Intel(R) Xeon(R) Processor @ 2.30GHz)
Our DFT code, r²SCAN, densities at the nuclei, Te3As2, 10 atoms, 500 eV, 5×3×2 k-points: 0.28 min on 16 virtual CPU cores (Intel(R) Xeon(R) Processor @ 2.30GHz)
Our DFT code, HSE06, densities at the nuclei, Te3As2, 10 atoms, 500 eV, 5×3×2 k-points: 1.4 min on 16 virtual CPU cores (Intel(R) Xeon(R) Processor)
Our DFT code, r²SCAN, densities at the nuclei, Te, 3 atoms, 500 eV, 5×5×3 k-points: 0.03 min on 16 virtual CPU cores (Intel(R) Xeon(R) Processor)
Our DFT code, HSE06, densities at the nuclei, Te, 3 atoms, 500 eV, 5×5×3 k-points: 0.17 min on 16 virtual CPU cores (Intel(R) Xeon(R) Processor @ 2.30GHz)
Our DFT code, r²SCAN, densities at the nuclei, MnTe, 4 atoms, 500 eV, 5×5×3 k-points: 0.08 min on 16 virtual CPU cores (Intel(R) Xeon(R) Processor @ 2.30GHz)
Our DFT code, HSE06, densities at the nuclei, MnTe, 4 atoms, 500 eV, 5×5×3 k-points: 1.4 min on 16 virtual CPU cores (Intel(R) Xeon(R) Processor @ 2.30GHz)
```

Further known sources of error: the PAW files or their frozen cores; the mesh of k-points or wave vectors.

## Core-level photoemission of MnAsTe4F, polymorph S1

A core electron's binding energy is the cost of taking it out, and has two parts. The first is the depth of its level in the ground state, which follows the electrostatic potential at the atom. The second is the energy that the other electrons gain as they screen the hole. The second's change between crystals can outweigh the first's, so both are calculated. What the hole adds to the depth is E(hole) − E(ground) + the level in that supercell + the images' correction, or in a metal less the Fermi level in place of that correction. Softer PAW files move the zero of all levels, so a supercell's level differs from that in the crystal's own cell.

The depths come from the crystal's own cell, in r²SCAN at a cutoff of 500 eV, on the structure that r²SCAN+rVV10 relaxed. They are repeated in LAK, a meta-GGA of another design, for an error bar. A level includes exchange and correlation, and feels the potential over its own shell, so its shifts differ from shell to shell, and from those of the electrostatic potential at the core. The holes are made one at a time in supercells, in the same functional at 450 eV with the atoms held, and with softer PAW files for the atoms that only screen. They are made on sites that are picked to differ in depth and in neighbours, and each other site takes the screening of the one that is most like it in both.

Every energy with a hole holds a constant of that atom's PAW file, so the sums below aren't binding energies, and only their differences between crystals or sites have meaning. Each crystal's energies are counted from its own valence top, or from its Fermi level if it has no gap. A spectrometer counts from the Fermi level, whose place in a gap depends on the sample, so a measurement would shift all of one insulator's lines together, and their spacings are the safer test. Spin–orbit partners, multiplets and satellites aren't calculated.

Polymorph S1 has the space group P21/m and 14 atoms in its cell. Taken as metals: MnAsTe4F.

Spins in S1 are collinear and opposed, the lowest order found in this cell; in MnF2 are parallel (ferromagnetic), as relaxed, which need not be the lowest order; in MnTe are parallel (ferromagnetic), as relaxed, which need not be the lowest order. The atoms of S1 stay where they were relaxed with parallel spins, and ± leaves out relaxing them again. A hole's supercell may have them parallel. No phase here has a Hubbard U.

For reference, Te3As2, Te, MnF2 and MnTe are relaxed in the same way and put through the same calculation. They made up the lowest mixture of competing phases at 0 K in the learned potential of the structure search. DFT may favour another mixture, so a sample that split could hold other phases, with other spectra.

### MnAsTe4F, polymorph S1

Within 0.02 Å its space group is P21/m, and its cell of 14 atoms has these vectors in Å, which fix x, y and z: a₁ = (0.0000, -4.0531, 0.0000); a₂ = (-9.8094, 0.0000, -0.0229); a₃ = (4.3647, 0.0000, -9.3615). Each atom's number in VASP's tables for this cell (a supercell has its own), its site and its fractional coordinates are:

(This output is printed above, under “Field gradients and hyperfine fields at the nuclei of MnAsTe4F, polymorph S1”.)

(This table is printed above, under “Field gradients and hyperfine fields at the nuclei of MnAsTe4F, polymorph S1”.)

The ground state in r²SCAN, on a 8×4×4 mesh, where the Fermi level is at 5.3621 eV. Its core levels, by atom, are:

```
       N       E                     dE             d eps       ncg     rms          rms(c)
DAV:  24    -0.280917374872E+03   -0.35236E-06   -0.83964E-07 10455   0.151E-02
   1 F= -.28091737E+03 E0= -.28091663E+03  d E =-.149178E-02  mag=     0.0000

the core state eigenenergies are
   1-  1s   -665.2740
   2-  1s   -665.2740
   3-  1s  -6469.6728  2s   -748.2084  2p   -635.3574
   4-  1s  -6469.6728  2s   -748.2084  2p   -635.3574
   5-  1s -11780.8771  2s  -1501.4266  2p  -1319.7449  3s   -191.1138  3p   -133.6987
       3d    -38.6691
   6-  1s -11780.8771  2s  -1501.4266  2p  -1319.7449  3s   -191.1138  3p   -133.6987
       3d    -38.6691
   7-  1s -31735.7657  2s  -4885.1492  2p  -4390.7725  3s   -975.8266  3p   -813.9271
       3d   -569.3124  4s   -163.0218  4p   -112.3081  4d    -37.7510
   8-  1s -31735.4866  2s  -4884.8741  2p  -4390.4971  3s   -975.5500  3p   -813.6505
       3d   -569.0364  4s   -162.7401  4p   -112.0257  4d    -37.4686
   9-  1s -31736.0576  2s  -4885.4390  2p  -4391.0626  3s   -976.1111  3p   -814.2116
       3d   -569.5974  4s   -163.2972  4p   -112.5827  4d    -38.0225
  10-  1s -31736.2086  2s  -4885.5713  2p  -4391.1971  3s   -976.2270  3p   -814.3276
       3d   -569.7141  4s   -163.3923  4p   -112.6763  4d    -38.1050
  11-  1s -31735.4866  2s  -4884.8741  2p  -4390.4971  3s   -975.5500  3p   -813.6505
       3d   -569.0364  4s   -162.7401  4p   -112.0257  4d    -37.4686
  12-  1s -31735.7657  2s  -4885.1492  2p  -4390.7725  3s   -975.8266  3p   -813.9271
       3d   -569.3124  4s   -163.0218  4p   -112.3081  4d    -37.7510
  13-  1s -31736.0576  2s  -4885.4390  2p  -4391.0626  3s   -976.1111  3p   -814.2116
       3d   -569.5974  4s   -163.2972  4p   -112.5827  4d    -38.0225
  14-  1s -31736.2086  2s  -4885.5713  2p  -4391.1971  3s   -976.2270  3p   -814.3276
       3d   -569.7141  4s   -163.3923  4p   -112.6763  4d    -38.1050
```

The ground state in LAK, on a 8×4×4 mesh, where the Fermi level is at 5.7467 eV. Its core levels, by atom, are:

```
       N       E                     dE             d eps       ncg     rms          rms(c)
DAV:  25     0.260430118714E+03   -0.33250E-06   -0.16916E-06 10425   0.252E-02
   1 F= 0.26043012E+03 E0= 0.26043061E+03  d E =-.980187E-03  mag=    -0.0000

the core state eigenenergies are
   1-  1s   -665.9287
   2-  1s   -665.9287
   3-  1s  -6478.8552  2s   -752.2266  2p   -639.8937
   4-  1s  -6478.8552  2s   -752.2266  2p   -639.8937
   5-  1s -11794.1816  2s  -1507.9523  2p  -1327.0750  3s   -194.1319  3p   -136.4060
       3d    -40.5546
   6-  1s -11794.1816  2s  -1507.9523  2p  -1327.0750  3s   -194.1319  3p   -136.4060
       3d    -40.5546
   7-  1s -31759.0983  2s  -4898.1767  2p  -4404.8772  3s   -980.8133  3p   -819.0488
       3d   -575.0781  4s   -165.3235  4p   -114.5157  4d    -39.4614
   8-  1s -31758.8521  2s  -4897.9321  2p  -4404.6328  3s   -980.5639  3p   -818.7995
       3d   -574.8296  4s   -165.0636  4p   -114.2541  4d    -39.1967
   9-  1s -31759.4323  2s  -4898.5062  2p  -4405.2074  3s   -981.1340  3p   -819.3696
       3d   -575.3997  4s   -165.6283  4p   -114.8185  4d    -39.7593
  10-  1s -31759.4780  2s  -4898.5362  2p  -4405.2389  3s   -981.1523  3p   -819.3878
       3d   -575.4181  4s   -165.6310  4p   -114.8216  4d    -39.7582
  11-  1s -31758.8521  2s  -4897.9321  2p  -4404.6328  3s   -980.5639  3p   -818.7995
       3d   -574.8296  4s   -165.0636  4p   -114.2541  4d    -39.1967
  12-  1s -31759.0983  2s  -4898.1767  2p  -4404.8772  3s   -980.8133  3p   -819.0488
       3d   -575.0781  4s   -165.3235  4p   -114.5157  4d    -39.4614
  13-  1s -31759.4323  2s  -4898.5062  2p  -4405.2074  3s   -981.1340  3p   -819.3696
       3d   -575.3997  4s   -165.6283  4p   -114.8185  4d    -39.7593
  14-  1s -31759.4780  2s  -4898.5362  2p  -4405.2389  3s   -981.1523  3p   -819.3878
       3d   -575.4181  4s   -165.6310  4p   -114.8216  4d    -39.7582
```

A level's depth is the Fermi level less its own energy:

| Site | Shell | Depth in r²SCAN (eV) | Depth in LAK (eV) |
| --- | --- | --- | --- |
| F1 | 1s | 670.636 | 671.675 |
| Mn1 | 2p | 640.720 | 645.640 |
| As1 | 3d | 44.031 | 46.301 |
| Te1 | 3d | 574.675 | 580.825 |
| Te2 | 3d | 574.399 | 580.576 |
| Te3 | 3d | 574.960 | 581.146 |
| Te4 | 3d | 575.076 | 581.165 |

Its holes are made in a supercell of 42 atoms, in which a hole's images lie at least 10.6 Å away. It has no gap, so the electron stays in the cell, at the Fermi level.

A hole in F1's 1s shell, on a 4×4×3 mesh, with a net moment of 30 μB before it. The settings with the hole are below, and then the last cycles without it and with it.

```
ENCUT = 450
LREAL = Auto
NBANDS = 178
ISMEAR = 0
SIGMA = 0.1
ISPIN = 2
METAGGA = R2SCAN
ICORELEVEL = 2
CLNT = 1
CLN = 1
CLL = 0
CLZ = 1
NELECT = 295.0

       N       E                     dE             d eps       ncg     rms          rms(c)
DAV:  16    -0.832462254773E+03   -0.13159E-03   -0.59889E-04 22050   0.640E-02    0.541E-02
DAV:  17    -0.832462257439E+03   -0.26668E-05   -0.64640E-05 15300   0.344E-02
   1 F= -.83246226E+03 E0= -.83245757E+03  d E =-.936820E-02  mag=    29.9003
the core state eigenenergies are
   1-  1s   -665.5859

       N       E                     dE             d eps       ncg     rms          rms(c)
DAV:  13    -0.100762919253E+04   -0.63262E-04   -0.23308E-04 20775   0.566E-02    0.388E-02
DAV:  14    -0.100762917445E+04    0.18086E-04   -0.97499E-05 15165   0.499E-02
   1 F= -.10076292E+04 E0= -.10076139E+04  d E =-.306349E-01  mag=    29.5303
```

VASP's list of core levels for the supercell without the hole has it at -665.5859 eV, and that run has its Fermi level at 5.3699 eV. So the hole adds (-1007.614) − (-832.458) + (-665.586) − (5.370) = -846.112 eV to the level's depth.

A hole in Mn1's 2p shell, on a 4×4×3 mesh, with a net moment of 30 μB before it. The atom's own moment goes from 4.13 to 3.39 μB. The settings with the hole are below, and then the last cycles without it and with it.

```
ENCUT = 450
LREAL = Auto
NBANDS = 179
ISMEAR = 0
SIGMA = 0.1
ISPIN = 2
NELECT = 297.0
METAGGA = R2SCAN
ICORELEVEL = 2
CLNT = 2
CLN = 2
CLL = 1
CLZ = 1

       N       E                     dE             d eps       ncg     rms          rms(c)
DAV:  20    -0.834116042790E+03    0.65644E-04   -0.28779E-04 20670   0.265E-01    0.374E-02
DAV:  21    -0.834116011440E+03    0.31350E-04   -0.23303E-05 12825   0.591E-02
   1 F= -.83411601E+03 E0= -.83411131E+03  d E =-.940897E-02  mag=    29.8993
the core state eigenenergies are
   7-  1s  -6469.6601  2s   -748.2232  2p   -635.3680

       N       E                     dE             d eps       ncg     rms          rms(c)
DAV:  22    -0.122183558258E+04    0.18095E-04   -0.42895E-04 26700   0.313E-01    0.969E-02
DAV:  23    -0.122183558848E+04   -0.59047E-05   -0.20639E-04 21570   0.198E-01
   1 F= -.12218356E+04 E0= -.12218315E+04  d E =-.821399E-02  mag=    28.9152
```

VASP's list of core levels for the supercell without the hole has it at -635.3680 eV, and that run has its Fermi level at 5.3640 eV. So the hole adds (-1221.831) − (-834.111) + (-635.368) − (5.364) = -1028.452 eV to the level's depth.

A hole in As1's 3d shell, on a 4×4×3 mesh, with a net moment of 30 μB before it. The settings with the hole are below, and then the last cycles without it and with it.

```
ENCUT = 450
LREAL = Auto
NBANDS = 178
ISMEAR = 0
SIGMA = 0.1
ISPIN = 2
METAGGA = R2SCAN
ICORELEVEL = 2
CLNT = 3
CLN = 3
CLL = 2
CLZ = 1
NELECT = 295.0

       N       E                     dE             d eps       ncg     rms          rms(c)
DAV:  16    -0.832494776866E+03   -0.83396E-04   -0.71992E-04 22110   0.665E-02    0.587E-02
DAV:  17    -0.832494791944E+03   -0.15078E-04   -0.59226E-05 13665   0.285E-02
   1 F= -.83249479E+03 E0= -.83249010E+03  d E =-.938153E-02  mag=    29.9002
the core state eigenenergies are
  13-  1s -11780.9335  2s  -1501.4829  2p  -1319.8012  3s   -191.1702  3p   -133.7551
       3d    -38.7256

       N       E                     dE             d eps       ncg     rms          rms(c)
DAV:  12    -0.859459904971E+03   -0.44519E-04   -0.59462E-05 14565   0.233E-02    0.327E-02
DAV:  13    -0.859459919433E+03   -0.14462E-04   -0.35480E-05 11700   0.156E-02
   1 F= -.85945992E+03 E0= -.85944839E+03  d E =-.230552E-01  mag=    29.1936
```

VASP's list of core levels for the supercell without the hole has it at -38.7256 eV, and that run has its Fermi level at 5.3613 eV. So the hole adds (-859.448) − (-832.490) + (-38.726) − (5.361) = -71.045 eV to the level's depth.

A hole in Te1's 3d shell, on a 4×4×3 mesh, with a net moment of 30 μB before it. The settings with the hole are below, and then the last cycles without it and with it.

```
ENCUT = 450
LREAL = Auto
NBANDS = 178
ISMEAR = 0
SIGMA = 0.1
ISPIN = 2
METAGGA = R2SCAN
ICORELEVEL = 2
CLNT = 4
CLN = 3
CLL = 2
CLZ = 1
NELECT = 295.0

       N       E                     dE             d eps       ncg     rms          rms(c)
DAV:  16    -0.832500051977E+03   -0.10756E-03   -0.67805E-04 21540   0.632E-02    0.553E-02
DAV:  17    -0.832500061593E+03   -0.96162E-05   -0.60664E-05 14820   0.306E-02
   1 F= -.83250006E+03 E0= -.83249538E+03  d E =-.936524E-02  mag=    29.9003
the core state eigenenergies are
  19-  1s -31735.8170  2s  -4885.2009  2p  -4390.8241  3s   -975.8786  3p   -813.9791
       3d   -569.3644  4s   -163.0744  4p   -112.3607  4d    -37.8038

       N       E                     dE             d eps       ncg     rms          rms(c)
DAV:  11    -0.797167718351E+03   -0.10918E-03   -0.29462E-04 22260   0.432E-02    0.685E-02
DAV:  12    -0.797167748384E+03   -0.30033E-04   -0.74141E-05 14790   0.264E-02
   1 F= -.79716775E+03 E0= -.79715114E+03  d E =-.332185E-01  mag=    29.6038
```

VASP's list of core levels for the supercell without the hole has it at -569.3644 eV, and that run has its Fermi level at 5.3614 eV. So the hole adds (-797.151) − (-832.495) + (-569.364) − (5.361) = -539.382 eV to the level's depth.

A hole in Te2's 3d shell, on a 4×4×3 mesh, with a net moment of 30 μB before it. The settings with the hole are below, and then the last cycles without it and with it.

```
ENCUT = 450
LREAL = Auto
NBANDS = 178
ISMEAR = 0
SIGMA = 0.1
ISPIN = 2
METAGGA = R2SCAN
ICORELEVEL = 2
CLNT = 4
CLN = 3
CLL = 2
CLZ = 1
NELECT = 295.0

       N       E                     dE             d eps       ncg     rms          rms(c)
DAV:  16    -0.832497519590E+03   -0.10784E-03   -0.67189E-04 21645   0.628E-02    0.553E-02
DAV:  17    -0.832497529309E+03   -0.97188E-05   -0.58077E-05 14490   0.300E-02
   1 F= -.83249753E+03 E0= -.83249285E+03  d E =-.936730E-02  mag=    29.9002
the core state eigenenergies are
  19-  1s -31735.5397  2s  -4884.9274  2p  -4390.5504  3s   -975.6037  3p   -813.7042
       3d   -569.0900  4s   -162.7943  4p   -112.0800  4d    -37.5231

       N       E                     dE             d eps       ncg     rms          rms(c)
DAV:  13    -0.797443942811E+03   -0.57615E-04   -0.92573E-05 16275   0.256E-02    0.316E-02
DAV:  14    -0.797443972975E+03   -0.30164E-04   -0.24607E-05 11700   0.149E-02
   1 F= -.79744397E+03 E0= -.79742780E+03  d E =-.323421E-01  mag=    29.6079
```

VASP's list of core levels for the supercell without the hole has it at -569.0900 eV, and that run has its Fermi level at 5.3614 eV. So the hole adds (-797.428) − (-832.493) + (-569.090) − (5.361) = -539.386 eV to the level's depth.

A hole in Te3's 3d shell, on a 4×4×3 mesh, with a net moment of 30 μB before it. The settings with the hole are below, and then the last cycles without it and with it.

```
ENCUT = 450
LREAL = Auto
NBANDS = 178
ISMEAR = 0
SIGMA = 0.1
ISPIN = 2
METAGGA = R2SCAN
ICORELEVEL = 2
CLNT = 4
CLN = 3
CLL = 2
CLZ = 1
NELECT = 295.0

       N       E                     dE             d eps       ncg     rms          rms(c)
DAV:  16    -0.832498918432E+03   -0.10411E-03   -0.66450E-04 21645   0.624E-02    0.539E-02
DAV:  17    -0.832498928135E+03   -0.97034E-05   -0.56701E-05 14235   0.297E-02
   1 F= -.83249893E+03 E0= -.83249424E+03  d E =-.936650E-02  mag=    29.9001
the core state eigenenergies are
  19-  1s -31736.1099  2s  -4885.4916  2p  -4391.1152  3s   -976.1641  3p   -814.2646
       3d   -569.6504  4s   -163.3511  4p   -112.6366  4d    -38.0767

       N       E                     dE             d eps       ncg     rms          rms(c)
DAV:  12    -0.797018810354E+03   -0.10357E-03   -0.34519E-04 22350   0.479E-02    0.374E-02
DAV:  13    -0.797018828068E+03   -0.17714E-04   -0.46964E-05 12945   0.175E-02
   1 F= -.79701883E+03 E0= -.79700222E+03  d E =-.332168E-01  mag=    29.2608
```

VASP's list of core levels for the supercell without the hole has it at -569.6504 eV, and that run has its Fermi level at 5.3614 eV. So the hole adds (-797.002) − (-832.494) + (-569.650) − (5.361) = -539.520 eV to the level's depth.

A hole in Te4's 3d shell, on a 4×4×3 mesh, with a net moment of 30 μB before it. The settings with the hole are below, and then the last cycles without it and with it.

```
ENCUT = 450
LREAL = Auto
NBANDS = 178
ISMEAR = 0
SIGMA = 0.1
ISPIN = 2
METAGGA = R2SCAN
ICORELEVEL = 2
CLNT = 4
CLN = 3
CLL = 2
CLZ = 1
NELECT = 295.0

       N       E                     dE             d eps       ncg     rms          rms(c)
DAV:  16    -0.832500521639E+03   -0.11252E-03   -0.67448E-04 21435   0.623E-02    0.554E-02
DAV:  17    -0.832500531599E+03   -0.99603E-05   -0.61276E-05 15165   0.309E-02
   1 F= -.83250053E+03 E0= -.83249585E+03  d E =-.936601E-02  mag=    29.9004
the core state eigenenergies are
  19-  1s -31736.2763  2s  -4885.6388  2p  -4391.2646  3s   -976.2944  3p   -814.3949
       3d   -569.7814  4s   -163.4595  4p   -112.7435  4d    -38.1721

       N       E                     dE             d eps       ncg     rms          rms(c)
DAV:  10    -0.796767432568E+03   -0.17243E-03   -0.16479E-03 22695   0.933E-02    0.264E-01
DAV:  11    -0.796767428413E+03    0.41558E-05   -0.39997E-04 22005   0.485E-02
   1 F= -.79676743E+03 E0= -.79675251E+03  d E =-.298366E-01  mag=    29.2995
```

VASP's list of core levels for the supercell without the hole has it at -569.7814 eV, and that run has its Fermi level at 5.3613 eV. So the hole adds (-796.753) − (-832.496) + (-569.781) − (5.361) = -539.399 eV to the level's depth.

| Site | Depth (eV) | Hole taken from | What it adds (eV) | Sum (eV) |
| --- | --- | --- | --- | --- |
| F1 | 670.636 | F1 | -846.112 | -175.476 |
| Mn1 | 640.720 | Mn1 | -1028.452 | -387.733 |
| As1 | 44.031 | As1 | -71.045 | -27.014 |
| Te1 | 574.675 | Te1 | -539.382 | 35.293 |
| Te2 | 574.399 | Te2 | -539.386 | 35.012 |
| Te3 | 574.960 | Te3 | -539.520 | 35.440 |
| Te4 | 575.076 | Te4 | -539.399 | 35.677 |

### Te3As2, a competing phase

Within 0.02 Å its space group is C2/m, and its cell of 10 atoms has these vectors in Å, which fix x, y and z: a₁ = (0.0000, -4.0194, 0.0000); a₂ = (-7.3793, 2.0097, -0.0308); a₃ = (0.8593, 0.0000, -9.9341). Each atom's number in VASP's tables for this cell (a supercell has its own), its site and its fractional coordinates are:

(This output is printed above, under “Field gradients and hyperfine fields at the nuclei of MnAsTe4F, polymorph S1”.)

(This table is printed above, under “Field gradients and hyperfine fields at the nuclei of MnAsTe4F, polymorph S1”.)

The ground state in r²SCAN, on a 6×3×3 mesh, where the highest filled level is at 5.1362 and the lowest empty one at 5.7489 eV. Its core levels, by atom, are:

```
       N       E                     dE             d eps       ncg     rms          rms(c)
DAV:   8    -0.211411674245E+03    0.28314E-06   -0.27876E-06  1547   0.905E-03
   1 F= -.21141167E+03 E0= -.21141167E+03  d E =-.100237E-10

the core state eigenenergies are
   1-  1s -11780.9113  2s  -1501.4536  2p  -1319.7731  3s   -191.1250  3p   -133.7099
       3d    -38.6790
   2-  1s -11780.9113  2s  -1501.4536  2p  -1319.7731  3s   -191.1250  3p   -133.7099
       3d    -38.6790
   3-  1s -11780.8611  2s  -1501.3952  2p  -1319.7150  3s   -191.0923  3p   -133.6785
       3d    -38.6484
   4-  1s -11780.8611  2s  -1501.3952  2p  -1319.7150  3s   -191.0923  3p   -133.6785
       3d    -38.6484
   5-  1s -31735.9922  2s  -4885.3717  2p  -4390.9957  3s   -976.0390  3p   -814.1396
       3d   -569.5260  4s   -163.2161  4p   -112.5005  4d    -37.9378
   6-  1s -31735.9922  2s  -4885.3717  2p  -4390.9957  3s   -976.0390  3p   -814.1396
       3d   -569.5260  4s   -163.2161  4p   -112.5005  4d    -37.9378
   7-  1s -31735.8086  2s  -4885.1929  2p  -4390.8160  3s   -975.8709  3p   -813.9713
       3d   -569.3566  4s   -163.0670  4p   -112.3535  4d    -37.7970
   8-  1s -31735.8086  2s  -4885.1929  2p  -4390.8160  3s   -975.8709  3p   -813.9713
       3d   -569.3566  4s   -163.0670  4p   -112.3535  4d    -37.7970
   9-  1s -31735.8132  2s  -4885.1957  2p  -4390.8192  3s   -975.8675  3p   -813.9680
       3d   -569.3540  4s   -163.0521  4p   -112.3373  4d    -37.7778
  10-  1s -31735.8132  2s  -4885.1957  2p  -4390.8192  3s   -975.8675  3p   -813.9680
       3d   -569.3540  4s   -163.0521  4p   -112.3373  4d    -37.7778
```

The ground state in LAK, on a 6×3×3 mesh, where the highest filled level is at 5.5551 and the lowest empty one at 6.1872 eV. Its core levels, by atom, are:

```
       N       E                     dE             d eps       ncg     rms          rms(c)
DAV:   9     0.238909848679E+03   -0.17629E-05   -0.18628E-06  1300   0.971E-03
   1 F= 0.23890985E+03 E0= 0.23890985E+03  d E =-.240710E-14

the core state eigenenergies are
   1-  1s -11794.1539  2s  -1507.9201  2p  -1327.0436  3s   -194.0891  3p   -136.3638
       3d    -40.5129
   2-  1s -11794.1539  2s  -1507.9201  2p  -1327.0436  3s   -194.0891  3p   -136.3638
       3d    -40.5129
   3-  1s -11794.1218  2s  -1507.8841  2p  -1327.0067  3s   -194.0836  3p   -136.3605
       3d    -40.5097
   4-  1s -11794.1218  2s  -1507.8841  2p  -1327.0067  3s   -194.0836  3p   -136.3605
       3d    -40.5097
   5-  1s -31759.3429  2s  -4898.4158  2p  -4405.1172  3s   -981.0405  3p   -819.2761
       3d   -575.3065  4s   -165.5289  4p   -114.7187  4d    -39.6565
   6-  1s -31759.3429  2s  -4898.4158  2p  -4405.1172  3s   -981.0405  3p   -819.2761
       3d   -575.3065  4s   -165.5289  4p   -114.7187  4d    -39.6565
   7-  1s -31759.1217  2s  -4898.2016  2p  -4404.9020  3s   -980.8402  3p   -819.0757
       3d   -575.1048  4s   -165.3540  4p   -114.5466  4d    -39.4923
   8-  1s -31759.1217  2s  -4898.2016  2p  -4404.9020  3s   -980.8402  3p   -819.0757
       3d   -575.1048  4s   -165.3540  4p   -114.5466  4d    -39.4923
   9-  1s -31759.1547  2s  -4898.2318  2p  -4404.9327  3s   -980.8624  3p   -819.0980
       3d   -575.1279  4s   -165.3616  4p   -114.5526  4d    -39.4938
  10-  1s -31759.1547  2s  -4898.2318  2p  -4404.9327  3s   -980.8624  3p   -819.0980
       3d   -575.1279  4s   -165.3616  4p   -114.5526  4d    -39.4938
```

A level's depth is the highest filled level less its own energy:

| Site | Shell | Depth in r²SCAN (eV) | Depth in LAK (eV) |
| --- | --- | --- | --- |
| As1 | 3d | 43.815 | 46.068 |
| As2 | 3d | 43.785 | 46.065 |
| Te1 | 3d | 574.662 | 580.862 |
| Te2 | 3d | 574.493 | 580.660 |
| Te3 | 3d | 574.490 | 580.683 |

Its holes are made in a supercell of 50 atoms, in which a hole's images lie at least 12.1 Å away. The electron leaves the cell, whose charge a uniform background cancels.

The charge's images are screened by the electrons' permittivity, which r²SCAN gives, for independent particles and at zero frequency, as:

```
  frequency dependent      REAL DIELECTRIC FUNCTION (independent particle, no local field effects) density-density
     E(ev)        X           Y           Z          XY          YZ          ZX
  --------------------------------------------------------------------------------------------------------------
    0.000000   22.649851   41.665240   35.435784    0.000000    0.000000    3.576094
```

With it, Ewald's sum for a point charge in this supercell gives 0.057 eV, which the images have taken off the hole's energy and is added back.

A hole in As1's 3d shell, on a 2×2×2 mesh. The settings with the hole are below, and then the last cycles without it and with it.

```
ENCUT = 450
LREAL = Auto
NBANDS = 148
ISMEAR = 0
SIGMA = 0.03
METAGGA = R2SCAN
ICORELEVEL = 2
CLNT = 1
CLN = 3
CLL = 2
CLZ = 1
NELECT = 280.0

       N       E                     dE             d eps       ncg     rms          rms(c)
DAV:   6    -0.105644964968E+04    0.88095E-04   -0.62621E-04  2955   0.501E-02    0.183E-01
DAV:   7    -0.105644965295E+04   -0.32686E-05   -0.19985E-04  2025   0.285E-02
   1 F= -.10564497E+04 E0= -.10564497E+04  d E =-.484119E-17
the core state eigenenergies are
   1-  1s -11780.9051  2s  -1501.4480  2p  -1319.7675  3s   -191.1202  3p   -133.7051
       3d    -38.6744

       N       E                     dE             d eps       ncg     rms          rms(c)
DAV:  13    -0.108874110229E+04    0.39516E-04   -0.81600E-04  2925   0.545E-02    0.737E-02
DAV:  14    -0.108874112405E+04   -0.21761E-04   -0.23498E-04  2565   0.373E-02
   1 F= -.10887411E+04 E0= -.10887411E+04  d E =-.215915E-17
```

VASP's list of core levels for the supercell without the hole has it at -38.6744 eV. So the hole adds (-1088.741) − (-1056.450) + (-38.674) + 0.057 = -70.909 eV to the level's depth.

A hole in As2's 3d shell, on a 2×2×2 mesh. The settings with the hole are below, and then the last cycles without it and with it.

```
ENCUT = 450
LREAL = Auto
NBANDS = 148
ISMEAR = 0
SIGMA = 0.03
METAGGA = R2SCAN
ICORELEVEL = 2
CLNT = 1
CLN = 3
CLL = 2
CLZ = 1
NELECT = 280.0

       N       E                     dE             d eps       ncg     rms          rms(c)
DAV:   6    -0.105645216423E+04    0.89877E-04   -0.64181E-04  2970   0.506E-02    0.184E-01
DAV:   7    -0.105645216802E+04   -0.37910E-05   -0.19922E-04  2025   0.285E-02
   1 F= -.10564522E+04 E0= -.10564522E+04  d E =-.518841E-17
the core state eigenenergies are
   1-  1s -11780.8573  2s  -1501.3914  2p  -1319.7112  3s   -191.0887  3p   -133.6750
       3d    -38.6450

       N       E                     dE             d eps       ncg     rms          rms(c)
DAV:  12    -0.108879190542E+04    0.76531E-04   -0.90341E-04  2820   0.528E-02    0.106E-01
DAV:  13    -0.108879189366E+04    0.11762E-04   -0.10721E-04  1935   0.202E-02
   1 F= -.10887919E+04 E0= -.10887919E+04  d E =-.564003E-19
```

VASP's list of core levels for the supercell without the hole has it at -38.6450 eV. So the hole adds (-1088.792) − (-1056.452) + (-38.645) + 0.057 = -70.928 eV to the level's depth.

A hole in Te1's 3d shell, on a 2×2×2 mesh. The settings with the hole are below, and then the last cycles without it and with it.

```
ENCUT = 450
LREAL = Auto
NBANDS = 148
ISMEAR = 0
SIGMA = 0.03
METAGGA = R2SCAN
ICORELEVEL = 2
CLNT = 2
CLN = 3
CLL = 2
CLZ = 1
NELECT = 280.0

       N       E                     dE             d eps       ncg     rms          rms(c)
DAV:   6    -0.105645260323E+04    0.12704E-03   -0.10418E-03  3060   0.621E-02    0.152E-01
DAV:   7    -0.105645262842E+04   -0.25190E-04   -0.22853E-04  2250   0.310E-02
   1 F= -.10564526E+04 E0= -.10564526E+04  d E =-.219611E-16
the core state eigenenergies are
  21-  1s -31735.9903  2s  -4885.3700  2p  -4390.9939  3s   -976.0375  3p   -814.1381
       3d   -569.5244  4s   -163.2150  4p   -112.4995  4d    -37.9369

       N       E                     dE             d eps       ncg     rms          rms(c)
DAV:  12    -0.102656033970E+04    0.45893E-04   -0.58505E-04  3060   0.408E-02    0.794E-02
DAV:  13    -0.102656030690E+04    0.32798E-04   -0.78254E-05  1935   0.183E-02
   1 F= -.10265603E+04 E0= -.10265603E+04  d E =-.726453E-11
```

VASP's list of core levels for the supercell without the hole has it at -569.5244 eV. So the hole adds (-1026.560) − (-1056.453) + (-569.524) + 0.057 = -539.575 eV to the level's depth.

A hole in Te3's 3d shell, on a 2×2×2 mesh. The settings with the hole are below, and then the last cycles without it and with it.

```
ENCUT = 450
LREAL = Auto
NBANDS = 148
ISMEAR = 0
SIGMA = 0.03
METAGGA = R2SCAN
ICORELEVEL = 2
CLNT = 2
CLN = 3
CLL = 2
CLZ = 1
NELECT = 280.0

       N       E                     dE             d eps       ncg     rms          rms(c)
DAV:   6    -0.105645221051E+04    0.11117E-03   -0.98232E-04  3045   0.609E-02    0.139E-01
DAV:   7    -0.105645223263E+04   -0.22119E-04   -0.21645E-04  2160   0.304E-02
   1 F= -.10564522E+04 E0= -.10564522E+04  d E =-.338629E-17
the core state eigenenergies are
  21-  1s -31735.8115  2s  -4885.1941  2p  -4390.8176  3s   -975.8659  3p   -813.9664
       3d   -569.3524  4s   -163.0507  4p   -112.3359  4d    -37.7764

       N       E                     dE             d eps       ncg     rms          rms(c)
DAV:  13    -0.102676877960E+04    0.11737E-03   -0.34808E-04  2460   0.428E-02    0.587E-02
DAV:  14    -0.102676882780E+04   -0.48200E-04   -0.40067E-04  3000   0.298E-02
   1 F= -.10267688E+04 E0= -.10267688E+04  d E =-.139172E-13
```

VASP's list of core levels for the supercell without the hole has it at -569.3524 eV. So the hole adds (-1026.769) − (-1056.452) + (-569.352) + 0.057 = -539.612 eV to the level's depth.

| Site | Depth (eV) | Hole taken from | What it adds (eV) | Sum (eV) |
| --- | --- | --- | --- | --- |
| As1 | 43.815 | As1 | -70.909 | -27.094 |
| As2 | 43.785 | As2 | -70.928 | -27.144 |
| Te1 | 574.662 | Te1 | -539.575 | 35.087 |
| Te2 | 574.493 | Te3 | -539.612 | 34.880 |
| Te3 | 574.490 | Te3 | -539.612 | 34.878 |

### Te, a competing phase

Within 0.02 Å its space group is P3221, and its cell of 3 atoms has these vectors in Å, which fix x, y and z: a₁ = (4.4850, 0.0000, 0.0000); a₂ = (-2.2425, 3.8841, 0.0000); a₃ = (0.0000, 0.0000, 5.9453). Each atom's number in VASP's tables for this cell (a supercell has its own), its site and its fractional coordinates are:

```
  1 Te1   0.00000 0.26439 0.33333
  2 Te1   0.26439 0.00000 0.66667
  3 Te1   0.73561 0.73561 0.00000
```

| Site | Atoms in the cell | Neighbours (within 1.2 times either atom's nearest, as they are or scaled by covalent radii, with no atom but hydrogen between; a cation among anions lists only those) |
| --- | --- | --- |
| Te1 | 3 | 2 Te at 2.85 Å |

The ground state in r²SCAN, on a 6×6×4 mesh, where the highest filled level is at 5.5637 and the lowest empty one at 5.9127 eV. Its core levels, by atom, are:

```
       N       E                     dE             d eps       ncg     rms          rms(c)
DAV:   6    -0.762693081902E+02    0.11865E-06   -0.90487E-07  1072   0.670E-03
   1 F= -.76269308E+02 E0= -.76269308E+02  d E =-.231762E-14

the core state eigenenergies are
   1-  1s -31735.9827  2s  -4885.3540  2p  -4390.9790  3s   -976.0140  3p   -814.1146
       3d   -569.5012  4s   -163.1827  4p   -112.4668  4d    -37.8996
   2-  1s -31735.9827  2s  -4885.3540  2p  -4390.9790  3s   -976.0140  3p   -814.1146
       3d   -569.5012  4s   -163.1827  4p   -112.4668  4d    -37.8996
   3-  1s -31735.9827  2s  -4885.3540  2p  -4390.9790  3s   -976.0140  3p   -814.1146
       3d   -569.5012  4s   -163.1827  4p   -112.4668  4d    -37.8996
```

The ground state in LAK, on a 6×6×4 mesh, where the highest filled level is at 5.9520 and the lowest empty one at 6.4048 eV. Its core levels, by atom, are:

```
       N       E                     dE             d eps       ncg     rms          rms(c)
DAV:   7     0.929318765836E+02   -0.44593E-06   -0.15094E-06   904   0.108E-02
   1 F= 0.92931877E+02 E0= 0.92931877E+02  d E =-.214178E-15

the core state eigenenergies are
   1-  1s -31759.2499  2s  -4898.3179  2p  -4405.0199  3s   -980.9398  3p   -819.1754
       3d   -575.2057  4s   -165.4264  4p   -114.6175  4d    -39.5574
   2-  1s -31759.2499  2s  -4898.3179  2p  -4405.0199  3s   -980.9398  3p   -819.1754
       3d   -575.2057  4s   -165.4264  4p   -114.6175  4d    -39.5574
   3-  1s -31759.2499  2s  -4898.3179  2p  -4405.0199  3s   -980.9398  3p   -819.1754
       3d   -575.2057  4s   -165.4264  4p   -114.6175  4d    -39.5574
```

A level's depth is the highest filled level less its own energy:

| Site | Shell | Depth in r²SCAN (eV) | Depth in LAK (eV) |
| --- | --- | --- | --- |
| Te1 | 3d | 575.065 | 581.158 |

Its holes are made in a supercell of 36 atoms, in which a hole's images lie at least 10.8 Å away. The electron leaves the cell, whose charge a uniform background cancels.

The charge's images are screened by the electrons' permittivity, which r²SCAN gives, for independent particles and at zero frequency, as:

```
  frequency dependent      REAL DIELECTRIC FUNCTION (independent particle, no local field effects) density-density
     E(ev)        X           Y           Z
  ------------------------------------------------
    0.000000   38.636081   38.636081   42.075642
```

Only the diagonal is shown and used.

With it, Ewald's sum for a point charge in this supercell gives 0.048 eV, which the images have taken off the hole's energy and is added back.

A hole in Te1's 3d shell, on a 2×2×2 mesh. The settings with the hole are below, and then the last cycles without it and with it.

```
ENCUT = 450
LREAL = Auto
NBANDS = 116
ISMEAR = 0
SIGMA = 0.03
METAGGA = R2SCAN
ICORELEVEL = 2
CLNT = 1
CLN = 3
CLL = 2
CLZ = 1
NELECT = 216.0

       N       E                     dE             d eps       ncg     rms          rms(c)
DAV:   5    -0.914723195766E+03    0.76996E-04   -0.13859E-03  2175   0.849E-02    0.199E-01
DAV:   6    -0.914723204519E+03   -0.87523E-05   -0.91775E-05  1440   0.246E-02
   1 F= -.91472320E+03 E0= -.91472320E+03  d E =-.478919E-15
the core state eigenenergies are
   1-  1s -31735.9800  2s  -4885.3511  2p  -4390.9761  3s   -976.0107  3p   -814.1112
       3d   -569.4979  4s   -163.1786  4p   -112.4626  4d    -37.8952

       N       E                     dE             d eps       ncg     rms          rms(c)
DAV:  12    -0.884873361943E+03   -0.41177E-04   -0.21551E-04  2250   0.350E-02    0.656E-02
DAV:  13    -0.884873362785E+03   -0.84210E-06   -0.57288E-05  1350   0.231E-02
   1 F= -.88487336E+03 E0= -.88487336E+03  d E =-.943355E-11
```

VASP's list of core levels for the supercell without the hole has it at -569.4979 eV. So the hole adds (-884.873) − (-914.723) + (-569.498) + 0.048 = -539.600 eV to the level's depth.

| Site | Depth (eV) | Hole taken from | What it adds (eV) | Sum (eV) |
| --- | --- | --- | --- | --- |
| Te1 | 575.065 | Te1 | -539.600 | 35.465 |

### MnF2, a competing phase

Within 0.02 Å its space group is P42/mnm, and its cell of 6 atoms has these vectors in Å, which fix x, y and z: a₁ = (0.0000, 0.0000, 3.3075); a₂ = (4.8488, 0.0000, 0.0000); a₃ = (0.0000, 4.8488, 0.0000). Each atom's number in VASP's tables for this cell (a supercell has its own), its site and its fractional coordinates are:

```
  1 F1    0.00000 0.19496 0.19496
  2 F1    0.50000 0.30504 0.69496
  3 F1    0.00000 0.80504 0.80504
  4 F1    0.50000 0.69496 0.30504
  5 Mn1   0.50000 0.00000 0.00000
  6 Mn1   0.00000 0.50000 0.50000
```

| Site | Atoms in the cell | Neighbours (within 1.2 times either atom's nearest, as they are or scaled by covalent radii, with no atom but hydrogen between; a cation among anions lists only those) |
| --- | --- | --- |
| F1 | 4 | 3 Mn at 2.09–2.13 Å |
| Mn1 | 2 | 6 F at 2.09–2.13 Å |

The ground state in r²SCAN, on a 7×5×5 mesh, where the highest filled level is at 3.5103 and the lowest empty one at 5.2630 eV. Its core levels, by atom, are:

```
       N       E                     dE             d eps       ncg     rms          rms(c)
DAV:  20    -0.626989530743E+02   -0.59471E-06   -0.15541E-07  3232   0.808E-03
   1 F= -.62698953E+02 E0= -.62698953E+02  d E =-.124063E-46  mag=    10.0000

the core state eigenenergies are
   1-  1s   -667.0832
   2-  1s   -667.0832
   3-  1s   -667.0832
   4-  1s   -667.0832
   5-  1s  -6470.5328  2s   -748.9710  2p   -636.1251
   6-  1s  -6470.5328  2s   -748.9710  2p   -636.1251
```

The ground state in LAK, on a 7×5×5 mesh, where the highest filled level is at 3.5283 and the lowest empty one at 5.3085 eV. Its core levels, by atom, are:

```
       N       E                     dE             d eps       ncg     rms          rms(c)
DAV:  20    -0.256004256995E+02    0.42627E-06   -0.24309E-07  3320   0.143E-02
   1 F= -.25600426E+02 E0= -.25600426E+02  d E =-.692755E-79  mag=    10.0000

the core state eigenenergies are
   1-  1s   -667.9826
   2-  1s   -667.9826
   3-  1s   -667.9826
   4-  1s   -667.9826
   5-  1s  -6479.9441  2s   -753.2305  2p   -640.8983
   6-  1s  -6479.9441  2s   -753.2305  2p   -640.8983
```

A level's depth is the highest filled level less its own energy:

| Site | Shell | Depth in r²SCAN (eV) | Depth in LAK (eV) |
| --- | --- | --- | --- |
| F1 | 1s | 670.594 | 671.511 |
| Mn1 | 2p | 639.635 | 644.427 |

Its holes are made in a supercell of 48 atoms, in which a hole's images lie at least 9.5 Å away. The electron leaves the cell, whose charge a uniform background cancels.

The charge's images are screened by the electrons' permittivity, which r²SCAN gives, for independent particles and at zero frequency, as:

```
  frequency dependent      REAL DIELECTRIC FUNCTION (independent particle, no local field effects) density-density
     E(ev)        X           Y           Z          XY          YZ          ZX
  --------------------------------------------------------------------------------------------------------------
    0.000000    2.324616    2.324616    2.418630    0.000000    0.000000    0.000000
```

With it, Ewald's sum for a point charge in this supercell gives 1.034 eV, which the images have taken off the hole's energy and is added back.

A hole in F1's 1s shell, on a 3×3×3 mesh, with a net moment of 80 μB before it. The net moment is held, since making a hole flips no spin. The settings with the hole are below, and then the last cycles without it and with it.

```
ENCUT = 450
LREAL = Auto
NBANDS = 264
ISMEAR = 0
SIGMA = 0.03
ISPIN = 2
METAGGA = R2SCAN
ICORELEVEL = 2
CLNT = 1
CLN = 1
CLL = 0
CLZ = 1
NELECT = 432.0
NUPDOWN = 80

       N       E                     dE             d eps       ncg     rms          rms(c)
DAV:  16    -0.475107876038E+03    0.27706E-03   -0.67076E-04  7975   0.646E-02    0.682E-02
DAV:  17    -0.475107863707E+03    0.12331E-04   -0.23663E-04  6685   0.347E-02
   1 F= -.47510786E+03 E0= -.47510786E+03  d E =-.589391E-27  mag=    80.0000
the core state eigenenergies are
   1-  1s   -667.8748

       N       E                     dE             d eps       ncg     rms          rms(c)
DAV:  10    -0.653171543353E+03    0.20069E-04   -0.23304E-03  8990   0.131E-01    0.116E-01
DAV:  11    -0.653171547546E+03   -0.41931E-05   -0.23765E-04  7790   0.600E-02
   1 F= -.65317155E+03 E0= -.65317155E+03  d E =-.985006E-25  mag=    80.0000
```

VASP's list of core levels for the supercell without the hole has it at -667.8748 eV. So the hole adds (-653.172) − (-475.108) + (-667.875) + 1.034 = -844.904 eV to the level's depth.

A hole in Mn1's 2p shell, on a 3×3×3 mesh, with a net moment of 80 μB before it. The atom's own moment goes from 4.24 to 4.12 μB. The net moment is held, since making a hole flips no spin. The settings with the hole are below, and then the last cycles without it and with it.

```
ENCUT = 450
LREAL = Auto
NBANDS = 265
ISMEAR = 0
SIGMA = 0.1
ISPIN = 2
NELECT = 434.0
METAGGA = R2SCAN
ICORELEVEL = 2
CLNT = 2
CLN = 2
CLL = 1
CLZ = 1
NUPDOWN = 80

       N       E                     dE             d eps       ncg     rms          rms(c)
DAV:  17    -0.476777251328E+03   -0.73240E-04   -0.15245E-04  8450   0.617E-02    0.609E-02
DAV:  18    -0.476777254434E+03   -0.31059E-05   -0.29726E-04  7820   0.522E-02
   1 F= -.47677725E+03 E0= -.47677725E+03  d E =-.206611E-21  mag=    79.9999
the core state eigenenergies are
  33-  1s  -6470.9912  2s   -749.4546  2p   -636.6050

       N       E                     dE             d eps       ncg     rms          rms(c)
DAV:  11    -0.865450439584E+03    0.20962E-03   -0.13943E-03 12390   0.417E-01    0.107E-01
DAV:  12    -0.865450454919E+03   -0.15335E-04   -0.35068E-04  8185   0.169E-01
   1 F= -.86545045E+03 E0= -.86545045E+03  d E =-.374254E-13  mag=    80.0000
```

VASP's list of core levels for the supercell without the hole has it at -636.6050 eV. So the hole adds (-865.450) − (-476.777) + (-636.605) + 1.034 = -1024.244 eV to the level's depth.

| Site | Depth (eV) | Hole taken from | What it adds (eV) | Sum (eV) |
| --- | --- | --- | --- | --- |
| F1 | 670.594 | F1 | -844.904 | -174.311 |
| Mn1 | 639.635 | Mn1 | -1024.244 | -384.609 |

### MnTe, a competing phase

Within 0.02 Å its space group is P63mc, and its cell of 4 atoms has these vectors in Å, which fix x, y and z: a₁ = (4.5232, 0.0000, 0.0000); a₂ = (-2.2616, 3.9172, 0.0000); a₃ = (0.0000, 0.0000, 7.2716). Each atom's number in VASP's tables for this cell (a supercell has its own), its site and its fractional coordinates are:

```
  1 Mn1   0.66667 0.33333 0.99671
  2 Mn1   0.33333 0.66667 0.49671
  3 Te1   0.66667 0.33333 0.61829
  4 Te1   0.33333 0.66667 0.11829
```

| Site | Atoms in the cell | Neighbours (within 1.2 times either atom's nearest, as they are or scaled by covalent radii, with no atom but hydrogen between; a cation among anions lists only those) |
| --- | --- | --- |
| Mn1 | 2 | 4 Te at 2.75–2.76 Å |
| Te1 | 2 | 4 Mn at 2.75–2.76 Å |

The ground state in r²SCAN, on a 6×6×3 mesh, where the highest filled level is at 4.0982 and the lowest empty one at 4.9278 eV. Its core levels, by atom, are:

```
       N       E                     dE             d eps       ncg     rms          rms(c)
DAV:  20    -0.859179759867E+02    0.64052E-06   -0.14310E-07  1200   0.320E-03
   1 F= -.85917976E+02 E0= -.85917976E+02  d E =-.126654E-46  mag=    10.0000

the core state eigenenergies are
   1-  1s  -6471.7061  2s   -750.3570  2p   -637.4976
   2-  1s  -6471.7061  2s   -750.3570  2p   -637.4976
   3-  1s -31736.4214  2s  -4885.8346  2p  -4391.4539  3s   -976.5447  3p   -814.6450
       3d   -570.0285  4s   -163.7859  4p   -113.0756  4d    -38.5391
   4-  1s -31736.4214  2s  -4885.8346  2p  -4391.4539  3s   -976.5447  3p   -814.6450
       3d   -570.0285  4s   -163.7859  4p   -113.0756  4d    -38.5391
```

The ground state in LAK, on a 6×6×3 mesh, where the highest filled level is at 4.3479 and the lowest empty one at 5.3274 eV. Its core levels, by atom, are:

```
       N       E                     dE             d eps       ncg     rms          rms(c)
DAV:  20     0.579552321743E+02   -0.25116E-06   -0.17189E-07  1280   0.114E-02
   1 F= 0.57955232E+02 E0= 0.57955232E+02  d E =-.877997E-52  mag=    10.0000

the core state eigenenergies are
   1-  1s  -6480.9500  2s   -754.4552  2p   -642.1150
   2-  1s  -6480.9500  2s   -754.4552  2p   -642.1150
   3-  1s -31759.8749  2s  -4898.9732  2p  -4405.6713  3s   -981.6289  3p   -819.8645
       3d   -575.8933  4s   -166.1643  4p   -115.3545  4d    -40.3079
   4-  1s -31759.8749  2s  -4898.9732  2p  -4405.6713  3s   -981.6289  3p   -819.8645
       3d   -575.8933  4s   -166.1643  4p   -115.3545  4d    -40.3079
```

A level's depth is the highest filled level less its own energy:

| Site | Shell | Depth in r²SCAN (eV) | Depth in LAK (eV) |
| --- | --- | --- | --- |
| Mn1 | 2p | 641.596 | 646.463 |
| Te1 | 3d | 574.127 | 580.241 |

Its holes are made in a supercell of 32 atoms, in which a hole's images lie at least 10.7 Å away. The electron leaves the cell, whose charge a uniform background cancels.

The charge's images are screened by the electrons' permittivity, which r²SCAN gives, for independent particles and at zero frequency, as:

```
  frequency dependent      REAL DIELECTRIC FUNCTION (independent particle, no local field effects) density-density
     E(ev)        X           Y           Z
  ------------------------------------------------
    0.000000    6.520980    6.520980    6.591680
```

Only the diagonal is shown and used.

With it, Ewald's sum for a point charge in this supercell gives 0.314 eV, which the images have taken off the hole's energy and is added back.

A hole in Mn1's 2p shell, on a 3×3×3 mesh, with a net moment of 80 μB before it. The atom's own moment goes from 4.51 to 3.78 μB. The net moment is held, since making a hole flips no spin. The settings with the hole are below, and then the last cycles without it and with it.

```
ENCUT = 450
LREAL = Auto
NBANDS = 193
ISMEAR = 0
SIGMA = 0.1
ISPIN = 2
NELECT = 306.0
METAGGA = R2SCAN
ICORELEVEL = 2
CLNT = 1
CLN = 2
CLL = 1
CLZ = 1
NUPDOWN = 80

       N       E                     dE             d eps       ncg     rms          rms(c)
DAV:  17    -0.662751430652E+03   -0.62502E-04   -0.29980E-05  6405   0.622E-02    0.154E-02
DAV:  18    -0.662751420962E+03    0.96899E-05   -0.15485E-05  4740   0.359E-02
   1 F= -.66275142E+03 E0= -.66275142E+03  d E =-.545453E-09  mag=    80.0003
the core state eigenenergies are
   1-  1s  -6471.6640  2s   -750.3419  2p   -637.4785

       N       E                     dE             d eps       ncg     rms          rms(c)
DAV:  33    -0.105332407109E+04   -0.40401E-04   -0.38239E-05  5850   0.372E-02    0.181E-01
DAV:  34    -0.105332408232E+04   -0.11231E-04   -0.15287E-05  4845   0.257E-02
   1 F= -.10533241E+04 E0= -.10533241E+04  d E =-.526640E-14  mag=    80.0000
```

VASP's list of core levels for the supercell without the hole has it at -637.4785 eV. So the hole adds (-1053.324) − (-662.751) + (-637.479) + 0.314 = -1027.737 eV to the level's depth.

A hole in Te1's 3d shell, on a 3×3×3 mesh, with a net moment of 80 μB before it. The net moment is held, since making a hole flips no spin. The settings with the hole are below, and then the last cycles without it and with it.

```
ENCUT = 450
LREAL = Auto
NBANDS = 192
ISMEAR = 0
SIGMA = 0.03
ISPIN = 2
METAGGA = R2SCAN
ICORELEVEL = 2
CLNT = 2
CLN = 3
CLL = 2
CLZ = 1
NELECT = 304.0
NUPDOWN = 80

       N       E                     dE             d eps       ncg     rms          rms(c)
DAV:  16    -0.661137462107E+03   -0.32704E-03   -0.28549E-04  7845   0.452E-02    0.679E-02
DAV:  17    -0.661137460753E+03    0.13546E-05   -0.22920E-05  4785   0.163E-02
   1 F= -.66113746E+03 E0= -.66113746E+03  d E =-.165985E-17  mag=    80.0016
the core state eigenenergies are
  17-  1s -31736.4567  2s  -4885.8697  2p  -4391.4890  3s   -976.5795  3p   -814.6798
       3d   -570.0633  4s   -163.8203  4p   -113.1100  4d    -38.5734

       N       E                     dE             d eps       ncg     rms          rms(c)
DAV:  12    -0.630085426082E+03   -0.92142E-04   -0.14862E-04  7575   0.342E-02    0.411E-02
DAV:  13    -0.630085420918E+03    0.51642E-05   -0.46411E-05  5640   0.193E-02
   1 F= -.63008542E+03 E0= -.63008542E+03  d E =-.168867E-16  mag=    80.0000
```

VASP's list of core levels for the supercell without the hole has it at -570.0633 eV. So the hole adds (-630.085) − (-661.137) + (-570.063) + 0.314 = -538.697 eV to the level's depth.

| Site | Depth (eV) | Hole taken from | What it adds (eV) | Sum (eV) |
| --- | --- | --- | --- | --- |
| Mn1 | 641.596 | Mn1 | -1027.737 | -386.141 |
| Te1 | 574.127 | Te1 | -538.697 | 35.430 |

### Shifts

The mean of Te's sums in Te3As2, weighted by atoms, is 34.948 eV. So Te1's line lies at 35.293 − (34.948) = +0.34 eV from it. The column without the hole is the same difference of the depths alone, and the error bar is how much that changes in LAK.

| Element | Reference | Mean of its sums (eV) |
| --- | --- | --- |
| F | MnF2 | -174.311 |
| Mn | MnF2 | -384.609 |
| As | Te3As2 | -27.119 |
| Te | Te3As2 | 34.948 |

| Line | Phase | Site | Atoms | Reference | Shift (eV) | That shell's level, without the hole (eV) | Own hole |
| --- | --- | --- | --- | --- | --- | --- | --- |
| F 1s | S1 | F1 | 2 | MnF2 | -1.17 ± 0.12 | +0.04 | yes |
| Mn 2p | S1 | Mn1 | 2 | MnF2 | -3.12 ± 0.13 | +1.08 | yes |
| Mn 2p | MnTe | Mn1 | 2 | MnF2 | -1.53 ± 0.08 | +1.96 | yes |
| As 3d | S1 | As1 | 2 | Te3As2 | +0.10 ± <0.01 | +0.23 | yes |
| As 3d | Te3As2 | As1 | 2 | Te3As2 | +0.02 ± 0.01 | +0.02 | yes |
| As 3d | Te3As2 | As2 | 2 | Te3As2 | -0.02 ± 0.01 | -0.02 | yes |
| Te 3d | S1 | Te1 | 2 | Te3As2 | +0.34 ± 0.04 | +0.13 | yes |
| Te 3d | S1 | Te2 | 2 | Te3As2 | +0.06 ± 0.01 | -0.15 | yes |
| Te 3d | S1 | Te3 | 2 | Te3As2 | +0.49 ± <0.01 | +0.41 | yes |
| Te 3d | S1 | Te4 | 2 | Te3As2 | +0.73 ± 0.10 | +0.53 | yes |
| Te 3d | Te3As2 | Te1 | 2 | Te3As2 | +0.14 ± 0.01 | +0.11 | yes |
| Te 3d | Te3As2 | Te2 | 2 | Te3As2 | -0.07 ± 0.02 | -0.06 | no |
| Te 3d | Te3As2 | Te3 | 2 | Te3As2 | -0.07 ± 0.01 | -0.06 | yes |
| Te 3d | Te | Te1 | 3 | Te3As2 | +0.52 ± 0.09 | +0.52 | yes |
| Te 3d | MnTe | Te1 | 2 | Te3As2 | +0.48 ± 0.07 | -0.42 | yes |

The spacing of two elements' lines needs no valence top, and no correction for images while both holes stay compact, so its change from a competing phase is the surer mark. Its error bar is how much the same change, taken from the depths alone, differs in LAK.

| Lines | Phase | Competing phase | Difference of the mean sums (eV) | The same in the competing phase (eV) | Change (eV) |
| --- | --- | --- | --- | --- | --- |
| Mn 2p − F 1s | S1 | MnF2 | -212.257 | -210.298 | -1.96 ± 0.01 |
| Te 3d − Mn 2p | S1 | MnTe | 423.088 | 421.571 | +1.52 ± 0.02 |
| Te 3d − As 3d | S1 | Te3As2 | 62.369 | 62.067 | +0.30 ± 0.04 |

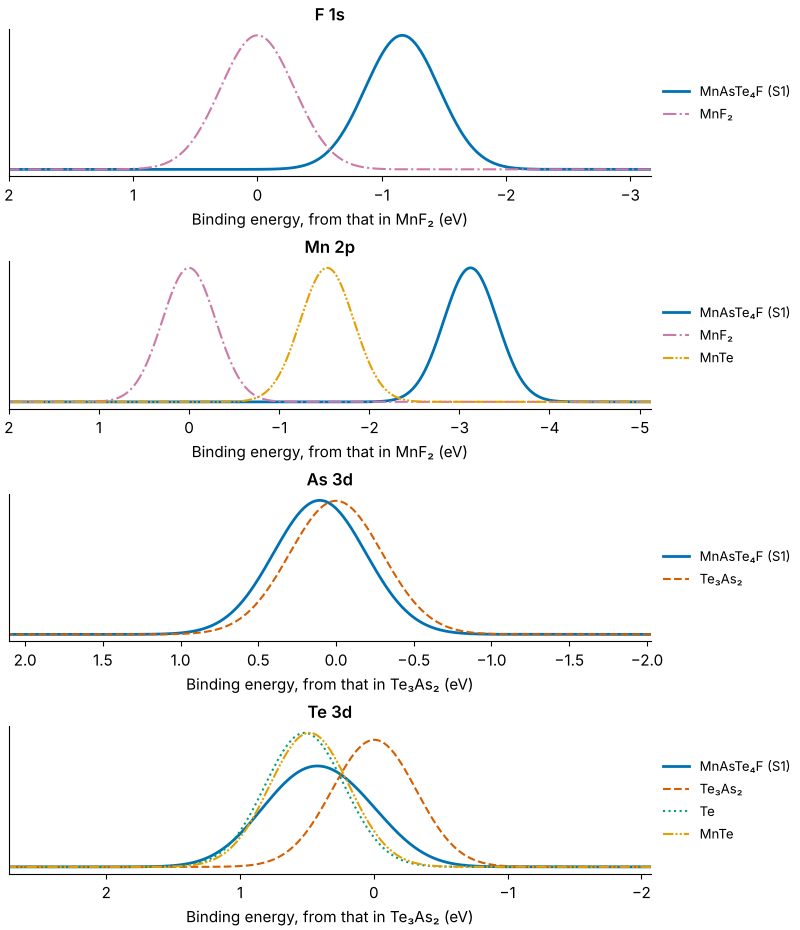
The core-level photoemission lines of MnAsTe4F (S1) and of its competing phases, with a core hole, in r²SCAN. Each crystal's energies are counted from its own valence top, or Fermi level if it has no gap, so unless both are metals, an offset between two crystals' lines includes the difference between those zeros. Each panel's zero is the mean line of the phase that its axis names. Lines are drawn 0.7 eV wide, without spin–orbit partners or satellites.

Each is the whole time from the start to the converged result. Like runs can differ several times over from one machine to another.

```
```

## Valence photoemission of MnAsTe4F, polymorph S1

An X-ray ejects a valence electron from close to a nucleus, where its orbital is much as in the free atom. So the spectrum is the density of filled states, with each element's s, p, d and f parts weighted by that atomic shell's cross-section: I(E) = Σ (σ/s) × D(E), with s the share that is explained below. The weights fall at different rates as the photons harden, so two photon energies tell the orbitals apart.

The states are from r²SCAN, at a cutoff of 500 eV, on the structure that r²SCAN+rVV10 relaxed, and are repeated in LAK, a meta-GGA of another design, for an error bar. Their energies are Kohn–Sham levels, which put localised bands at too small a binding energy. Spin–orbit splitting, satellites, lifetimes and the angle of emission are left out. Spectra are broadened to 0.6 eV at half height.

A cross-section is for a whole electron, while D(E) counts only the part of each state that lies inside the atoms' spheres. So each cross-section is divided by the share of the free atom's orbital that lies inside the same sphere. That is rough where the share is small, as for a cation's empty outer shells.

Nothing bound by more than 34 eV is shown.

Polymorph S1 has the space group P21/m and 14 atoms in its cell. Taken as metals: MnAsTe4F.

Spins in S1 are collinear and opposed, the lowest order found in this cell; in MnF2 are parallel (ferromagnetic), as relaxed, which need not be the lowest order; in MnTe are parallel (ferromagnetic), as relaxed, which need not be the lowest order. The atoms of S1 stay where they were relaxed with parallel spins, and ± leaves out relaxing them again. No phase here has a Hubbard U.

For reference, Te3As2, Te, MnF2 and MnTe are relaxed in the same way and put through the same calculation. They made up the lowest mixture of competing phases at 0 K in the learned potential of the structure search. DFT may favour another mixture, so a sample that split could hold other phases, with other spectra.

The cross-sections are calculated for free atoms in their ground configurations, in the Hartree–Fock–Slater model, without relativity. For each electron of a shell l they are σ = (4π²αω/3)[l R(l − 1)² + (l + 1) R(l + 1)²]/(2l + 1), with R the radial dipole integral to the continuum. Each orbital is given the cross-section of the element's outermost shell of that kind. Where the filled s or p shell beneath is in the valence too, states within 6 eV of that deep band's peak are given the deep shell's cross-section instead. A d or f part with no such shell in the valence is mostly the neighbours' tails, and gets no weight.

| Shell | Level in the free atom (eV) | Barns per electron at 1.5 keV | Barns per electron at 6 keV | Radius set for the sphere (Å) | Share inside it |
| --- | --- | --- | --- | --- | --- |
| F 2s | -35.9 | 1400 | 29.8 | 0.85 | 0.908 |
| F 2p | -17.0 | 126 | 0.679 | 0.85 | 0.846 |
| Mn 4s | -7.2 | 308 | 14.9 | 1.39 | 0.402 |
| Mn 4p | -3.6 | 81 | 1.36 | 1.39 | 0.135 |
| Mn 3d | -12.1 | 278 | 1.03 | 1.39 | 0.973 |
| As 4s | -17.4 | 904 | 52.7 | 1.19 | 0.734 |
| As 4p | -7.9 | 534 | 13.2 | 1.19 | 0.496 |
| Te 5s | -17.2 | 856 | 59 | 1.38 | 0.789 |
| Te 5p | -8.6 | 640 | 29.5 | 1.38 | 0.585 |

### MnAsTe4F, polymorph S1

In r²SCAN, on a 9×4×4 mesh, the Fermi level is at 5.1739 eV. The settings and the last cycles are below, and then, as a sample of VASP's projections, those of the highest filled band of spin up at the first k-point. The atoms are 2 F, 2 Mn, 2 As, 8 Te, in that order.

```
ENCUT = 500
ISMEAR = 0
SIGMA = 0.1
ISPIN = 2
METAGGA = R2SCAN
LORBIT = 1
RWIGS = 0.85 1.39 1.19 1.38

       N       E                     dE             d eps       ncg     rms          rms(c)
DAV:  20    -0.280873215081E+03   -0.26963E-04   -0.11952E-04 17481   0.128E-01    0.181E-02
DAV:  21    -0.280873221129E+03   -0.60478E-05   -0.23855E-05 13008   0.554E-02
   1 F= -.28087322E+03 E0= -.28087252E+03  d E =-.140541E-02  mag=    -0.0000

band    61 # energy    4.82671384 # occ.  0.99999954
ion      s     py     pz     px    dxy    dyz    dz2    dxz  x2-y2  fy3x2   fxyz   fyz2    fz3   fxz2   fzx2    fx3    tot
    1  0.001  0.000  0.003  0.004  0.000  0.000  0.000  0.000  0.000  0.000  0.000  0.000  0.000  0.000  0.000  0.000  0.008
    2  0.000  0.000  0.004  0.002  0.000  0.000  0.000  0.000  0.000  0.000  0.000  0.000  0.000  0.000  0.000  0.000  0.006
    3  0.018  0.000  0.000  0.002  0.000  0.000  0.012  0.005  0.069  0.000  0.000  0.000  0.000  0.000  0.000  0.000  0.108
    4  0.003  0.000  0.000  0.002  0.000  0.000  0.011  0.001  0.031  0.000  0.000  0.000  0.000  0.000  0.000  0.000  0.049
    5  0.006  0.000  0.003  0.000  0.000  0.000  0.000  0.000  0.000  0.000  0.000  0.000  0.000  0.000  0.000  0.000  0.009
    6  0.000  0.000  0.002  0.000  0.000  0.000  0.000  0.000  0.001  0.000  0.000  0.000  0.000  0.000  0.000  0.000  0.002
    7  0.001  0.000  0.010  0.001  0.000  0.000  0.000  0.001  0.000  0.000  0.000  0.000  0.000  0.000  0.000  0.000  0.013
    8  0.008  0.000  0.000  0.078  0.000  0.000  0.001  0.000  0.000  0.000  0.000  0.000  0.000  0.000  0.000  0.000  0.088
    9  0.001  0.000  0.004  0.019  0.000  0.000  0.000  0.000  0.000  0.000  0.000  0.000  0.000  0.000  0.000  0.000  0.024
   10  0.003  0.000  0.005  0.074  0.000  0.000  0.000  0.000  0.000  0.000  0.000  0.000  0.000  0.000  0.000  0.000  0.083
   11  0.000  0.000  0.002  0.100  0.000  0.000  0.000  0.000  0.000  0.000  0.000  0.000  0.000  0.000  0.000  0.000  0.102
   12  0.003  0.000  0.018  0.007  0.000  0.000  0.000  0.000  0.001  0.000  0.000  0.000  0.000  0.000  0.000  0.000  0.030
   13  0.002  0.000  0.003  0.003  0.000  0.000  0.000  0.000  0.000  0.000  0.000  0.000  0.000  0.000  0.000  0.000  0.008
   14  0.004  0.000  0.041  0.060  0.000  0.000  0.000  0.000  0.001  0.000  0.000  0.000  0.000  0.000  0.000  0.000  0.106
tot    0.050  0.000  0.094  0.353  0.000  0.000  0.025  0.008  0.103  0.000  0.000  0.000  0.000  0.001  0.000  0.001  0.636
```

In LAK, on a 9×4×4 mesh, the Fermi level is at 5.5609 eV. The settings and the last cycles are below, and then, as a sample of VASP's projections, those of the highest filled band of spin up at the first k-point. The atoms are 2 F, 2 Mn, 2 As, 8 Te, in that order.

```
ENCUT = 500
ISMEAR = 0
SIGMA = 0.1
ISPIN = 2
METAGGA = LAK
LORBIT = 1
RWIGS = 0.85 1.39 1.19 1.38

       N       E                     dE             d eps       ncg     rms          rms(c)
DAV:  21     0.260490152178E+03    0.12858E-03   -0.73165E-05 18084   0.760E-02    0.463E-02
DAV:  22     0.260490148835E+03   -0.33424E-05   -0.28877E-05 12579   0.895E-02
   1 F= 0.26049015E+03 E0= 0.26049059E+03  d E =-.877589E-03  mag=    -0.0000

band    61 # energy    5.15313330 # occ.  1.00000000
ion      s     py     pz     px    dxy    dyz    dz2    dxz  x2-y2  fy3x2   fxyz   fyz2    fz3   fxz2   fzx2    fx3    tot
    1  0.001  0.000  0.002  0.004  0.000  0.000  0.000  0.000  0.000  0.000  0.000  0.000  0.000  0.000  0.000  0.000  0.008
    2  0.000  0.000  0.003  0.002  0.000  0.000  0.000  0.000  0.000  0.000  0.000  0.000  0.000  0.000  0.000  0.000  0.006
    3  0.018  0.000  0.000  0.002  0.000  0.000  0.013  0.005  0.070  0.000  0.000  0.000  0.000  0.000  0.000  0.000  0.109
    4  0.003  0.000  0.000  0.002  0.000  0.000  0.009  0.001  0.027  0.000  0.000  0.000  0.000  0.000  0.000  0.000  0.044
    5  0.005  0.000  0.003  0.000  0.000  0.000  0.000  0.000  0.000  0.000  0.000  0.000  0.000  0.000  0.000  0.000  0.008
    6  0.000  0.000  0.001  0.000  0.000  0.000  0.000  0.000  0.000  0.000  0.000  0.000  0.000  0.000  0.000  0.000  0.002
    7  0.001  0.000  0.010  0.001  0.000  0.000  0.000  0.001  0.000  0.000  0.000  0.000  0.000  0.000  0.000  0.000  0.013
    8  0.008  0.000  0.000  0.076  0.000  0.000  0.001  0.000  0.000  0.000  0.000  0.000  0.000  0.000  0.000  0.000  0.085
    9  0.001  0.000  0.003  0.022  0.000  0.000  0.000  0.000  0.000  0.000  0.000  0.000  0.000  0.000  0.000  0.000  0.026
   10  0.004  0.000  0.006  0.078  0.000  0.000  0.000  0.000  0.000  0.000  0.000  0.000  0.000  0.000  0.000  0.000  0.088
   11  0.000  0.000  0.002  0.101  0.000  0.000  0.000  0.000  0.000  0.000  0.000  0.000  0.000  0.000  0.000  0.000  0.103
   12  0.002  0.000  0.020  0.007  0.000  0.000  0.000  0.000  0.001  0.000  0.000  0.000  0.000  0.000  0.000  0.000  0.031
   13  0.001  0.000  0.002  0.003  0.000  0.000  0.000  0.000  0.000  0.000  0.000  0.000  0.000  0.000  0.000  0.000  0.007
   14  0.006  0.000  0.037  0.057  0.000  0.000  0.000  0.000  0.001  0.000  0.000  0.000  0.000  0.000  0.000  0.000  0.101
tot    0.050  0.000  0.091  0.354  0.000  0.000  0.025  0.008  0.100  0.000  0.000  0.000  0.000  0.001  0.000  0.001  0.630
```

The filled states of r²SCAN, per eV and atom, summed from VASP's projections with a Gaussian of standard deviation 0.15 eV, and the two spectra in barns per eV and atom, are below. Rows with next to no filled states are left out.

| Binding energy (eV) | F s | F p | Mn s | Mn p | Mn d | As s | As p | Te s | Te p | Te d | At 1.5 keV | At 6 keV |
| --- | --- | --- | --- | --- | --- | --- | --- | --- | --- | --- | --- | --- |
| -0.2 | 0.000 | 0.000 | 0.000 | 0.000 | 0.000 | 0.000 | 0.000 | 0.000 | 0.002 | 0.000 | 16.2 | 0.705 |
| 0.0 | 0.000 | 0.001 | 0.001 | 0.000 | 0.004 | 0.000 | 0.002 | 0.001 | 0.021 | 0.001 | 55.4 | 2.41 |
| 0.2 | 0.000 | 0.003 | 0.003 | 0.001 | 0.022 | 0.002 | 0.007 | 0.004 | 0.088 | 0.002 | 127 | 5.54 |
| 0.4 | 0.000 | 0.008 | 0.004 | 0.002 | 0.043 | 0.002 | 0.011 | 0.009 | 0.164 | 0.004 | 214 | 9.34 |
| 0.6 | 0.000 | 0.008 | 0.003 | 0.002 | 0.048 | 0.003 | 0.018 | 0.015 | 0.230 | 0.006 | 289 | 12.6 |
| 0.8 | 0.000 | 0.007 | 0.003 | 0.003 | 0.044 | 0.003 | 0.022 | 0.015 | 0.267 | 0.007 | 332 | 14.6 |
| 1.0 | 0.000 | 0.008 | 0.003 | 0.004 | 0.040 | 0.004 | 0.023 | 0.014 | 0.259 | 0.007 | 349 | 15.3 |
| 1.2 | 0.000 | 0.011 | 0.003 | 0.005 | 0.044 | 0.004 | 0.023 | 0.013 | 0.259 | 0.007 | 365 | 15.9 |
| 1.4 | 0.001 | 0.018 | 0.003 | 0.008 | 0.064 | 0.005 | 0.022 | 0.014 | 0.306 | 0.008 | 385 | 16.6 |
| 1.6 | 0.001 | 0.024 | 0.003 | 0.009 | 0.087 | 0.006 | 0.021 | 0.013 | 0.299 | 0.007 | 381 | 16.2 |
| 1.8 | 0.001 | 0.023 | 0.003 | 0.007 | 0.094 | 0.005 | 0.019 | 0.010 | 0.237 | 0.006 | 351 | 14.6 |
| 2.0 | 0.001 | 0.020 | 0.002 | 0.007 | 0.099 | 0.005 | 0.022 | 0.010 | 0.223 | 0.005 | 323 | 13.1 |
| 2.2 | 0.001 | 0.020 | 0.002 | 0.006 | 0.128 | 0.004 | 0.024 | 0.010 | 0.188 | 0.004 | 309 | 12.1 |
| 2.4 | 0.001 | 0.022 | 0.003 | 0.005 | 0.170 | 0.005 | 0.027 | 0.011 | 0.177 | 0.004 | 316 | 11.9 |
| 2.6 | 0.001 | 0.023 | 0.004 | 0.005 | 0.223 | 0.006 | 0.030 | 0.011 | 0.199 | 0.005 | 347 | 12.3 |
| 2.8 | 0.001 | 0.029 | 0.004 | 0.005 | 0.378 | 0.005 | 0.031 | 0.011 | 0.202 | 0.005 | 385 | 12.6 |
| 3.0 | 0.001 | 0.032 | 0.004 | 0.004 | 0.529 | 0.005 | 0.033 | 0.012 | 0.198 | 0.005 | 404 | 12.6 |
| 3.2 | 0.000 | 0.027 | 0.004 | 0.003 | 0.456 | 0.006 | 0.035 | 0.010 | 0.184 | 0.004 | 391 | 12.5 |
| 3.4 | 0.000 | 0.019 | 0.004 | 0.003 | 0.261 | 0.005 | 0.035 | 0.010 | 0.196 | 0.004 | 365 | 12.7 |
| 3.6 | 0.000 | 0.013 | 0.006 | 0.003 | 0.146 | 0.003 | 0.035 | 0.012 | 0.220 | 0.004 | 349 | 13.2 |
| 3.8 | 0.000 | 0.011 | 0.006 | 0.002 | 0.111 | 0.002 | 0.044 | 0.012 | 0.226 | 0.004 | 338 | 13.4 |
| 4.0 | 0.000 | 0.010 | 0.006 | 0.002 | 0.079 | 0.002 | 0.050 | 0.011 | 0.206 | 0.004 | 318 | 12.8 |
| 4.2 | 0.000 | 0.011 | 0.005 | 0.001 | 0.053 | 0.001 | 0.042 | 0.009 | 0.184 | 0.004 | 298 | 12.2 |
| 4.4 | 0.000 | 0.017 | 0.003 | 0.001 | 0.030 | 0.001 | 0.044 | 0.009 | 0.189 | 0.004 | 296 | 12.3 |
| 4.6 | 0.000 | 0.026 | 0.003 | 0.002 | 0.025 | 0.001 | 0.051 | 0.011 | 0.225 | 0.004 | 301 | 12.5 |
| 4.8 | 0.000 | 0.034 | 0.002 | 0.001 | 0.018 | 0.001 | 0.047 | 0.010 | 0.199 | 0.003 | 283 | 11.7 |
| 5.0 | 0.000 | 0.047 | 0.001 | 0.001 | 0.011 | 0.002 | 0.050 | 0.008 | 0.163 | 0.003 | 239 | 9.68 |
| 5.2 | 0.000 | 0.074 | 0.000 | 0.001 | 0.008 | 0.001 | 0.035 | 0.005 | 0.098 | 0.002 | 184 | 7.07 |
| 5.4 | 0.000 | 0.166 | 0.000 | 0.003 | 0.014 | 0.001 | 0.026 | 0.004 | 0.065 | 0.001 | 141 | 4.82 |
| 5.6 | 0.000 | 0.229 | 0.001 | 0.006 | 0.020 | 0.001 | 0.016 | 0.003 | 0.037 | 0.001 | 117 | 3.35 |
| 5.8 | 0.000 | 0.294 | 0.004 | 0.008 | 0.028 | 0.001 | 0.009 | 0.002 | 0.026 | 0.000 | 111 | 2.69 |
| 6.0 | 0.001 | 0.352 | 0.008 | 0.008 | 0.041 | 0.001 | 0.008 | 0.004 | 0.028 | 0.000 | 114 | 2.55 |
| 6.2 | 0.000 | 0.398 | 0.009 | 0.008 | 0.061 | 0.001 | 0.006 | 0.006 | 0.027 | 0.000 | 104 | 2.25 |
| 6.4 | 0.000 | 0.201 | 0.004 | 0.004 | 0.035 | 0.000 | 0.003 | 0.003 | 0.014 | 0.000 | 69.2 | 1.46 |
| 6.6 | 0.000 | 0.028 | 0.001 | 0.001 | 0.005 | 0.000 | 0.000 | 0.000 | 0.002 | 0.000 | 35.4 | 0.692 |
| 6.8 | 0.000 | 0.062 | 0.001 | 0.003 | 0.010 | 0.000 | 0.000 | 0.001 | 0.001 | 0.000 | 27.7 | 0.447 |
| 7.0 | 0.001 | 0.179 | 0.004 | 0.009 | 0.026 | 0.000 | 0.000 | 0.002 | 0.003 | 0.000 | 35.3 | 0.546 |
| 7.2 | 0.001 | 0.137 | 0.006 | 0.006 | 0.016 | 0.000 | 0.000 | 0.001 | 0.002 | 0.000 | 39.2 | 0.645 |
| 7.4 | 0.000 | 0.112 | 0.007 | 0.006 | 0.013 | 0.000 | 0.000 | 0.001 | 0.001 | 0.000 | 41.6 | 0.74 |
| 7.6 | 0.000 | 0.194 | 0.013 | 0.010 | 0.030 | 0.000 | 0.000 | 0.003 | 0.001 | 0.000 | 44.5 | 0.841 |
| 7.8 | 0.000 | 0.143 | 0.012 | 0.006 | 0.022 | 0.000 | 0.000 | 0.002 | 0.001 | 0.000 | 36.2 | 0.732 |
| 8.0 | 0.000 | 0.024 | 0.002 | 0.001 | 0.004 | 0.000 | 0.000 | 0.001 | 0.000 | 0.000 | 20.7 | 0.549 |
| 8.2 | 0.000 | 0.001 | 0.000 | 0.000 | 0.000 | 0.002 | 0.000 | 0.002 | 0.000 | 0.000 | 17.2 | 0.87 |
| 8.4 | 0.000 | 0.000 | 0.000 | 0.000 | 0.000 | 0.009 | 0.000 | 0.012 | 0.001 | 0.000 | 31.9 | 1.96 |
| 8.6 | 0.000 | 0.001 | 0.001 | 0.000 | 0.000 | 0.023 | 0.000 | 0.029 | 0.003 | 0.000 | 51.5 | 3.21 |
| 8.8 | 0.000 | 0.001 | 0.000 | 0.000 | 0.000 | 0.026 | 0.000 | 0.029 | 0.003 | 0.000 | 61.4 | 3.84 |
| 9.0 | 0.000 | 0.000 | 0.000 | 0.000 | 0.000 | 0.018 | 0.000 | 0.023 | 0.002 | 0.000 | 68.9 | 4.34 |
| 9.2 | 0.000 | 0.001 | 0.001 | 0.000 | 0.000 | 0.023 | 0.001 | 0.048 | 0.003 | 0.000 | 89.9 | 5.77 |
| 9.4 | 0.000 | 0.001 | 0.001 | 0.000 | 0.000 | 0.019 | 0.002 | 0.086 | 0.004 | 0.000 | 123 | 8.01 |
| 9.6 | 0.000 | 0.001 | 0.001 | 0.000 | 0.000 | 0.016 | 0.002 | 0.116 | 0.005 | 0.000 | 162 | 10.6 |
| 9.8 | 0.000 | 0.001 | 0.001 | 0.000 | 0.001 | 0.030 | 0.002 | 0.146 | 0.007 | 0.001 | 208 | 13.6 |
| 10.0 | 0.000 | 0.001 | 0.001 | 0.001 | 0.001 | 0.045 | 0.003 | 0.170 | 0.009 | 0.001 | 259 | 16.8 |
| 10.2 | 0.000 | 0.001 | 0.001 | 0.001 | 0.001 | 0.067 | 0.003 | 0.210 | 0.011 | 0.001 | 295 | 19.1 |
| 10.4 | 0.000 | 0.001 | 0.001 | 0.001 | 0.001 | 0.066 | 0.003 | 0.216 | 0.011 | 0.002 | 280 | 18.3 |
| 10.6 | 0.000 | 0.000 | 0.001 | 0.001 | 0.000 | 0.030 | 0.001 | 0.144 | 0.006 | 0.001 | 214 | 14 |
| 10.8 | 0.000 | 0.000 | 0.000 | 0.000 | 0.000 | 0.007 | 0.000 | 0.086 | 0.003 | 0.001 | 152 | 10.1 |
| 11.0 | 0.000 | 0.000 | 0.000 | 0.000 | 0.000 | 0.002 | 0.000 | 0.114 | 0.004 | 0.001 | 140 | 9.39 |
| 11.2 | 0.000 | 0.000 | 0.000 | 0.000 | 0.000 | 0.002 | 0.001 | 0.106 | 0.003 | 0.000 | 187 | 12.6 |
| 11.4 | 0.000 | 0.000 | 0.000 | 0.000 | 0.001 | 0.005 | 0.005 | 0.250 | 0.006 | 0.001 | 287 | 19.3 |
| 11.6 | 0.000 | 0.001 | 0.001 | 0.001 | 0.001 | 0.007 | 0.008 | 0.415 | 0.010 | 0.001 | 354 | 23.8 |
| 11.8 | 0.000 | 0.000 | 0.001 | 0.001 | 0.001 | 0.005 | 0.005 | 0.294 | 0.008 | 0.001 | 301 | 20.3 |
| 12.0 | 0.000 | 0.000 | 0.000 | 0.000 | 0.000 | 0.002 | 0.001 | 0.102 | 0.003 | 0.000 | 189 | 12.7 |
| 12.2 | 0.000 | 0.000 | 0.000 | 0.000 | 0.000 | 0.004 | 0.000 | 0.076 | 0.003 | 0.000 | 130 | 8.71 |
| 12.4 | 0.000 | 0.000 | 0.000 | 0.000 | 0.000 | 0.018 | 0.001 | 0.094 | 0.004 | 0.000 | 141 | 9.32 |
| 12.6 | 0.000 | 0.000 | 0.000 | 0.000 | 0.000 | 0.036 | 0.001 | 0.118 | 0.006 | 0.001 | 186 | 12.1 |
| 12.8 | 0.000 | 0.000 | 0.000 | 0.000 | 0.000 | 0.050 | 0.002 | 0.167 | 0.007 | 0.001 | 229 | 15 |
| 13.0 | 0.000 | 0.000 | 0.000 | 0.000 | 0.000 | 0.047 | 0.002 | 0.187 | 0.007 | 0.001 | 241 | 15.7 |
| 13.2 | 0.000 | 0.000 | 0.000 | 0.000 | 0.000 | 0.034 | 0.002 | 0.146 | 0.005 | 0.001 | 217 | 14.2 |
| 13.4 | 0.000 | 0.000 | 0.000 | 0.000 | 0.000 | 0.048 | 0.002 | 0.115 | 0.004 | 0.000 | 180 | 11.7 |
| 13.6 | 0.000 | 0.000 | 0.000 | 0.000 | 0.000 | 0.040 | 0.002 | 0.076 | 0.003 | 0.000 | 136 | 8.69 |
| 13.8 | 0.000 | 0.000 | 0.000 | 0.000 | 0.000 | 0.024 | 0.001 | 0.035 | 0.002 | 0.000 | 96.7 | 6.14 |
| 14.0 | 0.000 | 0.000 | 0.000 | 0.000 | 0.000 | 0.031 | 0.000 | 0.032 | 0.002 | 0.000 | 79.9 | 5.03 |
| 14.2 | 0.000 | 0.000 | 0.000 | 0.000 | 0.000 | 0.037 | 0.000 | 0.037 | 0.002 | 0.000 | 71.5 | 4.49 |
| 14.4 | 0.000 | 0.000 | 0.000 | 0.000 | 0.000 | 0.024 | 0.000 | 0.024 | 0.001 | 0.000 | 50.4 | 3.16 |
| 14.6 | 0.000 | 0.000 | 0.000 | 0.000 | 0.000 | 0.004 | 0.000 | 0.004 | 0.000 | 0.000 | 22.9 | 1.44 |
| 24.8 | 0.001 | 0.000 | 0.000 | 0.000 | 0.000 | 0.000 | 0.000 | 0.000 | 0.000 | 0.000 | 38.4 | 0.813 |
| 25.0 | 0.038 | 0.000 | 0.000 | 0.000 | 0.001 | 0.000 | 0.000 | 0.000 | 0.000 | 0.000 | 140 | 2.98 |
| 25.2 | 0.223 | 0.000 | 0.000 | 0.001 | 0.003 | 0.000 | 0.000 | 0.000 | 0.000 | 0.000 | 305 | 6.46 |
| 25.4 | 0.336 | 0.000 | 0.001 | 0.003 | 0.004 | 0.000 | 0.000 | 0.000 | 0.000 | 0.000 | 424 | 9 |
| 25.6 | 0.300 | 0.000 | 0.002 | 0.004 | 0.002 | 0.000 | 0.000 | 0.000 | 0.000 | 0.000 | 416 | 8.85 |
| 25.8 | 0.219 | 0.000 | 0.003 | 0.003 | 0.002 | 0.000 | 0.000 | 0.000 | 0.000 | 0.000 | 299 | 6.37 |
| 26.0 | 0.053 | 0.000 | 0.001 | 0.001 | 0.000 | 0.000 | 0.000 | 0.000 | 0.000 | 0.000 | 147 | 3.13 |
| 26.2 | 0.003 | 0.000 | 0.000 | 0.000 | 0.000 | 0.000 | 0.000 | 0.000 | 0.000 | 0.000 | 44.8 | 0.957 |

The peaks at 1.5 keV are below. A peak's place in LAK is the energy that has the same share of the electrons above it.

| Phase | Binding energy (eV) | In LAK (eV) | Height (b/eV per atom) | Made of |
| --- | --- | --- | --- | --- |
| S1 | 1.5 ± 0.1 | 1.6 | 387 | Te p 81% |
| S1 | 3.0 ± 0.1 | 3.1 | 404 | Te p 53%, Mn d 31% |
| S1 | 10.3 ± <0.1 | 10.3 | 296 | Te s 71%, As s 24% |
| S1 | 11.6 ± <0.1 | 11.6 | 354 | Te s 94% |
| S1 | 13.0 ± 0.1 | 13.1 | 241 | Te s 73%, As s 22% |
| S1 | 25.5 ± 0.8 | 26.3 | 436 | F s 99% |

### Te3As2, a competing phase

In r²SCAN, on a 7×4×3 mesh, the highest filled level is at 4.5949 eV. The settings and the last cycles are below, and then, as a sample of VASP's projections, those of the highest filled band at the first k-point. The atoms are 4 As, 6 Te, in that order.

```
ENCUT = 500
ISMEAR = 0
SIGMA = 0.03
METAGGA = R2SCAN
LORBIT = 1
RWIGS = 1.19 1.38

       N       E                     dE             d eps       ncg     rms          rms(c)
DAV:   6    -0.211450148108E+03    0.29649E-04   -0.11283E-04  5196   0.587E-02    0.243E-02
DAV:   7    -0.211450147329E+03    0.77908E-06   -0.18413E-05  3979   0.335E-02
   1 F= -.21145015E+03 E0= -.21145015E+03  d E =-.537999E-25

band    48 # energy    4.17871897 # occ.  2.00000000
ion      s     py     pz     px    dxy    dyz    dz2    dxz  x2-y2    tot
    1  0.008  0.000  0.074  0.004  0.000  0.000  0.000  0.000  0.000  0.086
    2  0.008  0.000  0.074  0.004  0.000  0.000  0.000  0.000  0.000  0.086
    3  0.013  0.000  0.000  0.007  0.000  0.000  0.001  0.000  0.002  0.023
    4  0.013  0.000  0.000  0.007  0.000  0.000  0.001  0.000  0.002  0.023
    5  0.004  0.000  0.023  0.000  0.000  0.000  0.001  0.001  0.001  0.029
    6  0.004  0.000  0.023  0.000  0.000  0.000  0.001  0.001  0.001  0.029
    7  0.011  0.000  0.011  0.031  0.000  0.000  0.000  0.000  0.000  0.054
    8  0.011  0.000  0.011  0.031  0.000  0.000  0.000  0.000  0.000  0.054
    9  0.002  0.000  0.075  0.005  0.000  0.000  0.000  0.000  0.001  0.083
   10  0.002  0.000  0.075  0.005  0.000  0.000  0.000  0.000  0.001  0.083
tot    0.075  0.000  0.367  0.094  0.000  0.000  0.003  0.002  0.008  0.550
```

In LAK, on a 7×4×3 mesh, the highest filled level is at 5.0252 eV. The settings and the last cycles are below, and then, as a sample of VASP's projections, those of the highest filled band at the first k-point. The atoms are 4 As, 6 Te, in that order.

```
ENCUT = 500
ISMEAR = 0
SIGMA = 0.03
METAGGA = LAK
LORBIT = 1
RWIGS = 1.19 1.38

       N       E                     dE             d eps       ncg     rms          rms(c)
DAV:   6     0.238810700633E+03   -0.61051E-04   -0.34115E-04  5532   0.105E-01    0.913E-02
DAV:   7     0.238810704291E+03    0.36574E-05   -0.12764E-05  3499   0.258E-02
   1 F= 0.23881070E+03 E0= 0.23881070E+03  d E =-.135242E-22

band    48 # energy    4.57737008 # occ.  2.00000000
ion      s     py     pz     px    dxy    dyz    dz2    dxz  x2-y2    tot
    1  0.007  0.000  0.073  0.004  0.000  0.000  0.000  0.000  0.000  0.084
    2  0.007  0.000  0.073  0.004  0.000  0.000  0.000  0.000  0.000  0.084
    3  0.016  0.000  0.000  0.008  0.000  0.000  0.001  0.000  0.002  0.027
    4  0.016  0.000  0.000  0.008  0.000  0.000  0.001  0.000  0.002  0.027
    5  0.004  0.000  0.016  0.000  0.000  0.000  0.001  0.001  0.001  0.022
    6  0.004  0.000  0.016  0.000  0.000  0.000  0.001  0.001  0.001  0.022
    7  0.012  0.000  0.014  0.026  0.000  0.000  0.000  0.000  0.000  0.052
    8  0.012  0.000  0.014  0.026  0.000  0.000  0.000  0.000  0.000  0.052
    9  0.002  0.000  0.082  0.001  0.000  0.000  0.000  0.000  0.001  0.086
   10  0.002  0.000  0.082  0.001  0.000  0.000  0.000  0.000  0.001  0.086
tot    0.084  0.000  0.369  0.079  0.000  0.000  0.004  0.002  0.008  0.545
```

The filled states of r²SCAN, per eV and atom, summed from VASP's projections with a Gaussian of standard deviation 0.15 eV, and the two spectra in barns per eV and atom, are below. Rows with next to no filled states are left out.

| Binding energy (eV) | As s | As p | As d | Te s | Te p | Te d | At 1.5 keV | At 6 keV |
| --- | --- | --- | --- | --- | --- | --- | --- | --- |
| -0.4 | 0.000 | 0.000 | 0.000 | 0.000 | 0.001 | 0.000 | 13.3 | 0.622 |
| -0.2 | 0.002 | 0.001 | 0.000 | 0.000 | 0.016 | 0.000 | 52.4 | 2.45 |
| 0.0 | 0.011 | 0.004 | 0.002 | 0.001 | 0.078 | 0.001 | 141 | 6.58 |
| 0.2 | 0.025 | 0.011 | 0.005 | 0.002 | 0.211 | 0.002 | 272 | 12.7 |
| 0.4 | 0.039 | 0.019 | 0.007 | 0.004 | 0.336 | 0.003 | 398 | 18.5 |
| 0.6 | 0.038 | 0.027 | 0.009 | 0.005 | 0.380 | 0.003 | 476 | 22 |
| 0.8 | 0.034 | 0.031 | 0.011 | 0.006 | 0.426 | 0.004 | 491 | 22.5 |
| 1.0 | 0.023 | 0.028 | 0.009 | 0.006 | 0.349 | 0.003 | 448 | 20.4 |
| 1.2 | 0.016 | 0.035 | 0.007 | 0.006 | 0.273 | 0.003 | 392 | 17.6 |
| 1.4 | 0.015 | 0.048 | 0.006 | 0.008 | 0.255 | 0.004 | 362 | 16 |
| 1.6 | 0.014 | 0.057 | 0.006 | 0.008 | 0.236 | 0.004 | 351 | 15.2 |
| 1.8 | 0.012 | 0.075 | 0.005 | 0.009 | 0.229 | 0.005 | 342 | 14.5 |
| 2.0 | 0.009 | 0.085 | 0.004 | 0.010 | 0.192 | 0.005 | 324 | 13.4 |
| 2.2 | 0.008 | 0.092 | 0.003 | 0.011 | 0.155 | 0.004 | 313 | 12.6 |
| 2.4 | 0.008 | 0.107 | 0.003 | 0.012 | 0.163 | 0.005 | 325 | 12.9 |
| 2.6 | 0.007 | 0.124 | 0.003 | 0.014 | 0.184 | 0.006 | 353 | 13.9 |
| 2.8 | 0.006 | 0.130 | 0.003 | 0.016 | 0.194 | 0.006 | 381 | 15 |
| 3.0 | 0.006 | 0.145 | 0.003 | 0.017 | 0.217 | 0.007 | 403 | 15.9 |
| 3.2 | 0.006 | 0.141 | 0.003 | 0.016 | 0.220 | 0.006 | 407 | 16.1 |
| 3.4 | 0.006 | 0.130 | 0.003 | 0.015 | 0.208 | 0.006 | 395 | 15.7 |
| 3.6 | 0.005 | 0.125 | 0.002 | 0.015 | 0.205 | 0.005 | 382 | 15.1 |
| 3.8 | 0.004 | 0.119 | 0.002 | 0.016 | 0.196 | 0.005 | 370 | 14.7 |
| 4.0 | 0.004 | 0.119 | 0.002 | 0.015 | 0.193 | 0.005 | 364 | 14.4 |
| 4.2 | 0.004 | 0.126 | 0.002 | 0.013 | 0.199 | 0.005 | 353 | 13.9 |
| 4.4 | 0.004 | 0.115 | 0.002 | 0.010 | 0.180 | 0.005 | 323 | 12.7 |
| 4.6 | 0.003 | 0.091 | 0.002 | 0.008 | 0.145 | 0.004 | 275 | 10.8 |
| 4.8 | 0.002 | 0.074 | 0.001 | 0.007 | 0.117 | 0.003 | 228 | 8.91 |
| 5.0 | 0.001 | 0.064 | 0.001 | 0.006 | 0.102 | 0.002 | 194 | 7.6 |
| 5.2 | 0.001 | 0.055 | 0.001 | 0.005 | 0.089 | 0.002 | 174 | 6.81 |
| 5.4 | 0.000 | 0.060 | 0.001 | 0.005 | 0.098 | 0.002 | 154 | 6.03 |
| 5.6 | 0.000 | 0.042 | 0.000 | 0.004 | 0.070 | 0.001 | 114 | 4.49 |
| 5.8 | 0.000 | 0.015 | 0.000 | 0.002 | 0.026 | 0.000 | 61.7 | 2.42 |
| 6.0 | 0.000 | 0.002 | 0.000 | 0.000 | 0.003 | 0.000 | 22.3 | 0.877 |
| 7.2 | 0.000 | 0.000 | 0.000 | 0.000 | 0.000 | 0.000 | 3.24 | 0.205 |
| 7.4 | 0.002 | 0.000 | 0.000 | 0.003 | 0.000 | 0.000 | 12 | 0.756 |
| 7.6 | 0.008 | 0.000 | 0.000 | 0.011 | 0.001 | 0.000 | 31.5 | 1.98 |
| 7.8 | 0.024 | 0.000 | 0.000 | 0.029 | 0.002 | 0.000 | 59.1 | 3.71 |
| 8.0 | 0.033 | 0.001 | 0.000 | 0.040 | 0.003 | 0.000 | 85.5 | 5.36 |
| 8.2 | 0.040 | 0.001 | 0.000 | 0.048 | 0.005 | 0.000 | 108 | 6.73 |
| 8.4 | 0.047 | 0.001 | 0.000 | 0.057 | 0.005 | 0.000 | 128 | 8.02 |
| 8.6 | 0.056 | 0.002 | 0.000 | 0.069 | 0.006 | 0.000 | 147 | 9.2 |
| 8.8 | 0.061 | 0.002 | 0.000 | 0.074 | 0.006 | 0.001 | 161 | 10.1 |
| 9.0 | 0.063 | 0.003 | 0.000 | 0.076 | 0.006 | 0.001 | 174 | 10.9 |
| 9.2 | 0.066 | 0.003 | 0.000 | 0.080 | 0.006 | 0.001 | 201 | 12.5 |
| 9.4 | 0.088 | 0.004 | 0.000 | 0.107 | 0.008 | 0.001 | 253 | 15.8 |
| 9.6 | 0.129 | 0.006 | 0.000 | 0.160 | 0.011 | 0.002 | 306 | 19.2 |
| 9.8 | 0.121 | 0.006 | 0.001 | 0.164 | 0.011 | 0.002 | 316 | 19.9 |
| 10.0 | 0.096 | 0.004 | 0.001 | 0.148 | 0.009 | 0.001 | 274 | 17.3 |
| 10.2 | 0.056 | 0.003 | 0.001 | 0.095 | 0.006 | 0.001 | 219 | 13.8 |
| 10.4 | 0.056 | 0.003 | 0.001 | 0.092 | 0.005 | 0.001 | 189 | 12 |
| 10.6 | 0.062 | 0.004 | 0.001 | 0.100 | 0.006 | 0.001 | 184 | 11.7 |
| 10.8 | 0.033 | 0.003 | 0.000 | 0.085 | 0.003 | 0.001 | 214 | 13.9 |
| 11.0 | 0.031 | 0.008 | 0.001 | 0.211 | 0.004 | 0.000 | 313 | 20.6 |
| 11.2 | 0.039 | 0.015 | 0.002 | 0.410 | 0.005 | 0.001 | 430 | 28.4 |
| 11.4 | 0.057 | 0.016 | 0.002 | 0.412 | 0.006 | 0.001 | 457 | 30.1 |
| 11.6 | 0.051 | 0.010 | 0.001 | 0.250 | 0.005 | 0.001 | 395 | 25.7 |
| 11.8 | 0.094 | 0.006 | 0.001 | 0.176 | 0.007 | 0.001 | 329 | 21 |
| 12.0 | 0.118 | 0.004 | 0.001 | 0.129 | 0.009 | 0.002 | 276 | 17.4 |
| 12.2 | 0.087 | 0.002 | 0.000 | 0.077 | 0.006 | 0.001 | 225 | 14 |
| 12.4 | 0.070 | 0.002 | 0.000 | 0.066 | 0.005 | 0.001 | 198 | 12.3 |
| 12.6 | 0.083 | 0.003 | 0.000 | 0.086 | 0.007 | 0.001 | 209 | 13 |
| 12.8 | 0.097 | 0.004 | 0.000 | 0.104 | 0.008 | 0.001 | 227 | 14.1 |
| 13.0 | 0.095 | 0.004 | 0.000 | 0.105 | 0.008 | 0.001 | 224 | 14 |
| 13.2 | 0.075 | 0.003 | 0.000 | 0.084 | 0.006 | 0.000 | 201 | 12.5 |
| 13.4 | 0.064 | 0.002 | 0.000 | 0.072 | 0.005 | 0.000 | 181 | 11.3 |
| 13.6 | 0.071 | 0.002 | 0.000 | 0.081 | 0.005 | 0.000 | 172 | 10.8 |
| 13.8 | 0.065 | 0.002 | 0.000 | 0.074 | 0.004 | 0.000 | 160 | 10 |
| 14.0 | 0.051 | 0.001 | 0.000 | 0.059 | 0.003 | 0.000 | 137 | 8.63 |
| 14.2 | 0.049 | 0.001 | 0.000 | 0.057 | 0.003 | 0.000 | 107 | 6.71 |
| 14.4 | 0.023 | 0.000 | 0.000 | 0.027 | 0.001 | 0.000 | 64.4 | 4.06 |
| 14.6 | 0.004 | 0.000 | 0.000 | 0.004 | 0.000 | 0.000 | 26.2 | 1.65 |

The peaks at 1.5 keV are below. A peak's place in LAK is the energy that has the same share of the electrons above it.

| Phase | Binding energy (eV) | In LAK (eV) | Height (b/eV per atom) | Made of |
| --- | --- | --- | --- | --- |
| Te3As2 | 0.7 ± <0.1 | 0.7 | 492 | Te p 84% |
| Te3As2 | 3.1 ± 0.1 | 3.2 | 407 | Te p 57%, As p 37% |
| Te3As2 | 9.7 ± <0.1 | 9.7 | 318 | Te s 51%, As s 44% |
| Te3As2 | 11.3 ± <0.1 | 11.3 | 458 | Te s 83%, As s 13% |
| Te3As2 | 12.9 ± 0.1 | 13.0 | 229 | As s 48%, Te s 46% |

### Te, a competing phase

In r²SCAN, on a 7×7×5 mesh, the highest filled level is at 5.4085 eV. The settings and the last cycles are below, and then, as a sample of VASP's projections, those of the highest filled band at the first k-point. The atoms are 3 Te, in that order.

```
ENCUT = 500
ISMEAR = 0
SIGMA = 0.03
METAGGA = R2SCAN
LORBIT = 1
RWIGS = 1.38

       N       E                     dE             d eps       ncg     rms          rms(c)
DAV:   6    -0.762345178873E+02   -0.34431E-05   -0.26974E-06   960   0.126E-02    0.135E-02
DAV:   7    -0.762345176199E+02    0.26740E-06   -0.30033E-07   696   0.425E-03
   1 F= -.76234518E+02 E0= -.76234518E+02  d E =-.224745E-13

band     9 # energy    4.75414253 # occ.  2.00000000
ion      s     py     pz     px    dxy    dyz    dz2    dxz  x2-y2    tot
    1  0.000  0.042  0.012  0.126  0.000  0.001  0.000  0.000  0.001  0.183
    2  0.000  0.168  0.012  0.000  0.002  0.000  0.000  0.001  0.000  0.183
    3  0.000  0.042  0.012  0.126  0.000  0.001  0.000  0.000  0.001  0.183
tot    0.000  0.253  0.037  0.253  0.003  0.001  0.000  0.001  0.003  0.550
```

In LAK, on a 7×7×5 mesh, the highest filled level is at 5.8055 eV. The settings and the last cycles are below, and then, as a sample of VASP's projections, those of the highest filled band at the first k-point. The atoms are 3 Te, in that order.

```
ENCUT = 500
ISMEAR = 0
SIGMA = 0.03
METAGGA = LAK
LORBIT = 1
RWIGS = 1.38

       N       E                     dE             d eps       ncg     rms          rms(c)
DAV:   6     0.929838025545E+02   -0.14883E-04   -0.24862E-05  1328   0.401E-02    0.443E-02
DAV:   7     0.929838003339E+02   -0.22206E-05   -0.35528E-06  1024   0.158E-02
   1 F= 0.92983800E+02 E0= 0.92983800E+02  d E =-.952102E-13

band     9 # energy    5.10132758 # occ.  2.00000000
ion      s     py     pz     px    dxy    dyz    dz2    dxz  x2-y2    tot
    1  0.000  0.042  0.012  0.125  0.000  0.001  0.000  0.000  0.001  0.181
    2  0.000  0.166  0.012  0.000  0.002  0.000  0.000  0.001  0.000  0.181
    3  0.000  0.042  0.012  0.125  0.000  0.001  0.000  0.000  0.001  0.181
tot    0.000  0.250  0.037  0.250  0.003  0.001  0.000  0.001  0.003  0.544
```

The filled states of r²SCAN, per eV and atom, summed from VASP's projections with a Gaussian of standard deviation 0.15 eV, and the two spectra in barns per eV and atom, are below. Rows with next to no filled states are left out.

| Binding energy (eV) | Te s | Te p | Te d | At 1.5 keV | At 6 keV |
| --- | --- | --- | --- | --- | --- |
| -0.4 | 0.000 | 0.002 | 0.000 | 17 | 0.814 |
| -0.2 | 0.002 | 0.027 | 0.001 | 57.1 | 2.73 |
| 0.0 | 0.009 | 0.105 | 0.003 | 128 | 6.13 |
| 0.2 | 0.015 | 0.173 | 0.006 | 222 | 10.6 |
| 0.4 | 0.021 | 0.293 | 0.009 | 325 | 15.4 |
| 0.6 | 0.020 | 0.360 | 0.011 | 425 | 20.1 |
| 0.8 | 0.026 | 0.454 | 0.014 | 521 | 24.7 |
| 1.0 | 0.036 | 0.554 | 0.018 | 586 | 27.8 |
| 1.2 | 0.036 | 0.537 | 0.017 | 581 | 27.6 |
| 1.4 | 0.030 | 0.421 | 0.014 | 521 | 24.8 |
| 1.6 | 0.027 | 0.390 | 0.013 | 465 | 22.1 |
| 1.8 | 0.025 | 0.367 | 0.013 | 424 | 20.1 |
| 2.0 | 0.022 | 0.344 | 0.012 | 374 | 17.8 |
| 2.2 | 0.016 | 0.249 | 0.008 | 315 | 14.9 |
| 2.4 | 0.016 | 0.210 | 0.007 | 281 | 13.4 |
| 2.6 | 0.018 | 0.231 | 0.006 | 299 | 14.3 |
| 2.8 | 0.023 | 0.311 | 0.007 | 352 | 16.7 |
| 3.0 | 0.025 | 0.344 | 0.007 | 406 | 19.3 |
| 3.2 | 0.030 | 0.404 | 0.008 | 442 | 21 |
| 3.4 | 0.025 | 0.394 | 0.007 | 444 | 21.1 |
| 3.6 | 0.021 | 0.353 | 0.006 | 427 | 20.2 |
| 3.8 | 0.023 | 0.371 | 0.007 | 409 | 19.3 |
| 4.0 | 0.016 | 0.309 | 0.006 | 406 | 19.1 |
| 4.2 | 0.014 | 0.355 | 0.007 | 453 | 21.3 |
| 4.4 | 0.018 | 0.551 | 0.011 | 510 | 23.9 |
| 4.6 | 0.012 | 0.456 | 0.008 | 487 | 22.7 |
| 4.8 | 0.008 | 0.339 | 0.005 | 400 | 18.7 |
| 5.0 | 0.008 | 0.286 | 0.004 | 308 | 14.4 |
| 5.2 | 0.005 | 0.191 | 0.002 | 217 | 10.1 |
| 5.4 | 0.002 | 0.105 | 0.001 | 131 | 6.11 |
| 5.6 | 0.001 | 0.046 | 0.000 | 64.5 | 3 |
| 5.8 | 0.000 | 0.006 | 0.000 | 23.4 | 1.09 |
| 8.0 | 0.001 | 0.000 | 0.000 | 5.92 | 0.406 |
| 8.2 | 0.010 | 0.000 | 0.000 | 19.1 | 1.31 |
| 8.4 | 0.037 | 0.001 | 0.000 | 40.3 | 2.76 |
| 8.6 | 0.069 | 0.002 | 0.000 | 57.7 | 3.94 |
| 8.8 | 0.042 | 0.001 | 0.000 | 71.2 | 4.86 |
| 9.0 | 0.079 | 0.003 | 0.000 | 102 | 6.94 |
| 9.2 | 0.143 | 0.006 | 0.000 | 149 | 10.1 |
| 9.4 | 0.161 | 0.008 | 0.001 | 201 | 13.7 |
| 9.6 | 0.229 | 0.011 | 0.001 | 267 | 18.2 |
| 9.8 | 0.305 | 0.014 | 0.001 | 346 | 23.5 |
| 10.0 | 0.389 | 0.016 | 0.002 | 412 | 28 |
| 10.2 | 0.429 | 0.018 | 0.003 | 426 | 29 |
| 10.4 | 0.350 | 0.017 | 0.002 | 362 | 24.6 |
| 10.6 | 0.188 | 0.010 | 0.001 | 261 | 17.7 |
| 10.8 | 0.141 | 0.007 | 0.001 | 200 | 13.6 |
| 11.0 | 0.141 | 0.007 | 0.001 | 219 | 14.9 |
| 11.2 | 0.270 | 0.013 | 0.002 | 298 | 20.2 |
| 11.4 | 0.408 | 0.020 | 0.003 | 346 | 23.5 |
| 11.6 | 0.234 | 0.012 | 0.002 | 314 | 21.3 |
| 11.8 | 0.219 | 0.010 | 0.002 | 280 | 19 |
| 12.0 | 0.261 | 0.012 | 0.002 | 284 | 19.3 |
| 12.2 | 0.242 | 0.011 | 0.001 | 314 | 21.4 |
| 12.4 | 0.332 | 0.014 | 0.002 | 371 | 25.2 |
| 12.6 | 0.402 | 0.016 | 0.002 | 427 | 29.1 |
| 12.8 | 0.426 | 0.016 | 0.002 | 443 | 30.2 |
| 13.0 | 0.387 | 0.013 | 0.001 | 398 | 27.1 |
| 13.2 | 0.264 | 0.008 | 0.001 | 311 | 21.3 |
| 13.4 | 0.193 | 0.005 | 0.001 | 223 | 15.3 |
| 13.6 | 0.132 | 0.003 | 0.000 | 150 | 10.2 |
| 13.8 | 0.074 | 0.001 | 0.000 | 86.6 | 5.94 |
| 14.0 | 0.019 | 0.000 | 0.000 | 38.1 | 2.61 |
| 14.2 | 0.002 | 0.000 | 0.000 | 11.3 | 0.778 |

The peaks at 1.5 keV are below. A peak's place in LAK is the energy that has the same share of the electrons above it.

| Phase | Binding energy (eV) | In LAK (eV) | Height (b/eV per atom) | Made of |
| --- | --- | --- | --- | --- |
| Te | 1.1 ± <0.1 | 1.1 | 593 | Te p 94% |
| Te | 3.3 ± <0.1 | 3.3 | 447 | Te p 94% |
| Te | 4.5 ± <0.1 | 4.5 | 510 | Te p 97% |
| Te | 10.1 ± <0.1 | 10.1 | 429 | Te s 96% |
| Te | 11.4 ± <0.1 | 11.4 | 346 | Te s 95% |
| Te | 12.8 ± <0.1 | 12.8 | 443 | Te s 96% |

### MnF2, a competing phase

In r²SCAN, on a 8×6×6 mesh, the highest filled level is at 3.5107 eV. The settings and the last cycles are below, and then, as a sample of VASP's projections, those of the highest filled band of spin up at the first k-point. The atoms are 4 F, 2 Mn, in that order.

```
ENCUT = 500
ISMEAR = 0
SIGMA = 0.03
ISPIN = 2
METAGGA = R2SCAN
LORBIT = 1
RWIGS = 0.85 1.39

       N       E                     dE             d eps       ncg     rms          rms(c)
DAV:  18    -0.626984935730E+02   -0.12676E-04   -0.22724E-06  5672   0.369E-02    0.102E-03
DAV:  19    -0.626984980493E+02   -0.44762E-05   -0.14953E-06  5684   0.317E-02
   1 F= -.62698498E+02 E0= -.62698498E+02  d E =-.587240E-89  mag=    10.0000

band    34 # energy    3.51070089 # occ.  1.00000000
ion      s     py     pz     px    dxy    dyz    dz2    dxz  x2-y2  fy3x2   fxyz   fyz2    fz3   fxz2   fzx2    fx3    tot
    1  0.000  0.029  0.000  0.029  0.000  0.000  0.000  0.000  0.000  0.000  0.000  0.000  0.000  0.000  0.000  0.000  0.059
    2  0.000  0.029  0.000  0.029  0.000  0.000  0.000  0.000  0.000  0.000  0.000  0.000  0.000  0.000  0.000  0.000  0.059
    3  0.000  0.029  0.000  0.029  0.000  0.000  0.000  0.000  0.000  0.000  0.000  0.000  0.000  0.000  0.000  0.000  0.059
    4  0.000  0.029  0.000  0.029  0.000  0.000  0.000  0.000  0.000  0.000  0.000  0.000  0.000  0.000  0.000  0.000  0.059
    5  0.000  0.000  0.000  0.000  0.132  0.000  0.235  0.000  0.000  0.000  0.000  0.000  0.000  0.000  0.000  0.000  0.368
    6  0.000  0.000  0.000  0.000  0.132  0.000  0.235  0.000  0.000  0.000  0.000  0.000  0.000  0.000  0.000  0.000  0.368
tot    0.001  0.117  0.000  0.117  0.265  0.000  0.471  0.000  0.000  0.000  0.000  0.000  0.000  0.000  0.000  0.000  0.970
```

In LAK, on a 8×6×6 mesh, the highest filled level is at 3.5285 eV. The settings and the last cycles are below, and then, as a sample of VASP's projections, those of the highest filled band of spin up at the first k-point. The atoms are 4 F, 2 Mn, in that order.

```
ENCUT = 500
ISMEAR = 0
SIGMA = 0.03
ISPIN = 2
METAGGA = LAK
LORBIT = 1
RWIGS = 0.85 1.39

       N       E                     dE             d eps       ncg     rms          rms(c)
DAV:  17    -0.256000103364E+02   -0.12960E-04   -0.40362E-06  5904   0.343E-02    0.336E-03
DAV:  18    -0.256000149760E+02   -0.46396E-05   -0.18048E-06  5744   0.398E-02
   1 F= -.25600015E+02 E0= -.25600015E+02  d E =-.274753E-86  mag=    10.0000

band    34 # energy    3.52853318 # occ.  1.00000000
ion      s     py     pz     px    dxy    dyz    dz2    dxz  x2-y2  fy3x2   fxyz   fyz2    fz3   fxz2   fzx2    fx3    tot
    1  0.000  0.029  0.000  0.029  0.000  0.000  0.000  0.000  0.000  0.000  0.000  0.000  0.000  0.000  0.000  0.000  0.058
    2  0.000  0.029  0.000  0.029  0.000  0.000  0.000  0.000  0.000  0.000  0.000  0.000  0.000  0.000  0.000  0.000  0.058
    3  0.000  0.029  0.000  0.029  0.000  0.000  0.000  0.000  0.000  0.000  0.000  0.000  0.000  0.000  0.000  0.000  0.058
    4  0.000  0.029  0.000  0.029  0.000  0.000  0.000  0.000  0.000  0.000  0.000  0.000  0.000  0.000  0.000  0.000  0.058
    5  0.000  0.000  0.000  0.000  0.133  0.000  0.236  0.000  0.000  0.000  0.000  0.000  0.000  0.000  0.000  0.000  0.370
    6  0.000  0.000  0.000  0.000  0.133  0.000  0.236  0.000  0.000  0.000  0.000  0.000  0.000  0.000  0.000  0.000  0.370
tot    0.000  0.115  0.000  0.115  0.267  0.000  0.473  0.000  0.000  0.000  0.000  0.000  0.000  0.000  0.000  0.000  0.970
```

The filled states of r²SCAN, per eV and atom, summed from VASP's projections with a Gaussian of standard deviation 0.15 eV, and the two spectra in barns per eV and atom, are below. Rows with next to no filled states are left out.

| Binding energy (eV) | F s | F p | Mn s | Mn p | Mn d | Mn f | At 1.5 keV | At 6 keV |
| --- | --- | --- | --- | --- | --- | --- | --- | --- |
| -0.2 | 0.000 | 0.001 | 0.000 | 0.000 | 0.002 | 0.000 | 5.28 | 0.0223 |
| 0.0 | 0.000 | 0.008 | 0.000 | 0.000 | 0.026 | 0.000 | 19.4 | 0.0831 |
| 0.2 | 0.000 | 0.035 | 0.000 | 0.000 | 0.120 | 0.000 | 48.4 | 0.212 |
| 0.4 | 0.001 | 0.077 | 0.001 | 0.001 | 0.273 | 0.000 | 86.7 | 0.393 |
| 0.6 | 0.002 | 0.100 | 0.001 | 0.002 | 0.394 | 0.000 | 118 | 0.562 |
| 0.8 | 0.003 | 0.096 | 0.002 | 0.002 | 0.431 | 0.000 | 129 | 0.655 |
| 1.0 | 0.004 | 0.062 | 0.003 | 0.002 | 0.350 | 0.000 | 123 | 0.667 |
| 1.2 | 0.005 | 0.043 | 0.002 | 0.002 | 0.325 | 0.000 | 117 | 0.652 |
| 1.4 | 0.005 | 0.036 | 0.001 | 0.002 | 0.353 | 0.000 | 120 | 0.651 |
| 1.6 | 0.005 | 0.033 | 0.001 | 0.001 | 0.369 | 0.000 | 143 | 0.697 |
| 1.8 | 0.002 | 0.062 | 0.001 | 0.001 | 0.570 | 0.000 | 198 | 0.857 |
| 2.0 | 0.001 | 0.079 | 0.001 | 0.001 | 0.908 | 0.000 | 280 | 1.14 |
| 2.2 | 0.000 | 0.068 | 0.002 | 0.002 | 1.432 | 0.001 | 332 | 1.33 |
| 2.4 | 0.000 | 0.039 | 0.003 | 0.001 | 1.200 | 0.001 | 281 | 1.13 |
| 2.6 | 0.000 | 0.009 | 0.001 | 0.000 | 0.346 | 0.000 | 153 | 0.619 |
| 2.8 | 0.000 | 0.001 | 0.000 | 0.000 | 0.029 | 0.000 | 50.9 | 0.207 |
| 3.0 | 0.000 | 0.000 | 0.000 | 0.000 | 0.001 | 0.000 | 10.1 | 0.0409 |
| 4.2 | 0.000 | 0.002 | 0.000 | 0.000 | 0.000 | 0.000 | 3.55 | 0.0198 |
| 4.4 | 0.000 | 0.032 | 0.000 | 0.000 | 0.000 | 0.000 | 15.5 | 0.0872 |
| 4.6 | 0.000 | 0.190 | 0.000 | 0.000 | 0.001 | 0.001 | 46.2 | 0.263 |
| 4.8 | 0.000 | 0.619 | 0.000 | 0.002 | 0.007 | 0.006 | 95.7 | 0.553 |
| 5.0 | 0.000 | 1.051 | 0.001 | 0.004 | 0.020 | 0.011 | 142 | 0.836 |
| 5.2 | 0.001 | 1.069 | 0.002 | 0.007 | 0.037 | 0.012 | 165 | 0.998 |
| 5.4 | 0.001 | 0.906 | 0.002 | 0.012 | 0.052 | 0.011 | 173 | 1.1 |
| 5.6 | 0.001 | 0.981 | 0.003 | 0.025 | 0.066 | 0.013 | 188 | 1.29 |
| 5.8 | 0.001 | 1.122 | 0.005 | 0.036 | 0.082 | 0.014 | 211 | 1.54 |
| 6.0 | 0.001 | 1.188 | 0.009 | 0.043 | 0.097 | 0.014 | 227 | 1.76 |
| 6.2 | 0.001 | 1.143 | 0.011 | 0.047 | 0.103 | 0.013 | 224 | 1.86 |
| 6.4 | 0.001 | 0.906 | 0.015 | 0.037 | 0.095 | 0.009 | 209 | 1.85 |
| 6.6 | 0.001 | 0.833 | 0.018 | 0.031 | 0.117 | 0.007 | 199 | 1.85 |
| 6.8 | 0.001 | 0.850 | 0.018 | 0.032 | 0.157 | 0.005 | 194 | 1.9 |
| 7.0 | 0.001 | 0.717 | 0.025 | 0.029 | 0.128 | 0.003 | 183 | 2.03 |
| 7.2 | 0.001 | 0.656 | 0.037 | 0.031 | 0.088 | 0.003 | 165 | 2.16 |
| 7.4 | 0.001 | 0.527 | 0.039 | 0.024 | 0.068 | 0.002 | 140 | 2.1 |
| 7.6 | 0.001 | 0.360 | 0.036 | 0.015 | 0.048 | 0.002 | 109 | 1.84 |
| 7.8 | 0.001 | 0.260 | 0.032 | 0.010 | 0.035 | 0.001 | 79 | 1.45 |
| 8.0 | 0.001 | 0.151 | 0.021 | 0.005 | 0.024 | 0.001 | 50.2 | 0.979 |
| 8.2 | 0.000 | 0.056 | 0.009 | 0.001 | 0.009 | 0.000 | 25.7 | 0.524 |
| 8.4 | 0.000 | 0.014 | 0.003 | 0.000 | 0.002 | 0.000 | 9.94 | 0.213 |
| 8.6 | 0.000 | 0.002 | 0.000 | 0.000 | 0.000 | 0.000 | 2.8 | 0.0629 |
| 24.8 | 0.021 | 0.000 | 0.000 | 0.000 | 0.000 | 0.000 | 278 | 5.88 |
| 25.0 | 0.340 | 0.000 | 0.000 | 0.004 | 0.005 | 0.002 | 893 | 18.9 |
| 25.2 | 1.311 | 0.000 | 0.003 | 0.015 | 0.017 | 0.007 | 1760 | 37.4 |
| 25.4 | 1.906 | 0.000 | 0.008 | 0.022 | 0.022 | 0.009 | 2220 | 47.2 |
| 25.6 | 1.327 | 0.000 | 0.012 | 0.015 | 0.012 | 0.005 | 1830 | 39 |
| 25.8 | 0.478 | 0.000 | 0.008 | 0.005 | 0.003 | 0.001 | 1010 | 21.6 |
| 26.0 | 0.094 | 0.000 | 0.002 | 0.001 | 0.000 | 0.000 | 379 | 8.12 |
| 26.2 | 0.008 | 0.000 | 0.000 | 0.000 | 0.000 | 0.000 | 96.3 | 2.07 |

The peaks at 1.5 keV are below. A peak's place in LAK is the energy that has the same share of the electrons above it.

| Phase | Binding energy (eV) | In LAK (eV) | Height (b/eV per atom) | Made of |
| --- | --- | --- | --- | --- |
| MnF2 | 2.2 ± <0.1 | 2.2 | 332 | Mn d 96% |
| MnF2 | 6.1 ± <0.1 | 6.1 | 228 | F p 73%, Mn d 12%, Mn p 11% |
| MnF2 | 25.4 ± 0.6 | 26.0 | 2220 | F s 99% |

### MnTe, a competing phase

In r²SCAN, on a 7×7×4 mesh, the highest filled level is at 4.0994 eV. The settings and the last cycles are below, and then, as a sample of VASP's projections, those of the highest filled band of spin up at the first k-point. The atoms are 2 Mn, 2 Te, in that order.

```
ENCUT = 500
ISMEAR = 0
SIGMA = 0.03
ISPIN = 2
METAGGA = R2SCAN
LORBIT = 1
RWIGS = 1.39 1.38

       N       E                     dE             d eps       ncg     rms          rms(c)
DAV:  17    -0.858995995172E+02    0.34211E-04   -0.32499E-05  4360   0.189E-01    0.126E-02
DAV:  18    -0.858996005579E+02   -0.10408E-05   -0.52596E-06  2360   0.391E-02
   1 F= -.85899601E+02 E0= -.85899601E+02  d E =-.582075E-14  mag=    10.0001

band    26 # energy    4.09936965 # occ.  1.00000000
ion      s     py     pz     px    dxy    dyz    dz2    dxz  x2-y2  fy3x2   fxyz   fyz2    fz3   fxz2   fzx2    fx3    tot
    1  0.000  0.010  0.000  0.003  0.021  0.029  0.000  0.010  0.064  0.000  0.000  0.000  0.000  0.000  0.001  0.000  0.139
    2  0.000  0.010  0.000  0.003  0.021  0.029  0.000  0.010  0.064  0.000  0.000  0.000  0.000  0.000  0.001  0.000  0.139
    3  0.000  0.165  0.000  0.055  0.000  0.000  0.000  0.000  0.000  0.000  0.000  0.000  0.000  0.000  0.000  0.000  0.220
    4  0.000  0.165  0.000  0.055  0.000  0.000  0.000  0.000  0.000  0.000  0.000  0.000  0.000  0.000  0.000  0.000  0.220
tot    0.000  0.350  0.000  0.117  0.043  0.058  0.000  0.019  0.128  0.000  0.001  0.001  0.000  0.000  0.002  0.000  0.719
```

In LAK, on a 7×7×4 mesh, the highest filled level is at 4.3554 eV. The settings and the last cycles are below, and then, as a sample of VASP's projections, those of the highest filled band of spin up at the first k-point. The atoms are 2 Mn, 2 Te, in that order.

```
ENCUT = 500
ISMEAR = 0
SIGMA = 0.03
ISPIN = 2
METAGGA = LAK
LORBIT = 1
RWIGS = 1.39 1.38

       N       E                     dE             d eps       ncg     rms          rms(c)
DAV:  21     0.580096135033E+02    0.91728E-05   -0.11418E-06  2088   0.417E-02    0.121E-03
DAV:  22     0.580096147612E+02    0.12579E-05   -0.80493E-07  1864   0.231E-02
   1 F= 0.58009615E+02 E0= 0.58009615E+02  d E =-.314295E-64  mag=    10.0000

band    26 # energy    4.35541069 # occ.  1.00000000
ion      s     py     pz     px    dxy    dyz    dz2    dxz  x2-y2  fy3x2   fxyz   fyz2    fz3   fxz2   fzx2    fx3    tot
    1  0.000  0.011  0.000  0.004  0.021  0.029  0.000  0.010  0.063  0.000  0.000  0.000  0.000  0.000  0.001  0.000  0.139
    2  0.000  0.011  0.000  0.004  0.021  0.029  0.000  0.010  0.063  0.000  0.000  0.000  0.000  0.000  0.001  0.000  0.139
    3  0.000  0.163  0.000  0.054  0.000  0.000  0.000  0.000  0.000  0.000  0.000  0.000  0.000  0.000  0.000  0.000  0.218
    4  0.000  0.163  0.000  0.054  0.000  0.000  0.000  0.000  0.000  0.000  0.000  0.000  0.000  0.000  0.000  0.000  0.218
tot    0.000  0.348  0.000  0.116  0.042  0.058  0.000  0.019  0.126  0.000  0.001  0.001  0.000  0.000  0.002  0.000  0.713
```

The filled states of r²SCAN, per eV and atom, summed from VASP's projections with a Gaussian of standard deviation 0.15 eV, and the two spectra in barns per eV and atom, are below. Rows with next to no filled states are left out.

| Binding energy (eV) | Mn s | Mn p | Mn d | Te s | Te p | Te d | At 1.5 keV | At 6 keV |
| --- | --- | --- | --- | --- | --- | --- | --- | --- |
| -0.2 | 0.000 | 0.000 | 0.001 | 0.000 | 0.002 | 0.000 | 8.93 | 0.355 |
| 0.0 | 0.000 | 0.001 | 0.008 | 0.000 | 0.015 | 0.000 | 23.6 | 0.935 |
| 0.2 | 0.000 | 0.003 | 0.019 | 0.000 | 0.035 | 0.000 | 45.3 | 1.79 |
| 0.4 | 0.000 | 0.006 | 0.028 | 0.000 | 0.049 | 0.000 | 73.7 | 2.89 |
| 0.6 | 0.000 | 0.011 | 0.046 | 0.000 | 0.080 | 0.001 | 111 | 4.33 |
| 0.8 | 0.001 | 0.018 | 0.069 | 0.001 | 0.117 | 0.001 | 152 | 5.9 |
| 1.0 | 0.002 | 0.022 | 0.079 | 0.002 | 0.128 | 0.001 | 194 | 7.52 |
| 1.2 | 0.003 | 0.033 | 0.111 | 0.002 | 0.173 | 0.002 | 241 | 9.28 |
| 1.4 | 0.006 | 0.042 | 0.143 | 0.003 | 0.214 | 0.002 | 273 | 10.5 |
| 1.6 | 0.007 | 0.041 | 0.138 | 0.003 | 0.199 | 0.002 | 266 | 10.1 |
| 1.8 | 0.005 | 0.029 | 0.100 | 0.002 | 0.132 | 0.002 | 254 | 9.71 |
| 2.0 | 0.005 | 0.025 | 0.105 | 0.003 | 0.142 | 0.001 | 334 | 13 |
| 2.2 | 0.012 | 0.049 | 0.228 | 0.006 | 0.405 | 0.003 | 525 | 20.9 |
| 2.4 | 0.018 | 0.072 | 0.307 | 0.006 | 0.625 | 0.004 | 677 | 27.2 |
| 2.6 | 0.021 | 0.068 | 0.263 | 0.006 | 0.534 | 0.004 | 661 | 26.5 |
| 2.8 | 0.022 | 0.047 | 0.191 | 0.007 | 0.358 | 0.003 | 534 | 21.3 |
| 3.0 | 0.022 | 0.035 | 0.174 | 0.007 | 0.258 | 0.002 | 419 | 16.3 |
| 3.2 | 0.026 | 0.030 | 0.230 | 0.008 | 0.209 | 0.002 | 363 | 13.2 |
| 3.4 | 0.035 | 0.022 | 0.353 | 0.012 | 0.167 | 0.002 | 364 | 11.5 |
| 3.6 | 0.037 | 0.015 | 0.548 | 0.012 | 0.137 | 0.002 | 444 | 11.2 |
| 3.8 | 0.053 | 0.010 | 1.290 | 0.009 | 0.148 | 0.005 | 614 | 12.7 |
| 4.0 | 0.076 | 0.012 | 2.288 | 0.006 | 0.219 | 0.010 | 750 | 15 |
| 4.2 | 0.070 | 0.014 | 1.301 | 0.003 | 0.237 | 0.007 | 747 | 16.3 |
| 4.4 | 0.048 | 0.021 | 1.074 | 0.001 | 0.265 | 0.005 | 706 | 16.6 |
| 4.6 | 0.032 | 0.023 | 1.519 | 0.001 | 0.296 | 0.005 | 669 | 16.2 |
| 4.8 | 0.042 | 0.013 | 0.908 | 0.001 | 0.215 | 0.003 | 565 | 14.9 |
| 5.0 | 0.084 | 0.011 | 0.446 | 0.003 | 0.214 | 0.002 | 422 | 12.8 |
| 5.2 | 0.068 | 0.007 | 0.226 | 0.002 | 0.150 | 0.001 | 269 | 9.14 |
| 5.4 | 0.017 | 0.001 | 0.043 | 0.000 | 0.034 | 0.000 | 124 | 4.47 |
| 5.6 | 0.001 | 0.000 | 0.002 | 0.000 | 0.002 | 0.000 | 36.4 | 1.35 |
| 10.8 | 0.000 | 0.000 | 0.000 | 0.004 | 0.000 | 0.000 | 71.4 | 4.83 |
| 11.0 | 0.001 | 0.003 | 0.002 | 0.093 | 0.000 | 0.000 | 273 | 18.5 |
| 11.2 | 0.005 | 0.016 | 0.016 | 0.577 | 0.000 | 0.000 | 623 | 42.1 |
| 11.4 | 0.017 | 0.028 | 0.031 | 1.072 | 0.001 | 0.000 | 881 | 59.5 |
| 11.6 | 0.024 | 0.019 | 0.021 | 0.822 | 0.001 | 0.000 | 814 | 55 |
| 11.8 | 0.020 | 0.007 | 0.008 | 0.408 | 0.001 | 0.000 | 532 | 35.9 |
| 12.0 | 0.012 | 0.002 | 0.002 | 0.177 | 0.000 | 0.000 | 268 | 18.1 |
| 12.2 | 0.005 | 0.000 | 0.000 | 0.054 | 0.000 | 0.000 | 108 | 7.32 |
| 12.4 | 0.001 | 0.000 | 0.000 | 0.008 | 0.000 | 0.000 | 33.5 | 2.26 |

The peaks at 1.5 keV are below. A peak's place in LAK is the energy that has the same share of the electrons above it.

| Phase | Binding energy (eV) | In LAK (eV) | Height (b/eV per atom) | Made of |
| --- | --- | --- | --- | --- |
| MnTe | 2.5 ± <0.1 | 2.5 | 690 | Te p 81%, Mn d 11% |
| MnTe | 4.1 ± <0.1 | 4.1 | 763 | Mn d 60%, Te p 32% |
| MnTe | 11.5 ± 0.1 | 11.4 | 889 | Te s 96% |

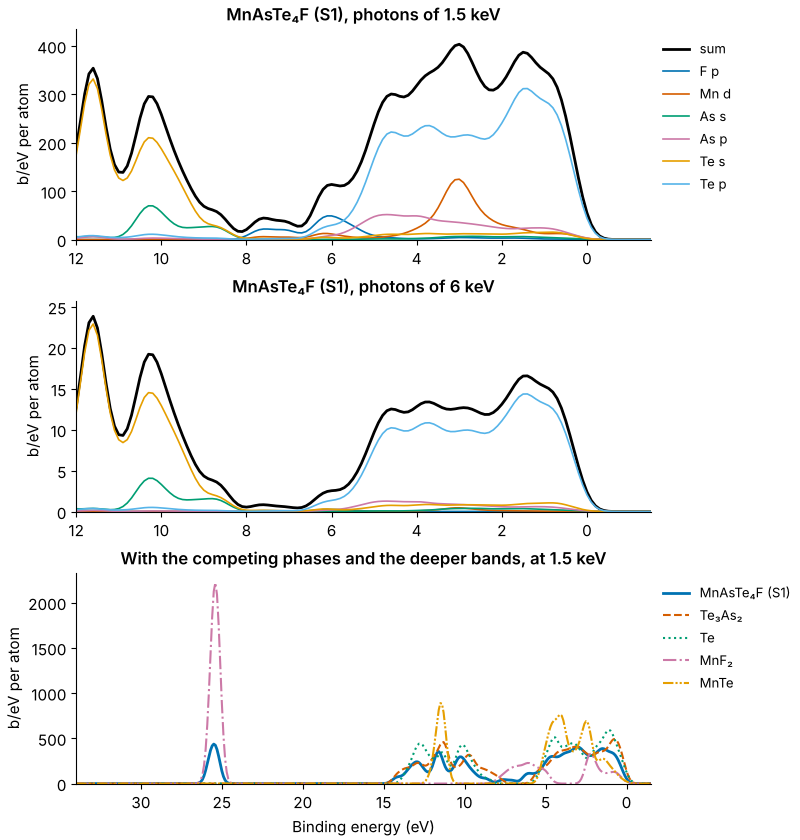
The valence photoemission of MnAsTe4F (S1) in r²SCAN without spin–orbit coupling, by orbital at two photon energies, and beside its competing phases. Each crystal's energies are counted from its own valence top, or Fermi level if it has no gap, and lines are drawn 0.6 eV wide. The first two panels are scaled to the upper band, so a deeper peak may run off them.

Each is the whole time from the start to the converged result. Like runs can differ several times over from one machine to another.

```
```

## X-ray absorption at the K edges of MnAsTe4F, polymorph S1

At a K edge an X-ray lifts a 1s electron into the empty states that have p character at the same atom. The edge's place follows the atom's charge, and its shape the neighbours' arrangement, so it is a fingerprint of the site that needs no long-range order. An electron-loss spectrum at small angles has the same shape.

The hole pulls those states down, so it is put in. For each absorbing site a supercell is converged in r²SCAN at a cutoff of 450 eV, with the atoms held and one electron taken from that atom's 1s shell. With that density held, many more bands are found on a mesh at least as fine, and VASP sums the dipole transitions into the imaginary permittivity ε₂. It prints that multiplied by the factor CH_AMPLIFICATION, and the cross-section is σ = ωε₂V/c, with V the supercell's volume.

A transition's energy is the cost of making the hole, plus the empty level's own energy, which in a metal is counted from the Fermi level. That holds a constant of the absorber's PAW file, so only differences between crystals have meaning. The absorbing atom can have a fuller PAW file than the others, with its hole or without, so one supercell's energy and count of electrons can differ from one absorbing element to the next. The holes are made on sites that are picked to differ in the ground state's core levels and in neighbours, and each stands for the sites that are most like it in both. Quadrupole transitions, spin–orbit coupling, vibrations, multiplets and the hole's lifetime are left out.

Polymorph S1 has the space group P21/m and 14 atoms in its cell. Taken as metals: MnAsTe4F.

Spins in S1 are collinear and opposed, the lowest order found in this cell; in MnF2 are parallel (ferromagnetic), as relaxed, which need not be the lowest order; in MnTe are parallel (ferromagnetic), as relaxed, which need not be the lowest order. The atoms of S1 stay where they were relaxed with parallel spins, and ± leaves out relaxing them again. A hole's supercell may have them parallel. No phase here has a Hubbard U.

For reference, Te3As2, Te, MnF2 and MnTe are relaxed in the same way and put through the same calculation. They made up the lowest mixture of competing phases at 0 K in the learned potential of the structure search. DFT may favour another mixture, so a sample that split could hold other phases, with other spectra.

### MnAsTe4F, polymorph S1

Within 0.02 Å its space group is P21/m, and its cell of 14 atoms has these vectors in Å, which fix x, y and z: a₁ = (0.0000, -4.0531, 0.0000); a₂ = (-9.8094, 0.0000, -0.0229); a₃ = (4.3647, 0.0000, -9.3615). Each atom's number in VASP's tables for this cell (a supercell has its own), its site and its fractional coordinates are:

(This output is printed above, under “Field gradients and hyperfine fields at the nuclei of MnAsTe4F, polymorph S1”.)

(This table is printed above, under “Field gradients and hyperfine fields at the nuclei of MnAsTe4F, polymorph S1”.)

Its holes are made in a supercell of 42 atoms, in which a hole's images lie at least 10.6 Å away. It has no gap, so the electron stays in the cell, at the Fermi level.

A hole in F1's 1s shell, on a 4×4×3 mesh, with a net moment of 30 μB before it. The settings with the hole are below, and then the last cycles without it and with it.

(This output is printed above, under “Core-level photoemission of MnAsTe4F, polymorph S1”.)

The transitions use 840 bands on a 5×4×4 mesh, and are amplified 20000 times. These are VASP's rows round the strongest, with the energy in eV on its own scale and ε₂ along xx, yy and zz, cut of the off-diagonal columns, which aren't used:

```
    671.170729883209      0.022060526199      0.175878767057      0.234997553520
    671.196885867648      0.024303014256      0.251538104921      0.285240833177
    671.223041852087      0.027599758057      0.349611269308      0.348421478310
    671.249197836526      0.032955317324      0.454984424189      0.443993351662
    671.275353820965      0.039900437006      0.575428694192      0.572192467379
    671.301509805403      0.046030504135      0.703296160564      0.678907961039
    671.327665789842      0.048471592087      0.777772374528      0.706784150821
    671.353821774281      0.047421536569      0.766292758284      0.672297784686
    671.379977758720      0.044689379674      0.711755776051      0.611521052748
    671.406133743159      0.040740681611      0.659998239257      0.529476792343
    671.432289727597      0.035691506255      0.607207840964      0.437752298778
    671.458445712036      0.030202426047      0.540811711964      0.357606547075
    671.484601696475      0.025484091500      0.465924865093      0.298314840439
```

In the strongest row the mean of xx, yy and zz is 0.511, so before any further broadening σ = 671.3 eV × (0.511/20000) × 1118 Å³/(ħc = 1973.3 eV Å) = 0.972 Mb, as 1 Å² is 100 Mb. The table's scale differs from the bands' by a constant, and on theirs that row is at 7.94 eV.

With the PAW file's arbitrary constant, the hole changes the energy by (-1007.614) − (-832.458) = -175.156 eV, and the lowest empty level is at 5.773 eV, with the Fermi level at 5.797. So on the scale with that constant, which isn't the photon's energy, the transitions begin at -175.180 eV. This site stands for F1.

A hole in Mn1's 1s shell, on a 4×4×3 mesh, with a net moment of 30 μB before it. The atom's own moment goes from 4.13 to 3.42 μB. The settings with the hole are below, and then the last cycles without it and with it.

```
ENCUT = 450
LREAL = Auto
NBANDS = 179
ISMEAR = 0
SIGMA = 0.1
ISPIN = 2
NELECT = 297.0
METAGGA = R2SCAN
ICORELEVEL = 2
CLNT = 2
CLN = 1
CLL = 0
CLZ = 1

       N       E                     dE             d eps       ncg     rms          rms(c)
DAV:  20    -0.834116042792E+03    0.65641E-04   -0.28777E-04 20670   0.265E-01    0.374E-02
DAV:  21    -0.834116011441E+03    0.31351E-04   -0.23303E-05 12825   0.591E-02
   1 F= -.83411601E+03 E0= -.83411131E+03  d E =-.940897E-02  mag=    29.8993
the core state eigenenergies are
   7-  1s  -6469.6601  2s   -748.2232  2p   -635.3680

       N       E                     dE             d eps       ncg     rms          rms(c)
DAV:   4    -0.107093183228E+04    0.21512E-05   -0.54393E-06 12810   0.240E-02    0.835E-03
DAV:   5    -0.107093183217E+04    0.11757E-06   -0.70013E-06 12810   0.105E-02
   1 F= -.10709318E+04 E0= -.10709277E+04  d E =-.816583E-02  mag=    28.9245
```

The transitions use 840 bands on a 5×4×4 mesh, and are amplified 2e+06 times. These are VASP's rows round the strongest, with the energy in eV on its own scale and ε₂ along xx, yy and zz, cut of the off-diagonal columns, which aren't used:

```
   6436.116527054682      0.330139815055      0.296819594363      0.208818441641
   6436.143156670251      0.334223347399      0.314660347252      0.216104024137
   6436.169786285822      0.376020596037      0.336136230531      0.230978209338
   6436.196415901391      0.420608294948      0.342069393701      0.246499139550
   6436.223045516961      0.450801267212      0.339785904652      0.260974018438
   6436.249675132532      0.475692510643      0.344432165026      0.277725844309
   6436.276304748101      0.479195987839      0.348773385175      0.283922390893
   6436.302934363672      0.438809628134      0.343750623227      0.263584989084
   6436.329563979241      0.377370823190      0.330656344054      0.220864825650
   6436.356193594812      0.336911580910      0.311616089206      0.179493722203
   6436.382823210382      0.327492883146      0.288059237988      0.157899884284
   6436.409452825952      0.332553055164      0.267035496583      0.158604468027
   6436.436082441522      0.329496100353      0.255012966855      0.172816601246
```

In the strongest row the mean of xx, yy and zz is 0.371, so before any further broadening σ = 6436.3 eV × (0.371/2e+06) × 1118 Å³/(ħc = 1973.3 eV Å) = 0.0676 Mb, as 1 Å² is 100 Mb. The table's scale differs from the bands' by a constant, and on theirs that row is at 13.44 eV.

With the PAW file's arbitrary constant, the hole changes the energy by (-1070.928) − (-834.111) = -236.816 eV, and the lowest empty level is at 5.363 eV, with the Fermi level at 5.347. So on the scale with that constant, which isn't the photon's energy, the transitions begin at -236.801 eV. This site stands for Mn1.

A hole in As1's 1s shell, on a 4×4×3 mesh, with a net moment of 30 μB before it. The settings with the hole are below, and then the last cycles without it and with it.

```
ENCUT = 450
LREAL = Auto
NBANDS = 178
ISMEAR = 0
SIGMA = 0.1
ISPIN = 2
METAGGA = R2SCAN
ICORELEVEL = 2
CLNT = 3
CLN = 1
CLL = 0
CLZ = 1
NELECT = 295.0

       N       E                     dE             d eps       ncg     rms          rms(c)
DAV:  16    -0.832494776866E+03   -0.83396E-04   -0.71992E-04 22110   0.665E-02    0.587E-02
DAV:  17    -0.832494791944E+03   -0.15078E-04   -0.59226E-05 13665   0.285E-02
   1 F= -.83249479E+03 E0= -.83249010E+03  d E =-.938153E-02  mag=    29.9002
the core state eigenenergies are
  13-  1s -11780.9335  2s  -1501.4829  2p  -1319.8012  3s   -191.1702  3p   -133.7551
       3d    -38.7256

       N       E                     dE             d eps       ncg     rms          rms(c)
DAV:  10    -0.513761662646E+03   -0.16655E-03   -0.10031E-03 22335   0.710E-02    0.137E-01
DAV:  11    -0.513761701387E+03   -0.38741E-04   -0.27031E-04 20985   0.456E-02
   1 F= -.51376170E+03 E0= -.51375133E+03  d E =-.207345E-01  mag=    29.1190
```

The transitions use 840 bands on a 5×4×4 mesh, and are amplified 5e+06 times. These are VASP's rows round the strongest, with the energy in eV on its own scale and ε₂ along xx, yy and zz, cut of the off-diagonal columns, which aren't used:

```
  11724.367405676034      0.734331994665      0.227982542440      0.286021414256
  11724.392421826062      0.955233898886      0.230920542218      0.292995872014
  11724.417437976090      1.569650669797      0.210159853113      0.319373769114
  11724.442454126118      2.800080095925      0.182435623682      0.367409105929
  11724.467470276146      4.560082865117      0.176414259931      0.441049526609
  11724.492486426174      6.202514073701      0.198658951442      0.517862622738
  11724.517502576202      6.832663255130      0.235498744894      0.563354759880
  11724.542518726230      6.272095949611      0.279346437109      0.587572056972
  11724.567534876258      5.303049947495      0.325359931172      0.627865414733
  11724.592551026286      4.719268878880      0.352444541509      0.687196851162
  11724.617567176314      4.398800289039      0.346234529494      0.715492679216
  11724.642583326342      3.612105994131      0.328099906866      0.673302819030
  11724.667599476370      2.309977516346      0.338024982334      0.617868926957
```

In the strongest row the mean of xx, yy and zz is 2.54, so before any further broadening σ = 11724.5 eV × (2.54/5e+06) × 1118 Å³/(ħc = 1973.3 eV Å) = 0.338 Mb, as 1 Å² is 100 Mb. The table's scale differs from the bands' by a constant, and on theirs that row is at 6.43 eV.

With the PAW file's arbitrary constant, the hole changes the energy by (-513.751) − (-832.490) = 318.739 eV, and the lowest empty level is at 5.439 eV, with the Fermi level at 5.431. So on the scale with that constant, which isn't the photon's energy, the transitions begin at 318.746 eV. This site stands for As1.

A hole in Te1's 1s shell, on a 4×4×3 mesh, with a net moment of 30 μB before it. The settings with the hole are below, and then the last cycles without it and with it.

```
ENCUT = 450
LREAL = Auto
NBANDS = 178
ISMEAR = 0
SIGMA = 0.1
ISPIN = 2
METAGGA = R2SCAN
ICORELEVEL = 2
CLNT = 4
CLN = 1
CLL = 0
CLZ = 1
NELECT = 295.0

       N       E                     dE             d eps       ncg     rms          rms(c)
DAV:  16    -0.832500051976E+03   -0.10756E-03   -0.67805E-04 21540   0.632E-02    0.553E-02
DAV:  17    -0.832500061592E+03   -0.96160E-05   -0.60664E-05 14820   0.306E-02
   1 F= -.83250006E+03 E0= -.83249538E+03  d E =-.936524E-02  mag=    29.9003
the core state eigenenergies are
  19-  1s -31735.8170  2s  -4885.2009  2p  -4390.8241  3s   -975.8786  3p   -813.9791
       3d   -569.3644  4s   -163.0744  4p   -112.3607  4d    -37.8038

       N       E                     dE             d eps       ncg     rms          rms(c)
DAV:  11    -0.237700977626E+03   -0.25037E-03   -0.57175E-04 22605   0.560E-02    0.583E-02
DAV:  12    -0.237700989279E+03   -0.11653E-04   -0.64917E-05 14310   0.264E-02
   1 F= -.23770099E+03 E0= -.23768421E+03  d E =-.335559E-01  mag=    29.6080
```

The transitions use 840 bands on a 5×4×4 mesh, and are amplified 4e+07 times. These are VASP's rows round the strongest, with the energy in eV on its own scale and ε₂ along xx, yy and zz, cut of the off-diagonal columns, which aren't used:

```
  31627.583200952195      1.123603207806      0.178527194581      0.303830976053
  31627.608169735573      1.376859512139      0.192446172181      0.302342234557
  31627.633138518951      1.780756907642      0.193641373997      0.288381433023
  31627.658107302330      2.469127823204      0.182533681153      0.287977960127
  31627.683076085708      3.421533253668      0.185900040194      0.315863271411
  31627.708044869087      4.400844347255      0.223704787474      0.362354629444
  31627.733013652465      4.989507951951      0.280204375206      0.402304085339
  31627.757982435844      4.834263592842      0.321738655209      0.407002892717
  31627.782951219222      4.193050143483      0.340023073523      0.375948236190
  31627.807920002600      3.561822004465      0.344633348032      0.337592936669
  31627.832888785979      2.954833861711      0.334807355166      0.309103499630
  31627.857857569357      2.225659478261      0.319185206919      0.288820765491
  31627.882826352736      1.516891201790      0.328564763016      0.288284013337
```

In the strongest row the mean of xx, yy and zz is 1.89, so before any further broadening σ = 31627.7 eV × (1.89/4e+07) × 1118 Å³/(ħc = 1973.3 eV Å) = 0.0847 Mb, as 1 Å² is 100 Mb. The table's scale differs from the bands' by a constant, and on theirs that row is at 6.43 eV.

With the PAW file's arbitrary constant, the hole changes the energy by (-237.684) − (-832.495) = 594.811 eV, and the lowest empty level is at 5.646 eV, with the Fermi level at 5.682. So on the scale with that constant, which isn't the photon's energy, the transitions begin at 594.775 eV. This site stands for Te1.

A hole in Te2's 1s shell, on a 4×4×3 mesh, with a net moment of 30 μB before it. The settings with the hole are below, and then the last cycles without it and with it.

```
ENCUT = 450
LREAL = Auto
NBANDS = 178
ISMEAR = 0
SIGMA = 0.1
ISPIN = 2
METAGGA = R2SCAN
ICORELEVEL = 2
CLNT = 4
CLN = 1
CLL = 0
CLZ = 1
NELECT = 295.0

       N       E                     dE             d eps       ncg     rms          rms(c)
DAV:  16    -0.832497519591E+03   -0.10784E-03   -0.67189E-04 21645   0.628E-02    0.553E-02
DAV:  17    -0.832497529309E+03   -0.97187E-05   -0.58077E-05 14490   0.300E-02
   1 F= -.83249753E+03 E0= -.83249285E+03  d E =-.936730E-02  mag=    29.9002
the core state eigenenergies are
  19-  1s -31735.5397  2s  -4884.9274  2p  -4390.5504  3s   -975.6037  3p   -813.7042
       3d   -569.0900  4s   -162.7943  4p   -112.0800  4d    -37.5231

       N       E                     dE             d eps       ncg     rms          rms(c)
DAV:  13    -0.237989466803E+03   -0.52115E-04   -0.76224E-05 15675   0.236E-02    0.226E-02
DAV:  14    -0.237989479513E+03   -0.12709E-04   -0.13916E-05 11700   0.123E-02
   1 F= -.23798948E+03 E0= -.23797328E+03  d E =-.324085E-01  mag=    29.6122
```

The transitions use 840 bands on a 5×4×4 mesh, and are amplified 4e+07 times. These are VASP's rows round the strongest, with the energy in eV on its own scale and ε₂ along xx, yy and zz, cut of the off-diagonal columns, which aren't used:

```
  31627.586586825208      0.123650054909      1.051984802893      0.950406817994
  31627.611556619144      0.143225503633      1.064450413059      1.156547978190
  31627.636526413084      0.162606772034      1.046863767011      1.337911781673
  31627.661496207020      0.179072058550      1.074848548697      1.490356080441
  31627.686466000956      0.190235000586      1.195894695972      1.619069306449
  31627.711435794896      0.192393154452      1.403678623411      1.673976146455
  31627.736405588832      0.184132922009      1.591304675040      1.588822629445
  31627.761375382768      0.166379924522      1.600911822847      1.392462958059
  31627.786345176704      0.142341359502      1.400593228682      1.196316960290
  31627.811314970644      0.119309157048      1.110241444767      1.078279567784
  31627.836284764580      0.106148723961      0.854554650608      1.046112913960
  31627.861254558517      0.104575222770      0.674267400572      1.043602097938
  31627.886224352453      0.105357329573      0.542357562082      0.997100237982
```

In the strongest row the mean of xx, yy and zz is 1.12, so before any further broadening σ = 31627.7 eV × (1.12/4e+07) × 1118 Å³/(ħc = 1973.3 eV Å) = 0.0502 Mb, as 1 Å² is 100 Mb. The table's scale differs from the bands' by a constant, and on theirs that row is at 6.44 eV.

With the PAW file's arbitrary constant, the hole changes the energy by (-237.973) − (-832.493) = 594.520 eV, and the lowest empty level is at 5.668 eV, with the Fermi level at 5.706. So on the scale with that constant, which isn't the photon's energy, the transitions begin at 594.481 eV. This site stands for Te2.

A hole in Te3's 1s shell, on a 4×4×3 mesh, with a net moment of 30 μB before it. The settings with the hole are below, and then the last cycles without it and with it.

```
ENCUT = 450
LREAL = Auto
NBANDS = 178
ISMEAR = 0
SIGMA = 0.1
ISPIN = 2
METAGGA = R2SCAN
ICORELEVEL = 2
CLNT = 4
CLN = 1
CLL = 0
CLZ = 1
NELECT = 295.0

       N       E                     dE             d eps       ncg     rms          rms(c)
DAV:  16    -0.832498918432E+03   -0.10411E-03   -0.66450E-04 21645   0.624E-02    0.539E-02
DAV:  17    -0.832498928134E+03   -0.97027E-05   -0.56701E-05 14235   0.297E-02
   1 F= -.83249893E+03 E0= -.83249424E+03  d E =-.936650E-02  mag=    29.9001
the core state eigenenergies are
  19-  1s -31736.1099  2s  -4885.4916  2p  -4391.1152  3s   -976.1641  3p   -814.2646
       3d   -569.6504  4s   -163.3511  4p   -112.6366  4d    -38.0767

       N       E                     dE             d eps       ncg     rms          rms(c)
DAV:  12    -0.237553973073E+03   -0.11632E-03   -0.35811E-04 22335   0.406E-02    0.354E-02
DAV:  13    -0.237553984405E+03   -0.11331E-04   -0.48709E-05 13545   0.170E-02
   1 F= -.23755398E+03 E0= -.23753742E+03  d E =-.331310E-01  mag=    29.2305
```

The transitions use 840 bands on a 5×4×4 mesh, and are amplified 4e+07 times. These are VASP's rows round the strongest, with the energy in eV on its own scale and ε₂ along xx, yy and zz, cut of the off-diagonal columns, which aren't used:

```
  31626.690948464529      0.012149505884      0.265557355290      1.111764575082
  31626.715917300120      0.012689251362      0.442379820837      1.068392315794
  31626.740886135711      0.014972166968      0.798984136112      1.133779210179
  31626.765854971305      0.018539048431      1.329933106197      1.273330220443
  31626.790823806896      0.023410383399      1.991357491812      1.389553635298
  31626.815792642486      0.027592835205      2.612897264850      1.411993460013
  31626.840761478077      0.027957053356      2.919872765826      1.340593582900
  31626.865730313672      0.024840461413      2.791534851071      1.212946406048
  31626.890699149262      0.021032680652      2.411034292509      1.059552140007
  31626.915667984853      0.017393014201      2.088056700049      0.899005709778
  31626.940636820444      0.013968739282      1.992562315989      0.772991273849
  31626.965605656038      0.012299341101      2.132553737488      0.735210394891
  31626.990574491629      0.013508846692      2.350222323679      0.752019815590
```

In the strongest row the mean of xx, yy and zz is 1.43, so before any further broadening σ = 31626.8 eV × (1.43/4e+07) × 1118 Å³/(ħc = 1973.3 eV Å) = 0.064 Mb, as 1 Å² is 100 Mb. The table's scale differs from the bands' by a constant, and on theirs that row is at 5.54 eV.

With the PAW file's arbitrary constant, the hole changes the energy by (-237.537) − (-832.494) = 594.957 eV, and the lowest empty level is at 5.425 eV, with the Fermi level at 5.429. So on the scale with that constant, which isn't the photon's energy, the transitions begin at 594.953 eV. This site stands for Te3.

A hole in Te4's 1s shell, on a 4×4×3 mesh, with a net moment of 30 μB before it. The settings with the hole are below, and then the last cycles without it and with it.

```
ENCUT = 450
LREAL = Auto
NBANDS = 178
ISMEAR = 0
SIGMA = 0.1
ISPIN = 2
METAGGA = R2SCAN
ICORELEVEL = 2
CLNT = 4
CLN = 1
CLL = 0
CLZ = 1
NELECT = 295.0

       N       E                     dE             d eps       ncg     rms          rms(c)
DAV:  16    -0.832500521639E+03   -0.11252E-03   -0.67448E-04 21435   0.623E-02    0.554E-02
DAV:  17    -0.832500531600E+03   -0.99608E-05   -0.61276E-05 15165   0.309E-02
   1 F= -.83250053E+03 E0= -.83249585E+03  d E =-.936601E-02  mag=    29.9004
the core state eigenenergies are
  19-  1s -31736.2763  2s  -4885.6388  2p  -4391.2646  3s   -976.2944  3p   -814.3949
       3d   -569.7814  4s   -163.4595  4p   -112.7435  4d    -38.1721

       N       E                     dE             d eps       ncg     rms          rms(c)
DAV:  12    -0.237243735160E+03   -0.45295E-04   -0.17020E-04 19095   0.319E-02    0.464E-02
DAV:  13    -0.237243760621E+03   -0.25461E-04   -0.58888E-05 14820   0.162E-02
   1 F= -.23724376E+03 E0= -.23722882E+03  d E =-.298813E-01  mag=    29.2565
```

The transitions use 840 bands on a 5×4×4 mesh, and are amplified 4e+07 times. These are VASP's rows round the strongest, with the energy in eV on its own scale and ε₂ along xx, yy and zz, cut of the off-diagonal columns, which aren't used:

```
  31626.963622149866      0.227966019286      2.351174588423      2.452289442075
  31626.988589001914      0.217420852046      2.093996378879      2.546202335568
  31627.013555853962      0.231431834383      1.852273709332      2.800330818209
  31627.038522706014      0.253669167882      1.858368967573      2.992407166969
  31627.063489558062      0.259504300707      2.230521173144      2.931469939168
  31627.088456410111      0.248277142176      2.810781767628      2.702780504074
  31627.113423262159      0.229721818516      3.211961944954      2.461479979939
  31627.138390114211      0.204730989184      3.065714935108      2.225341819683
  31627.163356966259      0.178598392637      2.413512240679      2.019412671457
  31627.188323818307      0.166590704967      1.691237636293      1.981144005161
  31627.213290670359      0.172533704434      1.249127482115      2.134562471188
  31627.238257522407      0.183479197846      1.147189726401      2.263910887559
  31627.263224374456      0.186105592510      1.284688973997      2.162420304007
```

In the strongest row the mean of xx, yy and zz is 1.97, so before any further broadening σ = 31627.1 eV × (1.97/4e+07) × 1118 Å³/(ħc = 1973.3 eV Å) = 0.0881 Mb, as 1 Å² is 100 Mb. The table's scale differs from the bands' by a constant, and on theirs that row is at 5.81 eV.

With the PAW file's arbitrary constant, the hole changes the energy by (-237.229) − (-832.496) = 595.267 eV, and the lowest empty level is at 5.515 eV, with the Fermi level at 5.526. So on the scale with that constant, which isn't the photon's energy, the transitions begin at 595.257 eV. This site stands for Te4.

### Te3As2, a competing phase

Within 0.02 Å its space group is C2/m, and its cell of 10 atoms has these vectors in Å, which fix x, y and z: a₁ = (0.0000, -4.0194, 0.0000); a₂ = (-7.3793, 2.0097, -0.0308); a₃ = (0.8593, 0.0000, -9.9341). Each atom's number in VASP's tables for this cell (a supercell has its own), its site and its fractional coordinates are:

(This output is printed above, under “Field gradients and hyperfine fields at the nuclei of MnAsTe4F, polymorph S1”.)

(This table is printed above, under “Field gradients and hyperfine fields at the nuclei of MnAsTe4F, polymorph S1”.)

Its holes are made in a supercell of 50 atoms, in which a hole's images lie at least 12.1 Å away. The electron leaves the cell, whose charge a uniform background cancels.

With this electronic permittivity, from r²SCAN for independent particles, the images' energy is 0.057 eV.

(This output is printed above, under “Core-level photoemission of MnAsTe4F, polymorph S1”.)

A hole in As1's 1s shell, on a 2×2×2 mesh. The settings with the hole are below, and then the last cycles without it and with it.

```
ENCUT = 450
LREAL = Auto
NBANDS = 148
ISMEAR = 0
SIGMA = 0.03
METAGGA = R2SCAN
ICORELEVEL = 2
CLNT = 1
CLN = 1
CLL = 0
CLZ = 1
NELECT = 280.0

       N       E                     dE             d eps       ncg     rms          rms(c)
DAV:   6    -0.105644964968E+04    0.88095E-04   -0.62621E-04  2955   0.501E-02    0.183E-01
DAV:   7    -0.105644965295E+04   -0.32691E-05   -0.19985E-04  2025   0.285E-02
   1 F= -.10564497E+04 E0= -.10564497E+04  d E =-.484119E-17
the core state eigenenergies are
   1-  1s -11780.9051  2s  -1501.4480  2p  -1319.7675  3s   -191.1202  3p   -133.7051
       3d    -38.6744

       N       E                     dE             d eps       ncg     rms          rms(c)
DAV:  13    -0.742883125117E+03   -0.10903E-03   -0.13482E-03  3090   0.765E-02    0.106E-01
DAV:  14    -0.742883114648E+03    0.10469E-04   -0.33293E-04  2640   0.395E-02
   1 F= -.74288311E+03 E0= -.74288311E+03  d E =-.145477E-13
```

The transitions use 1020 bands on a 3×3×3 mesh, and are amplified 5e+06 times. These are VASP's rows round the strongest, with the energy in eV on its own scale and ε₂ along xx, yy and zz, cut of the off-diagonal columns, which aren't used:

```
  11723.799185474851      0.346495450605      2.157382398090      2.423278037449
  11723.823299116173      0.372623172388      3.098172163539      1.804631023797
  11723.847412757495      0.423823841063      4.152953450933      1.134002003043
  11723.871526398820      0.534735424289      5.355537867615      0.676982825838
  11723.895640040142      0.765650959212      6.300456386329      0.471536541719
  11723.919753681464      1.325749477408      6.577925177259      0.460936019821
  11723.943867322787      2.329222342255      6.003989264915      0.505458274807
  11723.967980964109      3.377732574450      4.647460741610      0.485375704844
  11723.992094605432      3.816297408421      3.122696832619      0.399298137457
  11724.016208246754      3.364559121709      2.116317882634      0.294422990561
  11724.040321888078      2.332606553726      1.583760036944      0.203602344646
  11724.064435529401      1.503893571424      1.100713869273      0.176324064408
  11724.088549170723      1.579019261970      0.631231934530      0.254237055154
```

In the strongest row the mean of xx, yy and zz is 2.95, so before any further broadening σ = 11723.9 eV × (2.95/5e+06) × 1474 Å³/(ħc = 1973.3 eV Å) = 0.516 Mb, as 1 Å² is 100 Mb. The table's scale differs from the bands' by a constant, and on theirs that row is at 5.85 eV.

With the PAW file's arbitrary constant, the hole changes the energy by (-742.883) − (-1056.450) = 313.567 eV, and the lowest empty level is at 5.471 eV. So on the scale with that constant, which isn't the photon's energy, the transitions begin at 319.037 eV. This site stands for As1.

A hole in As2's 1s shell, on a 2×2×2 mesh. The settings with the hole are below, and then the last cycles without it and with it.

```
ENCUT = 450
LREAL = Auto
NBANDS = 148
ISMEAR = 0
SIGMA = 0.03
METAGGA = R2SCAN
ICORELEVEL = 2
CLNT = 1
CLN = 1
CLL = 0
CLZ = 1
NELECT = 280.0

       N       E                     dE             d eps       ncg     rms          rms(c)
DAV:   6    -0.105645216423E+04    0.89877E-04   -0.64181E-04  2970   0.506E-02    0.184E-01
DAV:   7    -0.105645216802E+04   -0.37912E-05   -0.19922E-04  2025   0.285E-02
   1 F= -.10564522E+04 E0= -.10564522E+04  d E =-.518841E-17
the core state eigenenergies are
   1-  1s -11780.8573  2s  -1501.3914  2p  -1319.7112  3s   -191.0887  3p   -133.6750
       3d    -38.6450

       N       E                     dE             d eps       ncg     rms          rms(c)
DAV:  12    -0.742929862105E+03    0.63080E-04   -0.25269E-04  2490   0.323E-02    0.148E-01
DAV:  13    -0.742929911350E+03   -0.49245E-04   -0.44531E-04  2850   0.460E-02
   1 F= -.74292991E+03 E0= -.74292991E+03  d E =-.686452E-19
```

The transitions use 1020 bands on a 3×3×3 mesh, and are amplified 5e+06 times. These are VASP's rows round the strongest, with the energy in eV on its own scale and ε₂ along xx, yy and zz, cut of the off-diagonal columns, which aren't used:

```
  11723.810613650343      0.494296982726      0.936909895623      1.762338971661
  11723.834727031894      0.980271367810      1.344354856371      2.600485421290
  11723.858840413444      1.642148719518      1.565733420884      3.307419447047
  11723.882953794993      2.256116054093      1.927723676026      3.913268945586
  11723.907067176544      2.650769579727      2.909067928588      4.140037205268
  11723.931180558095      2.975162885056      4.508170218104      3.768234923808
  11723.955293939645      3.178138558988      5.694214908803      3.061682022260
  11723.979407321194      2.818956075691      5.249129925937      2.243244746132
  11724.003520702745      1.911843353335      3.482157822113      1.405931343414
  11724.027634084296      1.032606727029      1.847049948479      0.832547400804
  11724.051747465846      0.577939750493      1.254355510403      0.753448076663
  11724.075860847397      0.552295046701      1.658375720860      1.078801200719
  11724.099974228946      0.773060439142      2.372973155954      1.464028516242
```

In the strongest row the mean of xx, yy and zz is 3.98, so before any further broadening σ = 11724.0 eV × (3.98/5e+06) × 1474 Å³/(ħc = 1973.3 eV Å) = 0.697 Mb, as 1 Å² is 100 Mb. The table's scale differs from the bands' by a constant, and on theirs that row is at 5.86 eV.

With the PAW file's arbitrary constant, the hole changes the energy by (-742.930) − (-1056.452) = 313.522 eV, and the lowest empty level is at 5.596 eV. So on the scale with that constant, which isn't the photon's energy, the transitions begin at 319.119 eV. This site stands for As2.

A hole in Te1's 1s shell, on a 2×2×2 mesh. The settings with the hole are below, and then the last cycles without it and with it.

```
ENCUT = 450
LREAL = Auto
NBANDS = 148
ISMEAR = 0
SIGMA = 0.03
METAGGA = R2SCAN
ICORELEVEL = 2
CLNT = 2
CLN = 1
CLL = 0
CLZ = 1
NELECT = 280.0

       N       E                     dE             d eps       ncg     rms          rms(c)
DAV:   6    -0.105645260323E+04    0.12704E-03   -0.10418E-03  3060   0.621E-02    0.152E-01
DAV:   7    -0.105645262842E+04   -0.25190E-04   -0.22853E-04  2250   0.310E-02
   1 F= -.10564526E+04 E0= -.10564526E+04  d E =-.219611E-16
the core state eigenenergies are
  21-  1s -31735.9903  2s  -4885.3700  2p  -4390.9939  3s   -976.0375  3p   -814.1381
       3d   -569.5244  4s   -163.2150  4p   -112.4995  4d    -37.9369

       N       E                     dE             d eps       ncg     rms          rms(c)
DAV:  13    -0.467072579932E+03   -0.98999E-04   -0.18656E-04  2295   0.409E-02    0.531E-02
DAV:  14    -0.467072574975E+03    0.49565E-05   -0.12048E-04  2115   0.366E-02
   1 F= -.46707257E+03 E0= -.46707257E+03  d E =-.257256E-19
```

The transitions use 1020 bands on a 3×3×3 mesh, and are amplified 4e+07 times. These are VASP's rows round the strongest, with the energy in eV on its own scale and ε₂ along xx, yy and zz, cut of the off-diagonal columns, which aren't used:

```
  31627.125147252471      0.397638889876      0.207359152371      0.780018058345
  31627.149759806860      0.351755664371      0.471274546330      0.799351084367
  31627.174372361249      0.296438496500      0.854987231182      0.737348759427
  31627.198984915638      0.302220756034      1.290386355908      0.684704958729
  31627.223597470027      0.384370468792      1.710639655719      0.713930851516
  31627.248210024416      0.491117871386      1.986696089589      0.818802907604
  31627.272822578805      0.514107557834      2.062685084876      0.860052550047
  31627.297435133194      0.419824554581      2.150888091696      0.752853943317
  31627.322047687587      0.299084069034      2.360588632333      0.595093212715
  31627.346660241976      0.239582715303      2.503802234561      0.516793952445
  31627.371272796365      0.247514604302      2.518655826018      0.538548720869
  31627.395885350754      0.265347422800      2.465574032684      0.572276194283
  31627.420497905143      0.242289483813      2.180766395946      0.521196789397
```

In the strongest row the mean of xx, yy and zz is 1.15, so before any further broadening σ = 31627.3 eV × (1.15/4e+07) × 1474 Å³/(ħc = 1973.3 eV Å) = 0.0677 Mb, as 1 Å² is 100 Mb. The table's scale differs from the bands' by a constant, and on theirs that row is at 5.97 eV.

With the PAW file's arbitrary constant, the hole changes the energy by (-467.073) − (-1056.453) = 589.380 eV, and the lowest empty level is at 5.656 eV. So on the scale with that constant, which isn't the photon's energy, the transitions begin at 595.036 eV. This site stands for Te1.

A hole in Te3's 1s shell, on a 2×2×2 mesh. The settings with the hole are below, and then the last cycles without it and with it.

```
ENCUT = 450
LREAL = Auto
NBANDS = 148
ISMEAR = 0
SIGMA = 0.03
METAGGA = R2SCAN
ICORELEVEL = 2
CLNT = 2
CLN = 1
CLL = 0
CLZ = 1
NELECT = 280.0

       N       E                     dE             d eps       ncg     rms          rms(c)
DAV:   6    -0.105645221051E+04    0.11117E-03   -0.98232E-04  3045   0.609E-02    0.139E-01
DAV:   7    -0.105645223263E+04   -0.22119E-04   -0.21645E-04  2160   0.304E-02
   1 F= -.10564522E+04 E0= -.10564522E+04  d E =-.338629E-17
the core state eigenenergies are
  21-  1s -31735.8115  2s  -4885.1941  2p  -4390.8176  3s   -975.8659  3p   -813.9664
       3d   -569.3524  4s   -163.0507  4p   -112.3359  4d    -37.7764

       N       E                     dE             d eps       ncg     rms          rms(c)
DAV:  14    -0.467291855699E+03    0.75832E-04   -0.89533E-04  2970   0.479E-02    0.587E-02
DAV:  15    -0.467291881843E+03   -0.26144E-04   -0.17970E-04  2280   0.264E-02
   1 F= -.46729188E+03 E0= -.46729188E+03  d E =-.573240E-12
```

The transitions use 1020 bands on a 3×3×3 mesh, and are amplified 4e+07 times. These are VASP's rows round the strongest, with the energy in eV on its own scale and ε₂ along xx, yy and zz, cut of the off-diagonal columns, which aren't used:

```
  31627.305796724075      0.378244507105      0.464630742949      0.563070289621
  31627.330408578608      0.426249810937      0.602666964728      0.585638099764
  31627.355020433137      0.417760298441      0.698267962433      0.581127907937
  31627.379632287666      0.354644436203      0.797846470826      0.563802159141
  31627.404244142199      0.284169520625      0.963782299369      0.542359866780
  31627.428855996728      0.246289720330      1.151732058243      0.529858615611
  31627.453467851257      0.251139751974      1.232968653225      0.530201441545
  31627.478079705790      0.278908836056      1.128467298316      0.524930488557
  31627.502691560319      0.281132436695      0.867543317699      0.469249661550
  31627.527303414849      0.245625991552      0.561477477406      0.360889332016
  31627.551915269381      0.230067185995      0.360433107876      0.289392819870
  31627.576527123911      0.273816024757      0.349771089438      0.316799614021
  31627.601138978440      0.338215194258      0.467071013755      0.390722150013
```

In the strongest row the mean of xx, yy and zz is 0.671, so before any further broadening σ = 31627.5 eV × (0.671/4e+07) × 1474 Å³/(ħc = 1973.3 eV Å) = 0.0397 Mb, as 1 Å² is 100 Mb. The table's scale differs from the bands' by a constant, and on theirs that row is at 6.15 eV.

With the PAW file's arbitrary constant, the hole changes the energy by (-467.292) − (-1056.452) = 589.160 eV, and the lowest empty level is at 5.710 eV. So on the scale with that constant, which isn't the photon's energy, the transitions begin at 594.871 eV. This site stands for Te2, Te3.

### Te, a competing phase

Within 0.02 Å its space group is P3221, and its cell of 3 atoms has these vectors in Å, which fix x, y and z: a₁ = (4.4850, 0.0000, 0.0000); a₂ = (-2.2425, 3.8841, 0.0000); a₃ = (0.0000, 0.0000, 5.9453). Each atom's number in VASP's tables for this cell (a supercell has its own), its site and its fractional coordinates are:

```
  1 Te1   0.00000 0.26439 0.33333
  2 Te1   0.26439 0.00000 0.66667
  3 Te1   0.73561 0.73561 0.00000
```

| Site | Atoms in the cell | Neighbours (within 1.2 times either atom's nearest, as they are or scaled by covalent radii, with no atom but hydrogen between; a cation among anions lists only those) |
| --- | --- | --- |
| Te1 | 3 | 2 Te at 2.85 Å |

Its holes are made in a supercell of 36 atoms, in which a hole's images lie at least 10.8 Å away. The electron leaves the cell, whose charge a uniform background cancels.

With this electronic permittivity, from r²SCAN for independent particles, the images' energy is 0.048 eV.

```
  frequency dependent      REAL DIELECTRIC FUNCTION (independent particle, no local field effects) density-density
     E(ev)        X           Y           Z
  ------------------------------------------------
    0.000000   38.636081   38.636081   42.075642
```

Only the diagonal is shown and used.

A hole in Te1's 1s shell, on a 2×2×2 mesh. The settings with the hole are below, and then the last cycles without it and with it.

```
ENCUT = 450
LREAL = Auto
NBANDS = 116
ISMEAR = 0
SIGMA = 0.03
METAGGA = R2SCAN
ICORELEVEL = 2
CLNT = 1
CLN = 1
CLL = 0
CLZ = 1
NELECT = 216.0

       N       E                     dE             d eps       ncg     rms          rms(c)
DAV:   5    -0.914723195766E+03    0.76996E-04   -0.13859E-03  2175   0.849E-02    0.199E-01
DAV:   6    -0.914723204518E+03   -0.87522E-05   -0.91775E-05  1440   0.246E-02
   1 F= -.91472320E+03 E0= -.91472320E+03  d E =-.478919E-15
the core state eigenenergies are
   1-  1s -31735.9800  2s  -4885.3511  2p  -4390.9761  3s   -976.0107  3p   -814.1112
       3d   -569.4979  4s   -163.1786  4p   -112.4626  4d    -37.8952

       N       E                     dE             d eps       ncg     rms          rms(c)
DAV:  12    -0.325359292927E+03   -0.17241E-03   -0.15102E-03  2310   0.781E-02    0.226E-01
DAV:  13    -0.325359298058E+03   -0.51302E-05   -0.11807E-04  1890   0.259E-02
   1 F= -.32535930E+03 E0= -.32535930E+03  d E =-.132974E-14
```

The transitions use 840 bands on a 3×3×3 mesh, and are amplified 4e+07 times. These are VASP's rows round the strongest, with the energy in eV on its own scale and ε₂ along xx, yy and zz, cut of the off-diagonal columns, which aren't used:

```
  31627.120090154214      0.004877402614      0.011635125743      0.000417753088
  31627.144697507454      0.036734243475      0.086937881968      0.003483282756
  31627.169304860694      0.175706827958      0.414108994092      0.018570122822
  31627.193912213930      0.543256448269      1.287328644617      0.064587793523
  31627.218519567170      1.118892903302      2.715366521203      0.151949731834
  31627.243126920410      1.612219580063      4.111343565270      0.259649806819
  31627.267734273650      1.754237674583      4.789485437206      0.366546837656
  31627.292341626890      1.601370605438      4.614691226251      0.488863124035
  31627.316948980129      1.339012716012      3.866712740102      0.650224613219
  31627.341556333366      1.040004022099      2.829530351402      0.976599563761
  31627.366163686605      0.806515719447      1.854842301529      1.819429007607
  31627.390771039845      0.770918188758      1.264080468770      3.304743064421
  31627.415378393085      0.833780869775      1.012770249866      4.733063265717
```

In the strongest row the mean of xx, yy and zz is 2.3, so before any further broadening σ = 31627.3 eV × (2.3/4e+07) × 1243 Å³/(ħc = 1973.3 eV Å) = 0.115 Mb, as 1 Å² is 100 Mb. The table's scale differs from the bands' by a constant, and on theirs that row is at 5.97 eV.

With the PAW file's arbitrary constant, the hole changes the energy by (-325.359) − (-914.723) = 589.364 eV, and the lowest empty level is at 5.929 eV. So on the scale with that constant, which isn't the photon's energy, the transitions begin at 595.293 eV. This site stands for Te1.

### MnF2, a competing phase

Within 0.02 Å its space group is P42/mnm, and its cell of 6 atoms has these vectors in Å, which fix x, y and z: a₁ = (0.0000, 0.0000, 3.3075); a₂ = (4.8488, 0.0000, 0.0000); a₃ = (0.0000, 4.8488, 0.0000). Each atom's number in VASP's tables for this cell (a supercell has its own), its site and its fractional coordinates are:

```
  1 F1    0.00000 0.19496 0.19496
  2 F1    0.50000 0.30504 0.69496
  3 F1    0.00000 0.80504 0.80504
  4 F1    0.50000 0.69496 0.30504
  5 Mn1   0.50000 0.00000 0.00000
  6 Mn1   0.00000 0.50000 0.50000
```

| Site | Atoms in the cell | Neighbours (within 1.2 times either atom's nearest, as they are or scaled by covalent radii, with no atom but hydrogen between; a cation among anions lists only those) |
| --- | --- | --- |
| F1 | 4 | 3 Mn at 2.09–2.13 Å |
| Mn1 | 2 | 6 F at 2.09–2.13 Å |

Its holes are made in a supercell of 48 atoms, in which a hole's images lie at least 9.5 Å away. The electron leaves the cell, whose charge a uniform background cancels.

With this electronic permittivity, from r²SCAN for independent particles, the images' energy is 1.034 eV.

(This output is printed above, under “Core-level photoemission of MnAsTe4F, polymorph S1”.)

A hole in F1's 1s shell, on a 3×3×3 mesh, with a net moment of 80 μB before it. The net moment is held, since making a hole flips no spin. The settings with the hole are below, and then the last cycles without it and with it.

(This output is printed above, under “Core-level photoemission of MnAsTe4F, polymorph S1”.)

The transitions use 660 bands on a 4×3×3 mesh, and are amplified 20000 times. These are VASP's rows round the strongest, with the energy in eV on its own scale and ε₂ along xx, yy and zz, cut of the off-diagonal columns, which aren't used:

```
    669.510470821778      0.137931941766      0.137931941766      0.148420050940
    669.537631916545      0.111140031696      0.111140031696      0.307825175378
    669.564793011312      0.092691946170      0.092691946170      0.835986075830
    669.591954106079      0.186737985719      0.186737985719      1.872115939615
    669.619115200846      0.564687397508      0.564687397508      2.968766085328
    669.646276295613      1.266525792112      1.266525792112      3.286786465820
    669.673437390379      1.831908395054      1.831908395054      2.599809794670
    669.700598485146      1.709343511400      1.709343511400      1.551875051481
    669.727759579913      1.071657188428      1.071657188428      0.798420655924
    669.754920674680      0.495219079939      0.495219079939      0.476137508473
    669.782081769447      0.225947653734      0.225947653734      0.385867860611
    669.809242864214      0.162347186757      0.162347186757      0.310442033619
    669.836403958981      0.182681379614      0.182681379614      0.208814291963
```

In the strongest row the mean of xx, yy and zz is 2.09, so before any further broadening σ = 669.7 eV × (2.09/20000) × 622 Å³/(ħc = 1973.3 eV Å) = 2.2 Mb, as 1 Å² is 100 Mb. The table's scale differs from the bands' by a constant, and on theirs that row is at 6.29 eV.

With the PAW file's arbitrary constant, the hole changes the energy by (-653.172) − (-475.108) = -178.064 eV, and the lowest empty level is at 4.554 eV. So on the scale with that constant, which isn't the photon's energy, the transitions begin at -173.509 eV. This site stands for F1.

A hole in Mn1's 1s shell, on a 3×3×3 mesh, with a net moment of 80 μB before it. The atom's own moment goes from 4.24 to 4.17 μB. The net moment is held, since making a hole flips no spin. The settings with the hole are below, and then the last cycles without it and with it.

```
ENCUT = 450
LREAL = Auto
NBANDS = 265
ISMEAR = 0
SIGMA = 0.1
ISPIN = 2
NELECT = 434.0
METAGGA = R2SCAN
ICORELEVEL = 2
CLNT = 2
CLN = 1
CLL = 0
CLZ = 1
NUPDOWN = 80

       N       E                     dE             d eps       ncg     rms          rms(c)
DAV:  17    -0.476777251365E+03   -0.73272E-04   -0.15246E-04  8440   0.617E-02    0.609E-02
DAV:  18    -0.476777254410E+03   -0.30450E-05   -0.29728E-04  7820   0.522E-02
   1 F= -.47677725E+03 E0= -.47677725E+03  d E =-.206521E-21  mag=    79.9999
the core state eigenenergies are
  33-  1s  -6470.9912  2s   -749.4546  2p   -636.6050

       N       E                     dE             d eps       ncg     rms          rms(c)
DAV:  12    -0.714883981153E+03   -0.31635E-03   -0.58190E-04 11065   0.257E-01    0.781E-02
DAV:  13    -0.714883955603E+03    0.25550E-04   -0.12468E-04  7195   0.868E-02
   1 F= -.71488396E+03 E0= -.71488396E+03  d E =-.228617E-15  mag=    80.0000
```

The transitions use 660 bands on a 4×3×3 mesh, and are amplified 2e+06 times. These are VASP's rows round the strongest, with the energy in eV on its own scale and ε₂ along xx, yy and zz, cut of the off-diagonal columns, which aren't used:

```
   6436.021957442351      1.050254896945      1.050254896945      0.829977731362
   6436.049078979363      0.610964031475      0.610964031475      0.400705325049
   6436.076200516374      0.507938287104      0.507938287104      0.346785616672
   6436.103322053385      0.752585695845      0.752585695845      0.834797744076
   6436.130443590397      1.077006533339      1.077006533339      1.790195818636
   6436.157565127408      1.266913060325      1.266913060325      2.532480303100
   6436.184686664420      1.278224903148      1.278224903148      2.532567714552
   6436.211808201431      1.114219668871      1.114219668871      2.100592559852
   6436.238929738442      0.858290669551      0.858290669551      1.564775576588
   6436.266051275454      0.793602808730      0.793602808730      1.189020835607
   6436.293172812465      1.070080917150      1.070080917150      1.247799990318
   6436.320294349476      1.350817799032      1.350817799032      1.516847843629
   6436.347415886488      1.217213668647      1.217213668647      1.512039481746
```

In the strongest row the mean of xx, yy and zz is 1.7, so before any further broadening σ = 6436.2 eV × (1.7/2e+06) × 622 Å³/(ħc = 1973.3 eV Å) = 0.172 Mb, as 1 Å² is 100 Mb. The table's scale differs from the bands' by a constant, and on theirs that row is at 13.35 eV.

With the PAW file's arbitrary constant, the hole changes the energy by (-714.884) − (-476.777) = -238.107 eV, and the lowest empty level is at 0.031 eV. So on the scale with that constant, which isn't the photon's energy, the transitions begin at -238.076 eV. This site stands for Mn1.

### MnTe, a competing phase

Within 0.02 Å its space group is P63mc, and its cell of 4 atoms has these vectors in Å, which fix x, y and z: a₁ = (4.5232, 0.0000, 0.0000); a₂ = (-2.2616, 3.9172, 0.0000); a₃ = (0.0000, 0.0000, 7.2716). Each atom's number in VASP's tables for this cell (a supercell has its own), its site and its fractional coordinates are:

```
  1 Mn1   0.66667 0.33333 0.99671
  2 Mn1   0.33333 0.66667 0.49671
  3 Te1   0.66667 0.33333 0.61829
  4 Te1   0.33333 0.66667 0.11829
```

| Site | Atoms in the cell | Neighbours (within 1.2 times either atom's nearest, as they are or scaled by covalent radii, with no atom but hydrogen between; a cation among anions lists only those) |
| --- | --- | --- |
| Mn1 | 2 | 4 Te at 2.75–2.76 Å |
| Te1 | 2 | 4 Mn at 2.75–2.76 Å |

Its holes are made in a supercell of 32 atoms, in which a hole's images lie at least 10.7 Å away. The electron leaves the cell, whose charge a uniform background cancels.

With this electronic permittivity, from r²SCAN for independent particles, the images' energy is 0.314 eV.

```
  frequency dependent      REAL DIELECTRIC FUNCTION (independent particle, no local field effects) density-density
     E(ev)        X           Y           Z
  ------------------------------------------------
    0.000000    6.520980    6.520980    6.591680
```

Only the diagonal is shown and used.

A hole in Mn1's 1s shell, on a 3×3×3 mesh, with a net moment of 80 μB before it. The atom's own moment goes from 4.51 to 3.89 μB. The net moment is held, since making a hole flips no spin. The settings with the hole are below, and then the last cycles without it and with it.

```
ENCUT = 450
LREAL = Auto
NBANDS = 193
ISMEAR = 0
SIGMA = 0.1
ISPIN = 2
NELECT = 306.0
METAGGA = R2SCAN
ICORELEVEL = 2
CLNT = 1
CLN = 1
CLL = 0
CLZ = 1
NUPDOWN = 80

       N       E                     dE             d eps       ncg     rms          rms(c)
DAV:  17    -0.662751430646E+03   -0.62502E-04   -0.29980E-05  6405   0.622E-02    0.154E-02
DAV:  18    -0.662751420956E+03    0.96897E-05   -0.15485E-05  4740   0.359E-02
   1 F= -.66275142E+03 E0= -.66275142E+03  d E =-.545453E-09  mag=    80.0003
the core state eigenenergies are
   1-  1s  -6471.6640  2s   -750.3419  2p   -637.4785

       N       E                     dE             d eps       ncg     rms          rms(c)
DAV:  19    -0.902623050462E+03   -0.34739E-04   -0.89507E-05  7005   0.805E-02    0.471E-02
DAV:  20    -0.902623053786E+03   -0.33247E-05   -0.33818E-05  5490   0.401E-02
   1 F= -.90262305E+03 E0= -.90262305E+03  d E =-.376885E-12  mag=    80.0000
```

The transitions use 780 bands on a 3×3×3 mesh, and are amplified 2e+06 times. These are VASP's rows round the strongest, with the energy in eV on its own scale and ε₂ along xx, yy and zz, cut of the off-diagonal columns, which aren't used:

```
   6425.853585248844      0.000049950810      0.000040879524      0.000015722108
   6425.880311483439      0.000898946863      0.000763371910      0.000315863405
   6425.907037718034      0.009365561711      0.008232250775      0.003833365618
   6425.933763952629      0.056604392145      0.051438908534      0.028167456165
   6425.960490187224      0.198957196966      0.186910198629      0.124972254898
   6425.987216421820      0.407881282634      0.396407446277      0.332484914190
   6426.013942656415      0.489383061858      0.492355156933      0.525621246286
   6426.040668891010      0.344962138186      0.359081133723      0.489236902574
   6426.067395125605      0.143495506924      0.154077328048      0.266000755722
   6426.094121360200      0.035663774444      0.039240296758      0.084104414030
   6426.120847594795      0.006181780462      0.006871481773      0.015833071675
   6426.147573829389      0.002124822149      0.002302943694      0.002477043823
   6426.174300063984      0.001587810347      0.001681839120      0.000897717722
```

In the strongest row the mean of xx, yy and zz is 0.502, so before any further broadening σ = 6426.0 eV × (0.502/2e+06) × 1031 Å³/(ħc = 1973.3 eV Å) = 0.0843 Mb, as 1 Å² is 100 Mb. The table's scale differs from the bands' by a constant, and on theirs that row is at 3.18 eV.

With the PAW file's arbitrary constant, the hole changes the energy by (-902.623) − (-662.751) = -239.872 eV, and the lowest empty level is at 3.160 eV. So on the scale with that constant, which isn't the photon's energy, the transitions begin at -236.712 eV. This site stands for Mn1.

A hole in Te1's 1s shell, on a 3×3×3 mesh, with a net moment of 80 μB before it. The net moment is held, since making a hole flips no spin. The settings with the hole are below, and then the last cycles without it and with it.

```
ENCUT = 450
LREAL = Auto
NBANDS = 192
ISMEAR = 0
SIGMA = 0.03
ISPIN = 2
METAGGA = R2SCAN
ICORELEVEL = 2
CLNT = 2
CLN = 1
CLL = 0
CLZ = 1
NELECT = 304.0
NUPDOWN = 80

       N       E                     dE             d eps       ncg     rms          rms(c)
DAV:  16    -0.661137462107E+03   -0.32704E-03   -0.28549E-04  7845   0.452E-02    0.679E-02
DAV:  17    -0.661137460753E+03    0.13547E-05   -0.22920E-05  4785   0.163E-02
   1 F= -.66113746E+03 E0= -.66113746E+03  d E =-.165985E-17  mag=    80.0016
the core state eigenenergies are
  17-  1s -31736.4567  2s  -4885.8697  2p  -4391.4890  3s   -976.5795  3p   -814.6798
       3d   -570.0633  4s   -163.8203  4p   -113.1100  4d    -38.5734

       N       E                     dE             d eps       ncg     rms          rms(c)
DAV:  12    -0.706555476107E+02   -0.84841E-04   -0.37749E-04  8760   0.360E-02    0.869E-02
DAV:  13    -0.706555546470E+02   -0.70363E-05   -0.33491E-05  5880   0.155E-02
   1 F= -.70655555E+02 E0= -.70655555E+02  d E =-.635759E-17  mag=    80.0000
```

The transitions use 780 bands on a 3×3×3 mesh, and are amplified 4e+07 times. These are VASP's rows round the strongest, with the energy in eV on its own scale and ε₂ along xx, yy and zz, cut of the off-diagonal columns, which aren't used:

```
  31630.290670789880      0.455102357797      0.219107682316      0.182416534412
  31630.315648312047      0.519687470547      0.258681384561      0.208882274484
  31630.340625834215      0.528249381280      0.341238297923      0.282763698639
  31630.365603356378      0.503915519545      0.423317771849      0.394945830037
  31630.390580878546      0.454876816239      0.472319362936      0.491807272597
  31630.415558400709      0.439476094744      0.507179793412      0.539212308814
  31630.440535922877      0.468197537994      0.535030833839      0.534780452102
  31630.465513445040      0.446377166441      0.504650821063      0.488606137899
  31630.490490967208      0.366168738577      0.415261681655      0.427330392551
  31630.515468489375      0.334498871729      0.360423097689      0.382323074285
  31630.540446011539      0.397541213743      0.390897969327      0.370109816047
  31630.565423533706      0.478107450204      0.432336378075      0.374062464721
  31630.590401055870      0.482787530416      0.422196486354      0.357753014843
```

In the strongest row the mean of xx, yy and zz is 0.513, so before any further broadening σ = 31630.4 eV × (0.513/4e+07) × 1031 Å³/(ħc = 1973.3 eV Å) = 0.0212 Mb, as 1 Å² is 100 Mb. The table's scale differs from the bands' by a constant, and on theirs that row is at 9.14 eV.

With the PAW file's arbitrary constant, the hole changes the energy by (-70.656) − (-661.137) = 590.482 eV, and the lowest empty level is at 4.792 eV. So on the scale with that constant, which isn't the photon's energy, the transitions begin at 595.274 eV. This site stands for Te1.

### The spectra

Each is the mean over directions and sites, broadened by a Gaussian of 0.7 eV and a Lorentzian of 0.4 eV. Energies are counted from where the reference's curve first reaches half its greatest height. Two crystals' maxima need not be the same features. So the reference's whole curve is moved, in steps of 0.01 eV up to 4 either way, and scaled, until it fits the other best by least squares, leaving out the last 4 eV. The misfit is the root mean square of what is left, as a share of the curve's own, and the shift is given only where that is under 15%. Transitions are kept up to 20 eV above the lowest empty level, or until bands run out, so an edge with weak low states ends soon after its main peak. A charged cell's images would raise a tightly bound final state by their energy and lower a free one by as much, so they aren't corrected for. The error bar is the largest of the difference between two crystals' image energies, the fit's own uncertainty, taken as half the range of shifts whose misfit is within a tenth of the best, and the spectra's step of 0.05 eV.

#### F

The curves' zero, the half height of MnF2's, lies at -172.73 eV on the scale with the file's constant. The cross-sections are in Mb per atom.

| Energy (eV) | MnAsTe4F (S1) | MnF2 |
| --- | --- | --- |
| -5.45 | 0.00198 | 0.000602 |
| -5.20 | 0.00231 | 0.000691 |
| -4.95 | 0.00268 | 0.00115 |
| -4.70 | 0.00313 | 0.00149 |
| -4.45 | 0.00375 | 0.00181 |
| -4.20 | 0.00453 | 0.00212 |
| -3.95 | 0.00551 | 0.00253 |
| -3.70 | 0.00687 | 0.00308 |
| -3.45 | 0.00896 | 0.00371 |
| -3.20 | 0.0124 | 0.00435 |
| -2.95 | 0.0188 | 0.00516 |
| -2.70 | 0.0308 | 0.00615 |
| -2.45 | 0.0499 | 0.00751 |
| -2.20 | 0.0736 | 0.00921 |
| -1.95 | 0.0983 | 0.0114 |
| -1.70 | 0.127 | 0.0144 |
| -1.45 | 0.163 | 0.019 |
| -1.20 | 0.201 | 0.027 |
| -0.95 | 0.235 | 0.0433 |
| -0.70 | 0.275 | 0.0799 |
| -0.45 | 0.32 | 0.151 |
| -0.20 | 0.332 | 0.239 |
| +0.05 | 0.293 | 0.289 |
| +0.30 | 0.236 | 0.288 |
| +0.55 | 0.199 | 0.307 |
| +0.80 | 0.188 | 0.371 |
| +1.05 | 0.2 | 0.407 |
| +1.30 | 0.228 | 0.381 |
| +1.55 | 0.253 | 0.348 |
| +1.80 | 0.272 | 0.353 |
| +2.05 | 0.297 | 0.381 |
| +2.30 | 0.331 | 0.395 |
| +2.55 | 0.359 | 0.388 |
| +2.80 | 0.374 | 0.392 |
| +3.05 | 0.377 | 0.426 |
| +3.30 | 0.375 | 0.473 |
| +3.55 | 0.377 | 0.502 |
| +3.80 | 0.389 | 0.502 |
| +4.05 | 0.414 | 0.492 |
| +4.30 | 0.446 | 0.503 |
| +4.55 | 0.47 | 0.532 |
| +4.80 | 0.475 | 0.546 |
| +5.05 | 0.459 | 0.537 |
| +5.30 | 0.431 | 0.52 |
| +5.55 | 0.408 | 0.511 |
| +5.80 | 0.4 | 0.515 |
| +6.05 | 0.405 | 0.523 |
| +6.30 | 0.409 | 0.519 |
| +6.55 | 0.404 | 0.495 |
| +6.80 | 0.388 | 0.465 |
| +7.05 | 0.369 | 0.459 |
| +7.30 | 0.353 | 0.493 |
| +7.55 | 0.343 | 0.542 |
| +7.80 | 0.339 | 0.568 |
| +8.05 | 0.337 | 0.547 |
| +8.30 | 0.337 | 0.491 |
| +8.55 | 0.337 | 0.432 |
| +8.80 | 0.338 | 0.391 |
| +9.05 | 0.336 | 0.37 |
| +9.30 | 0.331 | 0.361 |
| +9.55 | 0.325 | 0.349 |
| +9.80 | 0.321 | 0.328 |
| +10.05 | 0.32 | 0.298 |
| +10.30 | 0.319 | 0.267 |
| +10.55 | 0.316 | 0.244 |
| +10.80 | 0.313 | 0.228 |
| +11.05 | 0.311 | 0.218 |
| +11.30 | 0.313 | 0.214 |
| +11.55 | 0.318 | 0.212 |
| +11.80 | 0.325 | 0.205 |
| +12.05 | 0.332 | 0.192 |
| +12.30 | 0.335 | 0.18 |
| +12.55 | 0.336 | 0.173 |
| +12.80 | 0.338 | 0.172 |
| +13.05 | 0.343 | 0.175 |
| +13.30 | 0.352 | 0.178 |
| +13.55 | 0.362 | 0.176 |
| +13.80 | 0.367 | 0.172 |
| +14.05 | 0.366 | 0.172 |
| +14.30 | 0.365 | 0.175 |
| +14.55 | 0.363 | 0.176 |
| +14.80 | 0.361 | 0.176 |
| +15.05 | 0.355 | 0.179 |
| +15.30 | 0.348 | 0.188 |
| +15.55 | 0.341 | 0.2 |
| +15.80 | 0.334 | 0.207 |
| +16.05 | 0.329 | 0.202 |
| +16.30 | 0.322 | 0.195 |
| +16.55 |  | 0.202 |
| +16.80 |  | 0.227 |
| +17.05 |  | 0.259 |
| +17.30 |  | 0.283 |
| +17.55 |  | 0.299 |
| +17.80 |  | 0.315 |
| +18.05 |  | 0.333 |

#### Mn

The curves' zero, the half height of MnF2's, lies at -228.58 eV on the scale with the file's constant. The cross-sections are in Mb per atom.

| Energy (eV) | MnAsTe4F (S1) | MnF2 | MnTe |
| --- | --- | --- | --- |
| -12.50 | 0 | 0 | 0 |
| -12.25 | 0 | 0 | 0 |
| -12.00 | 0 | 0 | 0 |
| -11.75 | 0 | 0 | 0 |
| -11.50 | 0 | 0 | 0.0000552 |
| -11.25 | 0 | 0 | 0.0000672 |
| -11.00 | 0 | 0 | 0.0000827 |
| -10.75 | 0.0000557 | 0 | 0.000105 |
| -10.50 | 0.0000657 | 0 | 0.000134 |
| -10.25 | 0.0000772 | 0 | 0.000173 |
| -10.00 | 0.0000909 | 0 | 0.000226 |
| -9.75 | 0.00011 | 0 | 0.000296 |
| -9.50 | 0.000138 | 0 | 0.000406 |
| -9.25 | 0.000183 | 0 | 0.000618 |
| -9.00 | 0.000254 | 0 | 0.0011 |
| -8.75 | 0.00037 | 0 | 0.00222 |
| -8.50 | 0.000554 | 0 | 0.00436 |
| -8.25 | 0.000857 | 0 | 0.00663 |
| -8.00 | 0.00139 | 0 | 0.00698 |
| -7.75 | 0.00223 | 0 | 0.00514 |
| -7.50 | 0.00322 | 0 | 0.00306 |
| -7.25 | 0.0041 | 0 | 0.00196 |
| -7.00 | 0.00479 | 0 | 0.0017 |
| -6.75 | 0.00534 | 0.000098 | 0.00199 |
| -6.50 | 0.00561 | 0.000124 | 0.00286 |
| -6.25 | 0.00558 | 0.000158 | 0.00429 |
| -6.00 | 0.00543 | 0.00019 | 0.00602 |
| -5.75 | 0.00538 | 0.00024 | 0.00767 |
| -5.50 | 0.00545 | 0.000299 | 0.00922 |
| -5.25 | 0.00555 | 0.000378 | 0.0112 |
| -5.00 | 0.0055 | 0.000484 | 0.0139 |
| -4.75 | 0.00518 | 0.00061 | 0.0169 |
| -4.50 | 0.00485 | 0.000771 | 0.0191 |
| -4.25 | 0.00507 | 0.000987 | 0.02 |
| -4.00 | 0.00639 | 0.00134 | 0.0204 |
| -3.75 | 0.0088 | 0.00197 | 0.0227 |
| -3.50 | 0.0116 | 0.00302 | 0.029 |
| -3.25 | 0.0144 | 0.00439 | 0.0373 |
| -3.00 | 0.0175 | 0.00589 | 0.0435 |
| -2.75 | 0.0216 | 0.00767 | 0.046 |
| -2.50 | 0.0259 | 0.0102 | 0.0466 |
| -2.25 | 0.029 | 0.0132 | 0.0474 |
| -2.00 | 0.0306 | 0.016 | 0.0486 |
| -1.75 | 0.0313 | 0.0177 | 0.0489 |
| -1.50 | 0.0322 | 0.0188 | 0.0477 |
| -1.25 | 0.0343 | 0.0208 | 0.0458 |
| -1.00 | 0.0378 | 0.0247 | 0.0438 |
| -0.75 | 0.0423 | 0.0301 | 0.0417 |
| -0.50 | 0.0464 | 0.0351 | 0.0395 |
| -0.25 | 0.0485 | 0.0394 | 0.0378 |
| +0.00 | 0.0486 | 0.0441 | 0.036 |
| +0.25 | 0.0475 | 0.049 | 0.0339 |
| +0.50 | 0.0464 | 0.0523 | 0.0327 |
| +0.75 | 0.0457 | 0.0528 | 0.0331 |
| +1.00 | 0.0455 | 0.0512 | 0.0342 |
| +1.25 | 0.0455 | 0.0505 | 0.0349 |
| +1.50 | 0.0454 | 0.0526 | 0.0356 |
| +1.75 | 0.0448 | 0.056 | 0.0362 |
| +2.00 | 0.0438 | 0.0572 | 0.0367 |
| +2.25 | 0.0429 | 0.0549 | 0.0373 |
| +2.50 | 0.0425 | 0.0507 | 0.0381 |
| +2.75 | 0.043 | 0.0485 | 0.0388 |
| +3.00 | 0.0438 | 0.0514 | 0.039 |
| +3.25 | 0.0447 | 0.0599 | 0.0391 |
| +3.50 | 0.0458 | 0.0706 | 0.0399 |
| +3.75 | 0.0471 | 0.0775 | 0.0414 |
| +4.00 | 0.0484 | 0.0765 | 0.043 |
| +4.25 | 0.0495 | 0.0718 | 0.0441 |
| +4.50 | 0.0505 | 0.0711 | 0.0446 |
| +4.75 | 0.0513 | 0.0764 | 0.0448 |
| +5.00 | 0.0515 | 0.0836 | 0.0443 |
| +5.25 | 0.0507 | 0.0869 | 0.0427 |
| +5.50 | 0.049 | 0.0845 | 0.0408 |
| +5.75 | 0.0469 | 0.0793 | 0.0389 |
| +6.00 | 0.045 | 0.0745 | 0.0369 |
| +6.25 | 0.0436 | 0.0715 | 0.0355 |
| +6.50 | 0.0429 | 0.0698 | 0.0348 |
| +6.75 | 0.0428 | 0.0681 | 0.0343 |
| +7.00 | 0.0427 | 0.0654 | 0.034 |
| +7.25 | 0.0424 | 0.0619 | 0.0343 |
| +7.50 | 0.0419 | 0.0583 | 0.0348 |
| +7.75 | 0.0414 | 0.0552 | 0.0351 |
| +8.00 | 0.041 | 0.0526 | 0.0352 |
| +8.25 | 0.0408 | 0.0492 | 0.0353 |
| +8.50 | 0.0406 | 0.0456 | 0.0352 |
| +8.75 | 0.0401 | 0.044 | 0.0343 |
| +9.00 | 0.0396 | 0.0439 | 0.0334 |
| +9.25 | 0.0392 | 0.0428 | 0.0331 |
| +9.50 | 0.0391 |  | 0.033 |
| +9.75 | 0.0391 |  | 0.0324 |
| +10.00 | 0.039 |  | 0.0313 |
| +10.25 | 0.0389 |  | 0.0304 |
| +10.50 | 0.0387 |  | 0.0297 |
| +10.75 |  |  | 0.0286 |

#### As

The curves' zero, the half height of Te3As2's, lies at 318.93 eV on the scale with the file's constant. The cross-sections are in Mb per atom.

| Energy (eV) | MnAsTe4F (S1) | Te3As2 |
| --- | --- | --- |
| -3.20 | 0.00116 | 0.00125 |
| -2.95 | 0.00136 | 0.00145 |
| -2.70 | 0.0016 | 0.00169 |
| -2.45 | 0.0019 | 0.00199 |
| -2.20 | 0.00229 | 0.00238 |
| -1.95 | 0.00283 | 0.00289 |
| -1.70 | 0.00362 | 0.00358 |
| -1.45 | 0.00488 | 0.00458 |
| -1.20 | 0.00719 | 0.00612 |
| -0.95 | 0.0121 | 0.00874 |
| -0.70 | 0.0226 | 0.0139 |
| -0.45 | 0.0414 | 0.0256 |
| -0.20 | 0.0651 | 0.0516 |
| +0.05 | 0.084 | 0.0968 |
| +0.30 | 0.0942 | 0.145 |
| +0.55 | 0.102 | 0.165 |
| +0.80 | 0.106 | 0.147 |
| +1.05 | 0.0999 | 0.113 |
| +1.30 | 0.0852 | 0.0863 |
| +1.55 | 0.0735 | 0.0703 |
| +1.80 | 0.0675 | 0.0612 |
| +2.05 | 0.0629 | 0.055 |
| +2.30 | 0.0568 | 0.0492 |
| +2.55 | 0.0494 | 0.0436 |
| +2.80 | 0.0413 | 0.0388 |
| +3.05 | 0.0329 | 0.0343 |
| +3.30 | 0.0248 | 0.0297 |
| +3.55 | 0.0182 | 0.0252 |
| +3.80 | 0.0146 | 0.0209 |
| +4.05 | 0.0145 | 0.0172 |
| +4.30 | 0.0168 | 0.0137 |
| +4.55 | 0.019 | 0.0106 |
| +4.80 | 0.0192 | 0.00803 |
| +5.05 | 0.0178 | 0.0064 |
| +5.30 | 0.0162 | 0.0058 |
| +5.55 | 0.0154 | 0.00602 |
| +5.80 | 0.015 | 0.00674 |
| +6.05 | 0.0147 | 0.00762 |
| +6.30 | 0.0146 | 0.00847 |
| +6.55 | 0.0146 | 0.00933 |
| +6.80 | 0.0147 | 0.0104 |
| +7.05 | 0.0148 | 0.0116 |
| +7.30 | 0.0151 | 0.0129 |
| +7.55 | 0.0152 | 0.0144 |
| +7.80 | 0.0151 | 0.016 |
| +8.05 | 0.0152 | 0.018 |
| +8.30 | 0.0157 | 0.0204 |
| +8.55 | 0.0168 | 0.0229 |
| +8.80 | 0.0183 | 0.0251 |
| +9.05 | 0.0202 | 0.0265 |
| +9.30 | 0.0223 | 0.027 |
| +9.55 | 0.0239 | 0.0264 |
| +9.80 | 0.0243 | 0.0255 |
| +10.05 | 0.0234 | 0.0247 |
| +10.30 | 0.0218 | 0.024 |
| +10.55 | 0.0204 | 0.0231 |
| +10.80 | 0.0196 | 0.0221 |
| +11.05 | 0.0196 | 0.0215 |
| +11.30 | 0.0203 | 0.0211 |
| +11.55 | 0.0212 | 0.0211 |
| +11.80 | 0.0219 | 0.0214 |
| +12.05 | 0.0223 | 0.0219 |
| +12.30 | 0.0224 | 0.0223 |
| +12.55 | 0.0225 | 0.0225 |
| +12.80 | 0.0227 | 0.0223 |
| +13.05 | 0.0227 | 0.0218 |
| +13.30 | 0.0227 | 0.0213 |
| +13.55 | 0.0227 | 0.0211 |
| +13.80 | 0.0226 | 0.0211 |
| +14.05 | 0.0226 | 0.021 |
| +14.30 | 0.0224 | 0.0206 |
| +14.55 | 0.0221 | 0.0204 |
| +14.80 | 0.0218 | 0.0207 |
| +15.05 | 0.0216 | 0.0213 |
| +15.30 | 0.0213 | 0.0219 |
| +15.55 | 0.0211 | 0.0221 |
| +15.80 | 0.0212 | 0.022 |
| +16.05 | 0.0217 | 0.0219 |
| +16.30 | 0.0224 | 0.022 |
| +16.55 | 0.0229 | 0.0222 |
| +16.80 | 0.0233 | 0.0225 |
| +17.05 | 0.0235 | 0.0228 |
| +17.30 | 0.0235 | 0.0231 |
| +17.55 | 0.0236 | 0.0233 |
| +17.80 | 0.0237 | 0.0235 |
| +18.05 | 0.0235 | 0.0236 |
| +18.30 | 0.023 | 0.0235 |
| +18.55 | 0.0223 | 0.0234 |
| +18.80 |  | 0.0233 |

#### Te

The curves' zero, the half height of Te3As2's, lies at 594.94 eV on the scale with the file's constant. The cross-sections are in Mb per atom.

| Energy (eV) | MnAsTe4F (S1) | Te3As2 | Te | MnTe |
| --- | --- | --- | --- | --- |
| -3.45 | 0.000194 | 0.000167 | 0.000218 | 0.000033 |
| -3.20 | 0.000226 | 0.000195 | 0.000251 | 0.0000418 |
| -2.95 | 0.000264 | 0.000227 | 0.00029 | 0.0000499 |
| -2.70 | 0.00031 | 0.000265 | 0.000338 | 0.0000599 |
| -2.45 | 0.000369 | 0.000312 | 0.000397 | 0.0000724 |
| -2.20 | 0.000445 | 0.000371 | 0.000473 | 0.0000896 |
| -1.95 | 0.000549 | 0.00045 | 0.000572 | 0.000112 |
| -1.70 | 0.000697 | 0.000561 | 0.000707 | 0.00014 |
| -1.45 | 0.000926 | 0.000729 | 0.000901 | 0.000183 |
| -1.20 | 0.00132 | 0.001 | 0.0012 | 0.00026 |
| -0.95 | 0.0021 | 0.00144 | 0.00172 | 0.00038 |
| -0.70 | 0.00374 | 0.0022 | 0.0027 | 0.000503 |
| -0.45 | 0.00696 | 0.00375 | 0.00478 | 0.000573 |
| -0.20 | 0.0122 | 0.00705 | 0.00931 | 0.000621 |
| +0.05 | 0.0185 | 0.0124 | 0.0179 | 0.000767 |
| +0.30 | 0.0234 | 0.0181 | 0.0286 | 0.00112 |
| +0.55 | 0.0245 | 0.0211 | 0.0342 | 0.00174 |
| +0.80 | 0.0218 | 0.0208 | 0.031 | 0.00267 |
| +1.05 | 0.0176 | 0.0191 | 0.0241 | 0.00392 |
| +1.30 | 0.0142 | 0.0175 | 0.0187 | 0.00535 |
| +1.55 | 0.012 | 0.0163 | 0.0156 | 0.00668 |
| +1.80 | 0.0107 | 0.0153 | 0.0133 | 0.00784 |
| +2.05 | 0.00992 | 0.0139 | 0.0113 | 0.00885 |
| +2.30 | 0.00943 | 0.0123 | 0.0097 | 0.00943 |
| +2.55 | 0.00883 | 0.0108 | 0.00835 | 0.00929 |
| +2.80 | 0.00796 | 0.00944 | 0.00714 | 0.00886 |
| +3.05 | 0.00694 | 0.00821 | 0.00602 | 0.00897 |
| +3.30 | 0.00598 | 0.00708 | 0.00497 | 0.00996 |
| +3.55 | 0.00524 | 0.00611 | 0.004 | 0.0114 |
| +3.80 | 0.00484 | 0.00527 | 0.0032 | 0.0124 |
| +4.05 | 0.00475 | 0.00447 | 0.00272 | 0.0128 |
| +4.30 | 0.00487 | 0.00376 | 0.00264 | 0.0131 |
| +4.55 | 0.00513 | 0.00327 | 0.00281 | 0.0137 |
| +4.80 | 0.00542 | 0.00312 | 0.00298 | 0.0142 |
| +5.05 | 0.00562 | 0.00327 | 0.00296 | 0.0139 |
| +5.30 | 0.00569 | 0.00357 | 0.00284 | 0.0132 |
| +5.55 | 0.0057 | 0.00383 | 0.00291 | 0.0127 |
| +5.80 | 0.00575 | 0.00395 | 0.00318 | 0.0125 |
| +6.05 | 0.00581 | 0.00398 | 0.00348 | 0.0125 |
| +6.30 | 0.00585 | 0.00403 | 0.00369 | 0.0123 |
| +6.55 | 0.00589 | 0.00419 | 0.00387 | 0.012 |
| +6.80 | 0.00594 | 0.00442 | 0.00413 | 0.0115 |
| +7.05 | 0.00601 | 0.00475 | 0.00455 | 0.0109 |
| +7.30 | 0.00614 | 0.00533 | 0.00516 | 0.0103 |
| +7.55 | 0.00635 | 0.00623 | 0.00583 | 0.00976 |
| +7.80 | 0.00664 | 0.00738 | 0.00641 | 0.00914 |
| +8.05 | 0.00698 | 0.00862 | 0.00684 | 0.00851 |
| +8.30 | 0.0073 | 0.00968 | 0.00717 | 0.00801 |
| +8.55 | 0.00759 | 0.0102 | 0.00745 | 0.00765 |
| +8.80 | 0.00789 | 0.0101 | 0.00763 | 0.0074 |
| +9.05 | 0.00824 | 0.00951 | 0.0076 | 0.00722 |
| +9.30 | 0.00858 | 0.00873 | 0.00744 | 0.00702 |
| +9.55 | 0.00885 | 0.00813 | 0.00732 | 0.00683 |
| +9.80 | 0.00899 | 0.00785 | 0.00724 | 0.00671 |
| +10.05 | 0.00894 | 0.00777 | 0.00713 | 0.00662 |
| +10.30 | 0.00872 | 0.00772 | 0.00702 | 0.00647 |
| +10.55 | 0.00845 | 0.00772 | 0.00706 | 0.00636 |
| +10.80 | 0.00828 | 0.00781 | 0.00727 | 0.00647 |
| +11.05 | 0.00823 | 0.00796 | 0.00747 | 0.00678 |
| +11.30 | 0.00825 | 0.00819 | 0.00755 | 0.00717 |
| +11.55 | 0.00829 | 0.00846 | 0.00758 | 0.00761 |
| +11.80 | 0.00832 | 0.00863 | 0.00766 | 0.00794 |
| +12.05 | 0.00833 | 0.00856 | 0.00779 | 0.0081 |
| +12.30 | 0.00834 | 0.00829 | 0.00799 | 0.0082 |
| +12.55 | 0.00833 | 0.0079 | 0.0082 | 0.0083 |
| +12.80 | 0.00832 | 0.00754 | 0.00834 | 0.00835 |
| +13.05 | 0.00828 | 0.0073 | 0.00838 | 0.00834 |
| +13.30 | 0.00818 | 0.00719 | 0.00834 | 0.00832 |
| +13.55 | 0.00803 | 0.00709 | 0.00838 | 0.00827 |
| +13.80 | 0.00788 | 0.0069 | 0.00867 | 0.00824 |
| +14.05 | 0.00774 | 0.00673 | 0.00912 | 0.00828 |
| +14.30 | 0.00761 | 0.00674 | 0.00933 | 0.00833 |
| +14.55 | 0.0075 | 0.00693 | 0.00926 | 0.00835 |
| +14.80 | 0.00746 | 0.00715 | 0.00913 | 0.00839 |
| +15.05 | 0.00749 | 0.00725 | 0.00899 | 0.00843 |
| +15.30 | 0.00753 | 0.00728 | 0.00888 | 0.00842 |
| +15.55 | 0.00753 | 0.00732 | 0.00881 | 0.00837 |
| +15.80 | 0.00746 | 0.0074 | 0.00864 | 0.00826 |
| +16.05 | 0.00735 | 0.0075 | 0.00828 | 0.00819 |
| +16.30 | 0.00728 | 0.00763 | 0.00797 | 0.00823 |
| +16.55 | 0.00726 | 0.00774 | 0.0079 | 0.00821 |
| +16.80 | 0.0073 | 0.00779 | 0.00794 | 0.00806 |
| +17.05 | 0.00738 | 0.00775 | 0.00797 | 0.00799 |
| +17.30 | 0.00748 | 0.00767 | 0.00798 | 0.00805 |
| +17.55 | 0.00755 | 0.00762 | 0.00804 | 0.00803 |
| +17.80 | 0.00756 | 0.00768 | 0.00814 | 0.00794 |
| +18.05 | 0.00749 | 0.00776 | 0.00816 | 0.00796 |
| +18.30 | 0.0074 | 0.00773 | 0.00809 | 0.00806 |
| +18.55 |  | 0.00758 | 0.008 | 0.00807 |
| +18.80 |  | 0.00737 | 0.00793 | 0.00813 |
| +19.05 |  |  | 0.00784 | 0.00838 |

| Element | Phase | Reference | Up to five most prominent maxima, in eV (height in Mb) | Misfit to the reference (%) | Shift that aligns them (eV) |
| --- | --- | --- | --- | --- | --- |
| F | MnAsTe4F (S1) | MnF2 | -0.2 (0.334), +4.7 (0.476), +13.9 (0.367) | 31.5 | shapes differ |
| F | MnF2 | MnF2 | +1.0 (0.407), +4.8 (0.546), +7.8 (0.568) | the reference |  |
| Mn | MnAsTe4F (S1) | MnF2 | -0.1 (0.0488), +4.9 (0.0515) | 18.7 | shapes differ |
| Mn | MnF2 | MnF2 | +2.0 (0.0573), +3.8 (0.078), +5.2 (0.0869) | the reference |  |
| Mn | MnTe | MnF2 | -8.1 (0.00716), -1.8 (0.0489), +4.8 (0.0448) | 28.1 | shapes differ |
| As | MnAsTe4F (S1) | Te3As2 | +0.8 (0.106), +4.7 (0.0194), +9.7 (0.0243) | 24.6 | shapes differ |
| As | Te3As2 | Te3As2 | +0.6 (0.165), +9.2 (0.027) | the reference |  |
| Te | MnAsTe4F (S1) | Te3As2 | +0.5 (0.0246), +9.9 (0.00899) | 15.5 | shapes differ |
| Te | Te3As2 | Te3As2 | +0.7 (0.0213), +8.6 (0.0103), +11.9 (0.00863) | the reference |  |
| Te | Te | Te3As2 | +0.6 (0.0342), +14.4 (0.00933) | 25.0 | shapes differ |
| Te | MnTe | Te3As2 | +2.4 (0.00946), +4.9 (0.0142), +15.1 (0.00843) | 42.8 | shapes differ |

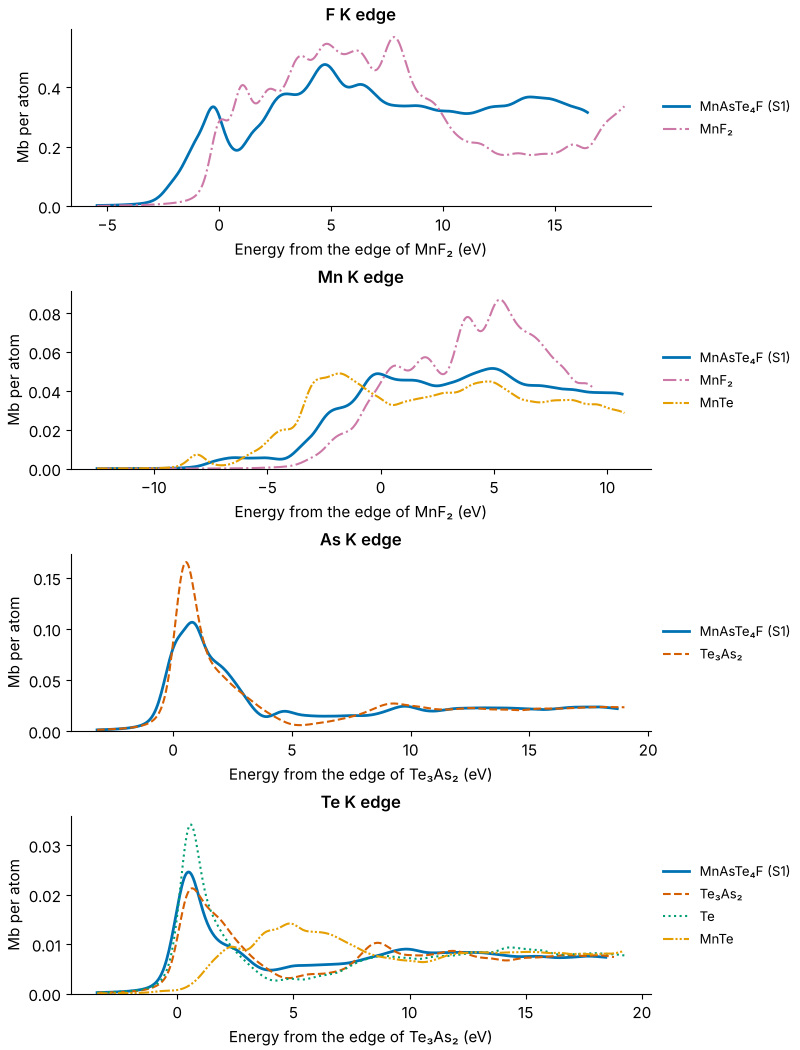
The K edges of a powder of MnAsTe4F (S1) and of its competing phases, with a whole core hole, in r²SCAN. Lines are broadened by a Gaussian of 0.7 eV and a Lorentzian of 0.4 eV. The hole's lifetime isn't included, and would blur a heavy element's edge much more.

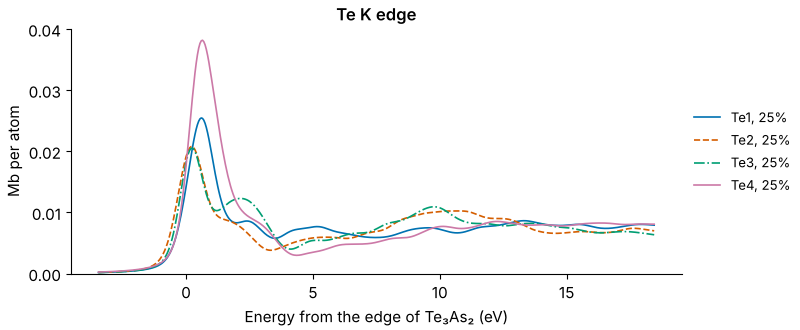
The K edges of single sites of MnAsTe4F (S1), each with the share of the element's atoms that it stands for.

Each is the whole time from the start to the converged result. Like runs can differ several times over from one machine to another.

```
```

## Surface energies, cleavage and equilibrium shape of MnAsTe₄F, polymorph S1

### Set-up

The slabs are cut from polymorph S1, as DFT relaxed it. Some spins start up and the others down, as in the lowest order that fits the crystal's cell. No other order or filling of the orbitals was tried in the slabs. U is 1.9 eV on Mn, as calculated for this crystal. The crystal's cell and atoms were relaxed without U, and are kept. Miller indices refer to the conventional P2_1/m cell with a = 9.809, b = 4.053 and c = 10.329 Å, α = 90.0°, β = 114.9° and γ = 90.0°.

A face's energy γ is what it costs to make a unit of its area, found from a slab with two faces: γ = (E_slab − N e_crystal)/2A, where the slab has N atoms and A is the area of one side. It sets which faces a crystal shows, where it cleaves, and how much small particles or thin films pay for their surface.

The many faces and cuts are ranked first in PET-OMat, an open machine-learned potential trained on PBE and PBE+U, with the D3 dispersion correction added. The faces tried are the lattice's densest planes and those whose planes of atoms lie furthest apart. Each is cut between every two planes of atoms, through a plane whose atoms can be shared between the two sides, and along the path that breaks the weakest bonds, which needn't be flat. Every slab has the crystal's own composition. The lowest cuts are relaxed with their middle held, first in their own symmetry and then after a random shake of 0.1 Å.

### The ranking in PET-OMat

| Face | Spacing of lattice planes (Å) | Widest empty space between planes of atoms (Å) | Faces of its kind, with their opposites |
| --- | --- | --- | --- |
| (001) | 9.37 | 1.63 | 2 |
| (100) | 8.90 | 1.42 | 2 |
| (1 0 −1) | 8.47 | 1.10 | 2 |
| (101) | 5.42 | 1.26 | 2 |
| (1 0 −2) | 5.13 | 0.73 | 2 |
| (2 0 −1) | 4.90 | 0.76 | 2 |
| (010) | 4.05 | 2.03 | 2 |
| (011) | 3.72 | 0.76 | 4 |
| (110) | 3.69 | 0.36 | 4 |
| (1 1 −1) | 3.66 | 0.95 | 4 |
| (3 0 −1) | 3.25 | 2.43 | 2 |
| (3 2 −1) | 1.72 | 1.29 | 4 |

For the cuts that were relaxed the program returned the following, with energies in J/m². Each relaxation has at most 90 steps, and a shake is kept only if it gains over 0.02 J/m² and 4%. A result is rejected if an atom moves over 3 Å, atoms come too close, the slab swells by 2.4 Å or its surface energy falls below −0.03 J/m², which may also drop a real reconstruction. Broken bonds are counted for one surface cell, whose area is given. A bond's cutoff is put in the widest gap among that pair's distances in the crystal, between 1.15 and 1.4 times the shortest, which gives 2.72 Å for Mn–F, 3.39 Å for As–Te, 3.60 Å for Mn–Te and 3.85 Å for Te–Te.

| Face | Atoms | Area (Å²) | Like sides | Broken bonds | Largest move (Å) | As cut | Relaxed | Shaken |
| --- | --- | --- | --- | --- | --- | --- | --- | --- |
| (100) | 28 | 41.9 | yes | none | 0.32 | 0.281 | 0.263 | 0.263 |
| (001) | 28 | 39.8 | yes | 2 Mn–F, 4 Te–Te | 0.34 | 0.366 | 0.317 | 0.317 |
| (101) | 42 | 68.8 | yes | 4 Te–Te, 2 Mn–F | 0.41 | 0.373 | 0.331 | 0.331 |
| (101) | 42 | 68.8 | yes | 6 Te–Te, 6 Mn–Te | 0.89 | 0.514 | 0.355 | 0.355 |
| (3 0 −1) | 70 | 114.7 | yes | 4 Te–Te | 0.46 | 0.425 | 0.389 | 0.389 |
| (1 0 −2) | 42 | 72.6 | yes | 8 Te–Te, 2 Mn–F | 0.54 | 0.503 | 0.424 | 0.424 |
| (3 0 −1) | 70 | 114.7 | no | 2 As–Te, 2 Te–Te, 4 Mn–Te | 1.25 | 0.559 | 0.453 | 0.426 |
| (1 0 −1) | 28 | 44.0 | no | 1 Mn–Te, 5 Te–Te | 0.55 | 0.526 | 0.434 | 0.433 |
| (2 0 −1) | 42 | 76.1 | yes | 4 Te–Te | 0.46 | 0.487 | 0.436 | 0.436 |
| (1 0 −1) | 56 | 87.9 | no | 4 Mn–Te, 1 As–Te, 7 Te–Te | 0.72 | 0.621 | 0.450 | 0.449 |
| (011) | 56 | 100.2 | yes | 6 Te–Te, 2 As–Te, 2 Mn–Te, 2 Mn–F | 0.81 | 0.615 | 0.452 | 0.452 |
| (2 0 −1) | 42 | 76.1 | no | 2 Mn–Te, 1 As–Te, 3 Te–Te | 0.72 | 0.548 | 0.453 | 0.439 |
| (101) | 42 | 68.8 | yes | 4 Te–Te | 0.64 | 0.525 | 0.454 | 0.454 |
| (1 1 −1) | 56 | 101.9 | yes | 2 Mn–Te, 2 As–Te, 8 Te–Te, 2 Mn–F | 0.72 | 0.662 | 0.471 | 0.471 |
| (101) | 42 | 68.8 | no | 2 As–Te, 4 Te–Te, 5 Mn–Te | 0.91 | 0.645 | 0.474 | 0.474 |
| (3 0 −1) | 70 | 114.7 | no | 1 As–Te, 2 Mn–Te, 4 Te–Te | 0.77 | 0.557 | 0.475 | 0.461 |
| (100) | 28 | 41.9 | no | 1 Mn–Te, 2 Te–Te, 1 As–Te | 0.68 | 0.562 | 0.476 | 0.462 |
| (2 0 −1) | 42 | 76.1 | no | 1 As–Te, 4 Te–Te, 3 Mn–Te | 0.63 | 0.595 | 0.481 | 0.472 |
| (1 0 −1) | 28 | 44.0 | yes | 4 Te–Te | 0.53 | 0.555 | 0.484 | 0.484 |
| (001) | 28 | 39.8 | yes | 4 Te–Te | 1.40 | 0.630 | 0.494 | 0.494 |
| (011) | 56 | 100.2 | no | 7 Te–Te, 2 As–Te, 2 Mn–Te, 2 Mn–F | 0.88 | 0.643 | 0.495 | 0.495 |
| (010) | 56 | 91.9 | yes | 2 Mn–F, 2 Mn–Te, 2 As–Te, 6 Te–Te | 0.60 | 0.674 | 0.497 | 0.497 |
| (1 1 −1) | 56 | 101.9 | yes | 4 As–Te, 2 Mn–Te, 6 Te–Te, 2 Mn–F | 1.08 | 0.861 | 0.498 | 0.498 |
| (100) | 28 | 41.9 | no | 4 Mn–Te, 2 Te–Te | 1.16 | 0.669 | 0.499 | 0.499 |
| (1 1 −1) | 56 | 101.9 | no | 2 Mn–Te, 3 As–Te, 7 Te–Te, 2 Mn–F | 1.11 | 0.760 | 0.501 | 0.502 |
| (1 0 −1) | 56 | 87.9 | no | 1 Mn–Te, 10 Te–Te | 0.97 | 0.621 | 0.502 | 0.491 |
| (011) | 56 | 100.2 | yes | 2 As–Te, 6 Te–Te, 2 Mn–Te, 2 Mn–F | 0.44 | 0.631 | 0.514 | 0.514 |
| (1 1 −1) | 56 | 101.9 | yes | 2 Mn–Te, 6 Te–Te, 2 Mn–F, 2 As–Te | 0.52 | 0.649 | 0.517 | 0.517 |
| (3 2 −1) | 84 | 216.7 | yes | 4 As–Te, 16 Te–Te, 4 Mn–Te, 4 Mn–F | 0.58 | 0.635 | 0.519 | 0.519 |
| (3 2 −1) | 84 | 216.7 | yes | 4 Mn–Te, 14 Te–Te, 4 Mn–F, 4 As–Te | 0.68 | 0.639 | 0.522 | 0.522 |
| (110) | 56 | 101.0 | yes | 2 As–Te, 6 Te–Te, 2 Mn–Te, 2 Mn–F | 0.44 | 0.668 | 0.523 | 0.523 |
| (001) | 28 | 39.8 | no | 3 Mn–Te, 4 Te–Te | 1.20 | 0.781 | 0.556 | 0.529 |
| (110) | 56 | 101.0 | no | 2 Mn–Te, 6 Te–Te, 2 Mn–F, 2 As–Te | 0.58 | 0.664 | 0.532 | 0.532 |
| (3 2 −1) | 84 | 216.7 | yes | 4 As–Te, 14 Te–Te, 4 Mn–Te, 4 Mn–F | 0.61 | 0.650 | 0.533 | 0.533 |
| (3 2 −1) | 84 | 216.7 | yes | 6 Mn–Te, 4 Mn–F, 16 Te–Te, 4 As–Te | 0.69 | 0.699 | 0.545 | 0.545 |
| (3 0 −1) | 70 | 114.7 | no | 8 Te–Te, 4 Mn–F, 6 Mn–Te | 2.32 | 0.924 | 0.624 | 0.545 |
| (011) | 56 | 100.2 | no | 6 Te–Te, 2 As–Te, 3 Mn–Te, 2 Mn–F | 0.71 | 0.714 | 0.548 | 0.548 |
| (3 0 −1) | 70 | 114.7 | no | 4 Mn–Te, 7 Te–Te | 0.71 | 0.645 | 0.548 | 0.528 |
| (100) | 28 | 41.9 | yes | 2 Mn–F, 2 Mn–Te, 2 Te–Te | 0.57 | 0.722 | 0.552 | 0.552 |
| (1 0 −2) | 42 | 72.6 | no | 6 Te–Te, 2 As–Te, 1 Mn–Te, 2 Mn–F | 1.75 | 0.830 | 0.553 | 0.553 |
| (110) | 56 | 101.0 | no | 3 Mn–Te, 2 Mn–F, 2 As–Te, 7 Te–Te | 0.70 | 0.726 | 0.557 | 0.557 |
| (2 0 −1) | 42 | 76.1 | yes | 2 Mn–F, 2 Mn–Te, 2 As–Te | 0.68 | 0.642 | 0.559 | 0.553 |
| (3 2 −1) | 84 | 216.7 | yes | 16 Te–Te, 4 Mn–F, 6 Mn–Te, 4 As–Te | 0.62 | 0.707 | 0.562 | 0.562 |
| (3 2 −1) | 84 | 216.7 | yes | 6 Mn–Te, 4 Mn–F, 14 Te–Te, 4 As–Te | 0.87 | 0.711 | 0.564 | 0.564 |
| (110) | 56 | 101.0 | no | 2 As–Te, 3 Mn–Te, 7 Te–Te, 2 Mn–F | 0.64 | 0.745 | 0.565 | 0.565 |
| (101) | 42 | 68.8 | no | 2 Mn–F, 4 Te–Te, 2 Mn–Te | 2.69 | 1.009 | 0.715 | 0.566 |
| (1 0 −2) | 42 | 72.6 | yes | 4 Mn–Te, 4 Te–Te, 2 As–Te | 2.00 | 0.963 | 0.627 | 0.567 |
| (110) | 56 | 101.0 | yes | 6 Te–Te, 2 As–Te, 4 Mn–Te, 2 Mn–F | 1.40 | 0.813 | 0.570 | 0.570 |
| (1 0 −1) | 28 | 44.0 | yes | 6 Te–Te | 0.62 | 0.866 | 0.577 | 0.571 |
| (2 0 −1) | 42 | 76.1 | yes | 2 Te–Te, 4 As–Te, 4 Mn–Te | 1.56 | 1.101 | 0.590 | 0.591 |
| (1 1 −1) | 56 | 101.9 | yes | 6 Te–Te, 4 Mn–Te, 2 Mn–F, 2 As–Te | 1.00 | 0.822 | 0.593 | 0.592 |
| (1 0 −2) | 42 | 72.6 | yes | 8 Te–Te | 0.50 | 0.677 | 0.614 | 0.614 |
| (1 0 −2) | 42 | 72.6 | yes | 4 Te–Te, 6 Mn–Te, 2 As–Te | 0.89 | 0.900 | 0.679 | 0.632 |
| (001) | 28 | 39.8 | no | 1 As–Te, 3 Te–Te, 2 Mn–Te | 0.96 | 0.852 | 0.686 | 0.638 |

A face's best cut is its lowest, though a tie within 5% goes to one with like sides, and then to the one with fewest atoms.

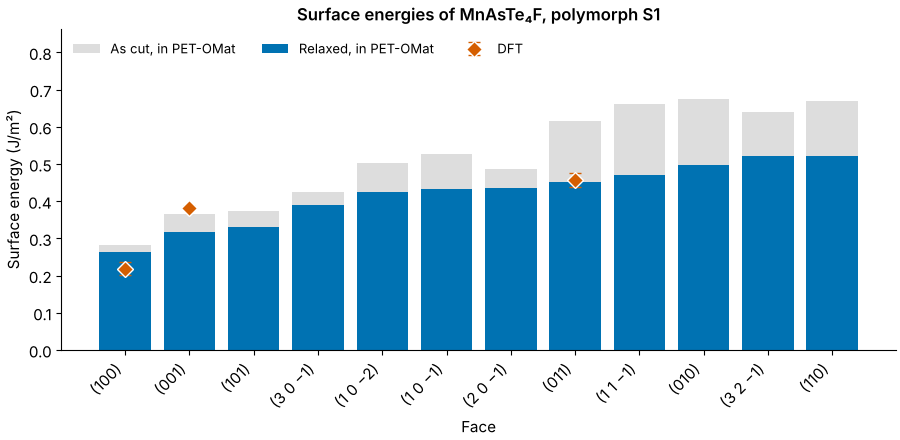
The energy of each face's best cut, before and after relaxing in PET-OMat, and in DFT for the faces that were run there, with their numerical errors where those are larger than the markers.

### The equilibrium shape

By Wulff's construction, the shape of least surface energy for its volume has each face at a distance from the centre in proportion to its γ. A face whose plane lies outside the others' doesn't appear. Where a slab's sides differ, both get their mean energy.

| Face | γ (J/m²) | Share of the area |
| --- | --- | --- |
| (100) | 0.263 | 35% |
| (001) | 0.317 | 24% |
| (101) | 0.331 | 2% |
| (3 0 −1) | 0.389 | none |
| (1 0 −2) | 0.424 | 2% |
| (1 0 −1) | 0.434 | 5% |
| (2 0 −1) | 0.436 | none |
| (011) | 0.452 | 18% |
| (1 1 −1) | 0.471 | 13% |
| (010) | 0.497 | none |
| (3 2 −1) | 0.522 | none |
| (110) | 0.523 | none |

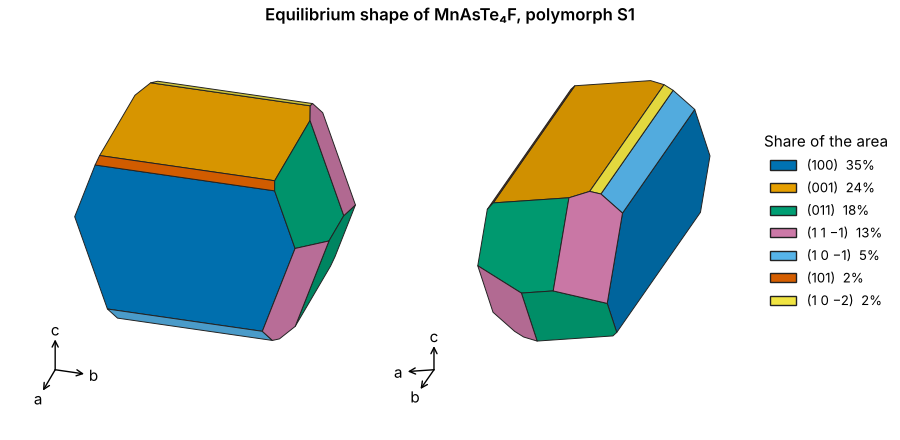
The equilibrium shape by Wulff's construction from PET-OMat's surface energies, seen from two directions. Faces that symmetry makes equal share a colour with their opposites, and the arrows are the cell's edges.

The mean over the area is Σ share × γ = 0.352 J/m², and the faces' spread about it is 24% of that. With the distances in units of γ, the shape has an area of 2.46 and a volume of 0.2885, so its shape factor A/V^(2/3) is 5.63, against (36π)^(1/3) = 4.84 for a sphere. The crystal has 26.61 Å³ an atom, so a particle whose volume is that of a cube of side L has a surface energy per atom of 21.96 meV/Å² × 5.63 × 26.61 Å³/L, which is 66 meV for 5 nm, 16 meV for 20 nm and 3 meV for 100 nm.

### Slabs in DFT

The faces (100), (001) and (011) are calculated in r²SCAN+rVV10+U, in VASP with a 600 eV cutoff. Each run starts from PET-OMat's slab. After each DFT point, the next geometry is the least of PET-OMat's energy with its slope corrected to DFT's forces, within 0.2 Å.

#### The (100) face

The slab has 28 atoms in 2 repeats of the crystal, and as cut is 16.4 Å thick between its outermost atoms, with 14.3 Å of vacuum. Its surface cell is 4.053 by 10.329 Å at 90.0°, with an area of 41.86 Å², and its k-mesh is 6×3×1. The cut breaks no bond of the crystal's first shells. Its two sides are alike as cut, and stay nearly so. A dipole correction is applied. The 10 atoms nearest the middle are held.

The crystal itself is calculated first, in a cell with the same surface vectors and a 6×3×3 mesh, so that errors of the mesh cancel. VASP printed:

```
  FREE ENERGIE OF THE ION-ELECTRON SYSTEM (eV)
  ---------------------------------------------------
  free  energy   TOTEN  =      -276.23673927 eV

  energy  without entropy=     -276.23673926  energy(sigma->0) =     -276.23673926

 POSITION                                       TOTAL-FORCE (eV/Angst)
 -----------------------------------------------------------------------------------
      1.01328      8.60339      4.73312         0.000000     -0.006761      0.004875
      3.03984      9.97436      4.16715         0.000000      0.006761     -0.004875
      3.03984      7.94555      4.82486         0.000000     -0.022572      0.012029
      1.01328     10.63220      4.07542         0.000000      0.022572     -0.012029
      1.01328      7.02797      8.19096        -0.000000     -0.018851     -0.008758
      3.03984      1.22080      0.70932        -0.000000      0.018851      0.008758
      3.03984      2.55929      3.01120        -0.000000      0.055979     -0.026678
      1.01328     11.63181      6.71952        -0.000000      0.035446      0.075876
      3.03984      8.74007      7.64580        -0.000000      0.037534      0.067569
      1.01328      4.84418      2.45337        -0.000000      0.011069     -0.007829
      3.03984      6.94595      2.18075        -0.000000     -0.035446     -0.075876
      1.01328      5.68948      5.88907        -0.000000     -0.055979      0.026678
      1.01328      9.83768      1.25448        -0.000000     -0.037534     -0.067569
      3.03984      3.40459      6.44691        -0.000000     -0.011069      0.007829
 -----------------------------------------------------------------------------------
    total drift:                                0.000774     -0.000383     -0.000099
```

Its 14 atoms have −276.2367 eV, or −19.73120 eV each, and its largest force is 0.084 eV/Å. Those leftover forces are taken off the slab's, and the work that they do is added back to its energy, so that only the face moves the atoms.

The slab's point 1:

```
       N       E                     dE             d eps       ncg     rms          rms(c)
DAV:   1    -0.551246479708E+03   -0.55125E+03   -0.65057E+00  8385   0.197E+01    0.327E+00
DAV:   2    -0.551300416568E+03   -0.53937E-01   -0.79123E-01  9975   0.489E+00    0.473E+00
DAV:   3    -0.551310480634E+03   -0.10064E-01   -0.48221E-02  9300   0.109E+00    0.536E+00
DAV:   4    -0.551283644355E+03    0.26836E-01   -0.28624E-02  9465   0.264E+00    0.448E+00
DAV:   5    -0.551270817300E+03    0.12827E-01   -0.73578E-02  9630   0.304E+00    0.303E+00
DAV:   6    -0.551271502353E+03   -0.68505E-03   -0.26858E-02  8820   0.781E-01    0.187E+00
DAV:   7    -0.551271307672E+03    0.19468E-03   -0.24291E-03  9435   0.477E-01    0.151E+00
DAV:   8    -0.551271057782E+03    0.24989E-03   -0.17548E-03  9720   0.622E-01    0.106E+00
DAV:   9    -0.551270988291E+03    0.69491E-04   -0.85107E-04  8415   0.121E-01    0.687E-01
DAV:  10    -0.551270919489E+03    0.68802E-04   -0.17870E-04  9660   0.175E-01    0.510E-01
DAV:  11    -0.551270940263E+03   -0.20773E-04   -0.78714E-05  8265   0.488E-02    0.342E-01
DAV:  12    -0.551270957231E+03   -0.16968E-04   -0.12018E-05  5175   0.332E-02    0.214E-01
DAV:  13    -0.551270981195E+03   -0.23964E-04   -0.15143E-05  5115   0.471E-02    0.116E-01
DAV:  14    -0.551270995483E+03   -0.14288E-04   -0.21805E-05  5400   0.373E-02    0.814E-02
DAV:  15    -0.551271007495E+03   -0.12012E-04   -0.73240E-06  4500   0.297E-02    0.442E-02
DAV:  16    -0.551271014455E+03   -0.69602E-05   -0.51442E-06  4065   0.314E-02
   1 F= -.55127101E+03 E0= -.55127101E+03  d E =-.752210E-11  mag=     0.0000

  FREE ENERGIE OF THE ION-ELECTRON SYSTEM (eV)
  ---------------------------------------------------
  free  energy   TOTEN  =      -551.27101446 eV

  energy  without entropy=     -551.27101446  energy(sigma->0) =     -551.27101446

 dipolmoment           0.000000      0.000000     -0.004892 electrons x Angstroem

 POSITION                                       TOTAL-FORCE (eV/Angst)
 -----------------------------------------------------------------------------------
      3.03984      9.91101     10.50509        -0.000000     -0.019131      0.071663
      1.01328      8.59670     11.19960         0.000000     -0.037392      0.005542
      3.03984      3.77712     19.46583        -0.000000      0.034296     -0.007803
      1.01328      2.45787     20.14829         0.000000      0.024024     -0.064586
      1.01328      0.26658     10.52441        -0.000000      0.031186     -0.072559
      3.03984      7.90868     11.25034        -0.000000      0.038816     -0.039566
      1.01328      4.46303     19.40992         0.000000     -0.033310      0.026893
      3.03984      1.77622     20.13778         0.000000     -0.032346      0.056458
      3.03984      1.52415      7.24428        -0.000000     -0.010706     -0.106746
      1.01328      7.02797     14.62164         0.000000     -0.020511      0.068995
      3.03984      5.34518     16.04027        -0.000000      0.024579     -0.064435
      1.01328      0.54516     23.42261         0.000000      0.001622      0.130664
      1.01328     10.10237      7.63294         0.000000      0.011756     -0.067326
      3.03984      6.88257      8.62719        -0.000000     -0.085410     -0.058527
      1.01328      4.78696      8.99920        -0.000000      0.065878     -0.133336
      3.03984      2.56220      9.67276         0.000000      0.036357     -0.154294
      1.01328      5.68948     12.31976         0.000000     -0.101823     -0.001645
      3.03984      3.40459     12.87759         0.000000      0.044637      0.231049
      1.01328      1.30282     13.15020        -0.000000     -0.019203      0.155943
      3.03984      8.74007     14.07648        -0.000000      0.014385      0.031878
      1.01328      3.63308     16.58543        -0.000000     -0.017101     -0.034678
      3.03984      0.74134     17.51171         0.000000      0.014543     -0.151253
      1.01328      8.96856     17.78433        -0.000000     -0.039360     -0.208690
      3.03984      6.68367     18.34216        -0.000000      0.101581     -0.009734
      1.01328      9.81602     21.00617         0.000000     -0.036401      0.104030
      3.03984      7.58837     21.66214        -0.000000     -0.070008      0.155841
      1.01328      5.49150     22.02848         0.000000      0.086824      0.068841
      3.03984      2.29338     23.02387         0.000000     -0.007781      0.067380
 -----------------------------------------------------------------------------------
    total drift:                                0.000000      0.001349      0.001571
```

The slab's point 2, which is its lowest:

```
       N       E                     dE             d eps       ncg     rms          rms(c)
DAV:   1    -0.541950391334E+03   -0.54195E+03   -0.62004E+02  9060   0.301E+02    0.657E+00
DAV:   2    -0.550676839549E+03   -0.87264E+01   -0.86355E+01  7200   0.518E+01    0.332E+00
DAV:   3    -0.551297954373E+03   -0.62111E+00   -0.55163E+00 10110   0.170E+01    0.251E+00
DAV:   4    -0.551334857743E+03   -0.36903E-01   -0.32805E-01 10275   0.415E+00    0.139E+00
DAV:   5    -0.551334319559E+03    0.53818E-03   -0.49118E-02 10365   0.201E+00    0.695E-01
DAV:   6    -0.551334052733E+03    0.26683E-03   -0.13078E-02 10035   0.842E-01    0.332E-01
DAV:   7    -0.551334588825E+03   -0.53609E-03   -0.49317E-03 10095   0.633E-01    0.164E-01
DAV:   8    -0.551334819942E+03   -0.23112E-03   -0.86319E-04  9150   0.261E-01    0.874E-02
DAV:   9    -0.551334861756E+03   -0.41814E-04   -0.18296E-04 10095   0.145E-01    0.478E-02
DAV:  10    -0.551334889849E+03   -0.28093E-04   -0.72925E-05  8400   0.116E-01    0.227E-02
DAV:  11    -0.551334927012E+03   -0.37162E-04   -0.82121E-06  4665   0.297E-02    0.107E-02
DAV:  12    -0.551334959896E+03   -0.32885E-04   -0.68496E-06  4620   0.382E-02    0.516E-03
DAV:  13    -0.551334979702E+03   -0.19806E-04   -0.43190E-06  4410   0.287E-02    0.310E-03
DAV:  14    -0.551335002466E+03   -0.22764E-04   -0.45063E-06  4680   0.279E-02    0.212E-03
DAV:  15    -0.551335030634E+03   -0.28169E-04   -0.65813E-06  4530   0.225E-02    0.198E-03
DAV:  16    -0.551335046674E+03   -0.16039E-04   -0.33149E-06  4545   0.243E-02    0.147E-03
DAV:  17    -0.551335075122E+03   -0.28448E-04   -0.12510E-05  4950   0.201E-02    0.150E-03
DAV:  18    -0.551335087656E+03   -0.12534E-04   -0.23446E-06  4530   0.205E-02    0.112E-03
DAV:  19    -0.551335104561E+03   -0.16906E-04   -0.46732E-06  4410   0.153E-02    0.769E-04
DAV:  20    -0.551335111298E+03   -0.67366E-05   -0.25002E-06  4515   0.201E-02
   1 F= -.55133511E+03 E0= -.55133511E+03  d E =-.152600E-11  mag=     0.0000

  FREE ENERGIE OF THE ION-ELECTRON SYSTEM (eV)
  ---------------------------------------------------
  free  energy   TOTEN  =      -551.33511130 eV

  energy  without entropy=     -551.33511130  energy(sigma->0) =     -551.33511130

 dipolmoment           0.000000      0.000000      0.002627 electrons x Angstroem

 POSITION                                       TOTAL-FORCE (eV/Angst)
 -----------------------------------------------------------------------------------
      3.03984      9.97745     10.58457        -0.000000      0.005634     -0.040610
      1.01328      8.60027     11.12758        -0.000000     -0.002852      0.013135
      3.03984      3.77375     19.52964        -0.000000      0.007776     -0.012340
      1.01328      2.40447     20.08962         0.000000     -0.009366      0.032840
      1.01328      0.30653     10.50020         0.000000      0.018829      0.004731
      3.03984      7.94325     11.22593        -0.000000     -0.028284      0.043424
      1.01328      4.43493     19.43485         0.000000      0.017502     -0.033484
      3.03984      1.74208     20.16308         0.000000     -0.020744      0.000647
      3.03984      1.42410      7.12583        -0.000000      0.017244      0.019469
      1.01328      7.02797     14.62164        -0.000000     -0.028589     -0.025704
      3.03984      5.34518     16.04027        -0.000000      0.025362      0.018991
      1.01328      0.58899     23.52961        -0.000000     -0.016630     -0.026206
      1.01328     10.02452      7.61369         0.000000     -0.021511     -0.083443
      3.03984      6.94091      8.58959         0.000000     -0.070607     -0.081662
      1.01328      4.83684      8.86437         0.000000      0.032516     -0.000855
      3.03984      2.58002      9.49490         0.000000      0.061918     -0.026774
      1.01328      5.68948     12.31976        -0.000000     -0.058002      0.021323
      3.03984      3.40459     12.87759         0.000000     -0.001014      0.045459
      1.01328      1.30282     13.15020        -0.000000      0.016134      0.079821
      3.03984      8.74007     14.07648        -0.000000      0.038690      0.000193
      1.01328      3.63308     16.58543         0.000000     -0.037112     -0.000005
      3.03984      0.74134     17.51171         0.000000     -0.006965     -0.076350
      1.01328      8.96856     17.78433         0.000000     -0.000540     -0.061465
      3.03984      6.68367     18.34216        -0.000000      0.062538     -0.015728
      1.01328      9.79145     21.14576         0.000000     -0.058520      0.046921
      3.03984      7.54087     21.78900         0.000000     -0.027898     -0.012082
      1.01328      5.44119     22.06969        -0.000000      0.046080      0.090318
      3.03984      2.31989     23.05774        -0.000000      0.038413      0.079436
 -----------------------------------------------------------------------------------
    total drift:                                0.000000     -0.001146      0.000391

 magnetization (x)

# of ion       s       p       d       f       tot
--------------------------------------------------
    1        0.004   0.020   0.001   0.000   0.025
    2       -0.004  -0.019  -0.001   0.000  -0.024
    3        0.004   0.019   0.001   0.000   0.024
    4       -0.004  -0.020  -0.001   0.000  -0.024
    5        0.027   0.022   4.382   0.000   4.431
    6       -0.027  -0.022  -4.381  -0.000  -4.430
    7        0.027   0.022   4.380   0.000   4.430
    8       -0.027  -0.022  -4.382  -0.000  -4.431
    9        0.001   0.029   0.000   0.000   0.030
   10        0.003  -0.029   0.001   0.000  -0.025
   11       -0.003   0.029  -0.001   0.000   0.025
   12       -0.001  -0.029  -0.000   0.000  -0.030
   13        0.004  -0.012   0.002   0.000  -0.006
   14        0.001   0.052  -0.001   0.000   0.052
   15        0.002   0.008   0.001   0.000   0.011
   16        0.004  -0.039   0.002   0.000  -0.033
   17       -0.003   0.045  -0.002   0.000   0.039
   18       -0.001  -0.007  -0.001   0.000  -0.009
   19       -0.000  -0.046   0.001   0.000  -0.045
   20       -0.003   0.029  -0.001   0.000   0.025
   21        0.003  -0.029   0.001   0.000  -0.025
   22        0.000   0.046  -0.001   0.000   0.045
   23        0.001   0.008   0.001   0.000   0.010
   24        0.003  -0.045   0.002   0.000  -0.040
   25       -0.004   0.039  -0.002   0.000   0.033
   26       -0.003  -0.008  -0.001   0.000  -0.011
   27       -0.001  -0.053   0.001   0.000  -0.053
   28       -0.004   0.011  -0.002   0.000   0.006
--------------------------------------------------
tot          0.000  -0.000  -0.000   0.000  -0.000
```

For each point the relaxation's driver returned the following. Its force is the largest on a free atom, after the crystal's are taken off.

| Point | Energy (eV) | Work added back (eV) | Largest force (eV/Å) | Surface energy (J/m²) | Expected further fall (J/m²) | Electronic cycles |
| --- | --- | --- | --- | --- | --- | --- |
| 1 | −551.2710 | −0.0124 | 0.160 | 0.2277 | 0.0100 | 16 |
| 2 | −551.3351 | 0.0054 | 0.036 | 0.2189 | 0.0006 | 20 |

At the lowest point, γ = (E_slab + W − N e_crystal)/2A = (−551.3351 + (0.0054) − 28 × (−19.73120))/(2 × 41.86) = 0.01366 eV/Å², or 0.219 J/m². PET-OMat gave 0.263. The largest force on a held atom is 0.08 eV/Å. The relaxation ends here, since the forces on free atoms are under 0.04 eV/Å.

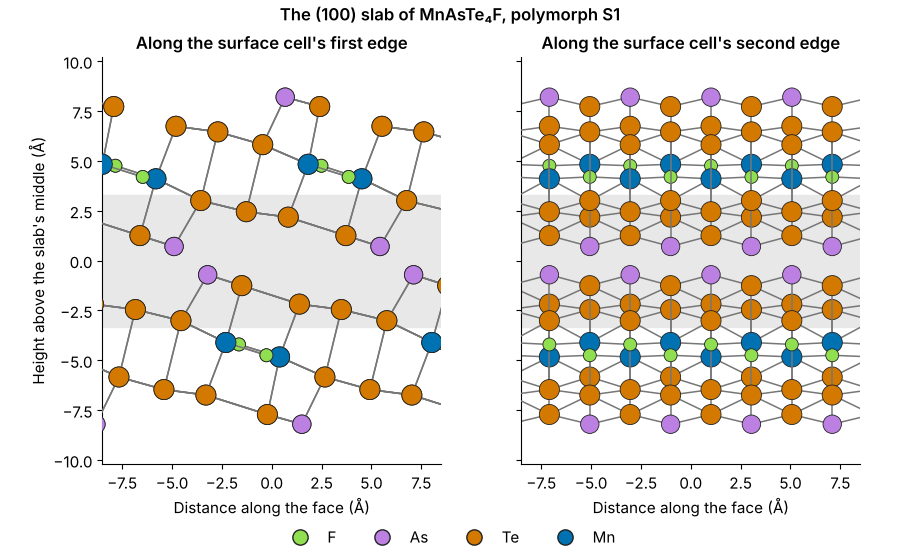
The (100) slab at its lowest point in DFT, seen edge on from two directions, with vacuum above and below. The grey band spans the atoms that were held where the crystal has them.

To test the thickness, the same cut is relaxed in PET-OMat with more repeats and a deeper skin of free atoms, in the cut's own symmetry. It returned:

| Atoms | Thickness (Å) | Energy (eV) | Crystal's energy per atom (eV) | γ (J/m²) |
| --- | --- | --- | --- | --- |
| 28 | 16.38 | −129.3171 | −4.667494 | 0.2627 |
| 42 | 25.28 | −194.7074 | −4.667494 | 0.2540 |
| 56 | 34.18 | −260.0987 | −4.667494 | 0.2451 |

The last repeat changes γ about as much as the one before, or more, so this test hasn't settled. The freed atoms may be relaxing as they would in the crystal, and not because of the face.

To test the mesh, the first point is run again on 8×4×1, with the crystal on 8×4×4. The crystal's energy and then the slab's:

```
  FREE ENERGIE OF THE ION-ELECTRON SYSTEM (eV)
  ---------------------------------------------------
  free  energy   TOTEN  =      -276.24068251 eV

  energy  without entropy=     -276.24065311  energy(sigma->0) =     -276.24066781

  FREE ENERGIE OF THE ION-ELECTRON SYSTEM (eV)
  ---------------------------------------------------
  free  energy   TOTEN  =      -551.27515116 eV

  energy  without entropy=     -551.27515033  energy(sigma->0) =     -551.27515075
```

With −0.0111 eV of work added back, they give 0.2287 J/m² against 0.2277, a change of +0.0010.

Once relaxed it has As and Te outermost. The atom that moved most is As 12, by 0.23 Å. The atoms are numbered in the order of VASP's output. In the table x and y lie in the face and z is the height above the slab's middle, all in Å. The move is from the atom's place in the crystal, and a positive outward move is away from the middle. Neighbours are counted out to the bonds' cutoffs.

| Atom | x | y | z | Move | Outward | Neighbours in the crystal, as cut and relaxed |
| --- | --- | --- | --- | --- | --- | --- |
| F 1 | 3.040 | 9.977 | −4.746 | 0.014 | +0.013 | 3, 3, 3 |
| F 2 | 1.013 | 8.600 | −4.203 | 0.036 | +0.036 | 3, 3, 3 |
| F 3 | 3.040 | 3.774 | 4.199 | 0.032 | +0.032 | 3, 3, 3 |
| F 4 | 1.013 | 2.404 | 4.759 | 0.026 | +0.026 | 3, 3, 3 |
| Mn 5 | 1.013 | 0.307 | −4.831 | 0.007 | +0.006 | 7, 7, 7 |
| Mn 6 | 3.040 | 7.943 | −4.105 | 0.030 | +0.030 | 7, 7, 7 |
| Mn 7 | 1.013 | 4.435 | 4.104 | 0.029 | +0.028 | 7, 7, 7 |
| Mn 8 | 3.040 | 1.742 | 4.832 | 0.007 | +0.007 | 7, 7, 7 |
| As 9 | 3.040 | 1.424 | −8.205 | 0.204 | +0.014 | 3, 3, 3 |
| As 10 | 1.013 | 7.028 | −0.709 | held |  | 3, 3, 3 |
| As 11 | 3.040 | 5.345 | 0.709 | held |  | 3, 3, 3 |
| As 12 | 1.013 | 0.589 | 8.199 | 0.234 | +0.008 | 3, 3, 3 |
| Te 13 | 1.013 | 10.025 | −7.717 | 0.200 | +0.071 | 5, 5, 5 |
| Te 14 | 3.040 | 6.941 | −6.741 | 0.022 | +0.022 | 5, 5, 5 |
| Te 15 | 1.013 | 4.837 | −6.467 | 0.021 | +0.020 | 5, 5, 5 |
| Te 16 | 3.040 | 2.580 | −5.836 | 0.057 | −0.053 | 6, 6, 6 |
| Te 17 | 1.013 | 5.689 | −3.011 | held |  | 6, 6, 6 |
| Te 18 | 3.040 | 3.405 | −2.453 | held |  | 5, 5, 5 |
| Te 19 | 1.013 | 1.303 | −2.181 | held |  | 5, 5, 5 |
| Te 20 | 3.040 | 8.740 | −1.254 | held |  | 5, 5, 5 |
| Te 21 | 1.013 | 3.633 | 1.254 | held |  | 5, 5, 5 |
| Te 22 | 3.040 | 0.741 | 2.181 | held |  | 5, 5, 5 |
| Te 23 | 1.013 | 8.969 | 2.453 | held |  | 5, 5, 5 |
| Te 24 | 3.040 | 6.684 | 3.011 | held |  | 6, 6, 6 |
| Te 25 | 1.013 | 9.791 | 5.815 | 0.078 | −0.074 | 6, 6, 6 |
| Te 26 | 3.040 | 7.541 | 6.458 | 0.016 | +0.011 | 5, 5, 5 |
| Te 27 | 1.013 | 5.441 | 6.739 | 0.024 | +0.019 | 5, 5, 3 |
| Te 28 | 3.040 | 2.320 | 7.727 | 0.230 | +0.081 | 5, 5, 3 |

These are the cut slab's bonds that have an atom within 2 Å of the outermost ones, with the same pairs of atoms after relaxing.

| Bond | Count | Mean and range as cut (Å) | Relaxed (Å) |
| --- | --- | --- | --- |
| As–Te | 6 | 2.693 (2.66 to 2.71) | 2.684 (2.64 to 2.71) |
| Mn–Te | 4 | 2.879 (2.83 to 2.93) | 2.886 (2.82 to 2.95) |
| Te–Te | 14 | 3.273 (2.93 to 3.65) | 3.326 (2.93 to 3.85) |

The surface stress f is the face's pull on the crystal along it. VASP printed these stresses for the slab's lowest point and then for the crystal, where a negative one is tension. x and y are those of the coordinates above, in which the surface cell's edges are (4.053, 0.000) and (0.000, 10.329) Å.

```
  Direction    XX          YY          ZZ          XY          YZ          ZX
  in kB      -3.27275    -0.61323     0.71604     0.00000     0.06697     0.00000

  Direction    XX          YY          ZZ          XY          YZ          ZX
  in kB      -0.34618     0.68920     2.01189     0.00000     0.55344     0.00000
```

With the slab's cell of 1283.6 Å³, and the 745.2 Å³ that its atoms fill in the crystal, f = −0.01 (σ_slab V_slab − σ_crystal V_crystal)/2A in N/m. So f_xx = −0.01 × (−3.273 × 1283.6 − (−0.346) × 745.2)/(2 × 41.86) = 0.47 N/m, and likewise f_yy = 0.16 and f_xy = 0.00. Its principal values are 0.16 and 0.47 N/m. A positive value means that the face would shrink, and each is the mean of the slab's two sides.

At point 1, one step from the lowest, the slab's stress was:

```
  Direction    XX          YY          ZZ          XY          YZ          ZX
  in kB      -3.09125     0.78327     5.22722     0.00000     0.28353     0.00000
```

That step changes a principal value by at most 0.21 N/m.

At the starting geometry the slab's stress and the crystal's on the finer mesh were:

```
  Direction    XX          YY          ZZ          XY          YZ          ZX
  in kB      -3.35853     0.85992     5.39550     0.00000     0.30651     0.00000

  Direction    XX          YY          ZZ          XY          YZ          ZX
  in kB      -1.21155     0.19816     2.15028     0.00000     0.77410     0.00000
```

There f_xx, f_yy and f_xy are 0.44, −0.06 and 0.00 N/m on the usual mesh, and 0.41, −0.11 and 0.00 on the finer. The largest change of a principal value is 0.06 N/m.

The error bar of this face's principal stresses, in N/m, is 0.214 for the last step and 0.055 for the mesh, which combine as √(0.214² + 0.055²) = 0.221. It leaves out the thickness and the held atoms.

By Tersoff and Hamann's rule, an STM's current follows the density of the states between the Fermi level and the bias, at the tip. The tip is set to follow the density that those states have on average 2.5 Å above the outermost atom, or 8 times their largest near 5 Å if that is more. From VASP's partial densities the program returned:

| States | Window on the slab's zero (eV) | Levels in it | Density followed (e/Å³) | Lowest and highest tip (Å) | Corrugation (Å) |
| --- | --- | --- | --- | --- | --- |
| filled | 0.35 to 0.86 | 40 | 3.10e−05 | 1.07 and 3.07 | 2.00 |
| empty | 1.13 to 1.64 | 14 | 1.92e−05 | 0.27 and 3.12 | 2.85 |

The tip is kept between −2.0 and 5 Å. An image that rests on few levels depends on the k-mesh. A crystal with a gap would have to be doped, or be a thin film on a conductor, to be imaged.

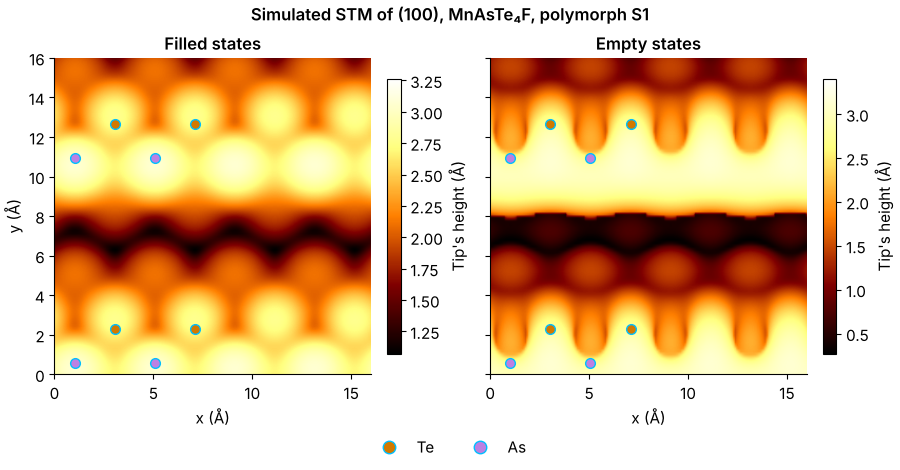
The (100) slab's upper side in a simulated constant-current STM, from its filled and empty states within 0.5 eV of the gap. Heights are from the outermost atom, and the atoms within 1.2 Å of that are marked in the left half.

#### The (001) face

The slab has 28 atoms in 2 repeats of the crystal, and as cut is 17.3 Å thick between its outermost atoms, with 14.3 Å of vacuum. Its surface cell is 4.053 by 9.809 Å at 90.0°, with an area of 39.76 Å², and its k-mesh is 6×3×1. The cut breaks 2 Mn–F bonds and 4 Te–Te bonds in each surface cell. A symmetry turns one side into the other, so the slab has no dipole. The 10 atoms nearest the middle are held.

The crystal itself is calculated first, in a cell with the same surface vectors and a 6×3×3 mesh, so that errors of the mesh cancel. VASP printed:

```
  FREE ENERGIE OF THE ION-ELECTRON SYSTEM (eV)
  ---------------------------------------------------
  free  energy   TOTEN  =      -276.23696342 eV

  energy  without entropy=     -276.23696341  energy(sigma->0) =     -276.23696341

 POSITION                                       TOTAL-FORCE (eV/Angst)
 -----------------------------------------------------------------------------------
      1.01328      3.26377      5.42676         0.000000      0.001968      0.008478
      3.03984      3.32668      3.94489        -0.000000     -0.001968     -0.008478
      3.03984      3.07042      6.06219        -0.000000      0.005509      0.022964
      1.01328      3.52004      3.30946         0.000000     -0.005509     -0.022964
      1.01328      5.73873      8.31001        -0.000000     -0.016452      0.013530
      3.03984      0.85172      1.06164        -0.000000      0.016452     -0.013530
      3.03984      3.50303      0.81503         0.000000     -0.000694     -0.062102
      1.01328      6.33936      3.51421         0.000000      0.083788     -0.000272
      3.03984      5.96395      6.52738         0.000000      0.077323     -0.005584
      1.01328     -0.38524      7.87903         0.000000     -0.002444     -0.013251
      3.03984      0.25110      5.85744        -0.000000     -0.083788      0.000272
      1.01328      3.08743      8.55662        -0.000000      0.000694      0.062102
      1.01328      0.62650      2.84427         0.000000     -0.077323      0.005584
      3.03984      6.97570      1.49262        -0.000000      0.002444      0.013251
 -----------------------------------------------------------------------------------
    total drift:                               -0.000774     -0.000159      0.000420
```

Its 14 atoms have −276.2370 eV, or −19.73121 eV each, and its largest force is 0.084 eV/Å. Those leftover forces are taken off the slab's, and the work that they do is added back to its energy, so that only the face moves the atoms.

The slab's point 1:

```
       N       E                     dE             d eps       ncg     rms          rms(c)
DAV:   1    -0.550448699588E+03   -0.55045E+03   -0.62537E+00  8475   0.170E+01    0.309E+00
DAV:   2    -0.550494245267E+03   -0.45546E-01   -0.68814E-01  9870   0.451E+00    0.462E+00
DAV:   3    -0.550503639149E+03   -0.93939E-02   -0.44042E-02  9000   0.102E+00    0.511E+00
DAV:   4    -0.550486345294E+03    0.17294E-01   -0.15423E-02  9735   0.161E+00    0.439E+00
DAV:   5    -0.550474363024E+03    0.11982E-01   -0.80034E-02  9510   0.264E+00    0.261E+00
DAV:   6    -0.550476370501E+03   -0.20075E-02   -0.26997E-02  8460   0.932E-01    0.167E+00
DAV:   7    -0.550475954057E+03    0.41644E-03   -0.34675E-03  9990   0.470E-01    0.130E+00
DAV:   8    -0.550475949742E+03    0.43152E-05   -0.14464E-03  9750   0.265E-01    0.898E-01
DAV:   9    -0.550475773184E+03    0.17656E-03   -0.42030E-04  9135   0.127E-01    0.490E-01
DAV:  10    -0.550475787341E+03   -0.14157E-04   -0.26730E-04  9000   0.767E-02    0.281E-01
DAV:  11    -0.550475842658E+03   -0.55317E-04   -0.34678E-05  6840   0.504E-02    0.185E-01
DAV:  12    -0.550475985657E+03   -0.14300E-03   -0.59286E-05  6330   0.564E-02    0.849E-02
DAV:  13    -0.550476031681E+03   -0.46024E-04   -0.18238E-05  5385   0.358E-02    0.396E-02
DAV:  14    -0.550476066200E+03   -0.34519E-04   -0.14960E-05  4620   0.325E-02    0.227E-02
DAV:  15    -0.550476111560E+03   -0.45360E-04   -0.13801E-05  5145   0.320E-02    0.671E-03
DAV:  16    -0.550476158073E+03   -0.46513E-04   -0.17063E-05  4590   0.296E-02    0.526E-03
DAV:  17    -0.550476173480E+03   -0.15406E-04   -0.49704E-06  4725   0.286E-02    0.385E-03
DAV:  18    -0.550476189981E+03   -0.16501E-04   -0.52670E-06  4140   0.260E-02    0.577E-03
DAV:  19    -0.550476212609E+03   -0.22628E-04   -0.15056E-05  4950   0.284E-02    0.475E-03
DAV:  20    -0.550476223474E+03   -0.10865E-04   -0.92309E-06  4680   0.260E-02    0.678E-03
DAV:  21    -0.550476228188E+03   -0.47147E-05   -0.54412E-06  4605   0.259E-02
   1 F= -.55047623E+03 E0= -.55047618E+03  d E =-.100591E-03  mag=     0.0001

  FREE ENERGIE OF THE ION-ELECTRON SYSTEM (eV)
  ---------------------------------------------------
  free  energy   TOTEN  =      -550.47622819 eV

  energy  without entropy=     -550.47612760  energy(sigma->0) =     -550.47617789

 POSITION                                       TOTAL-FORCE (eV/Angst)
 -----------------------------------------------------------------------------------
      1.01328      3.29140      6.80757        -0.000000      0.004627      0.175904
      3.03984      8.79332     15.02979         0.000000     -0.012612      0.027937
      1.01328      8.73041     16.51165        -0.000000      0.017552     -0.031005
      3.03984      4.42716     24.73893        -0.000000     -0.007533     -0.164829
      3.03984      3.14126      7.45949         0.000000     -0.054483      0.039717
      1.01328      8.98667     14.39435        -0.000000      0.014178     -0.037082
      3.03984      8.53705     17.14709        -0.000000     -0.028836      0.035605
      1.01328      4.57293     24.09224         0.000000      0.062887     -0.051509
      1.01328      5.69092     10.03903         0.000000      0.081948     -0.016052
      3.03984      6.36047     12.15320         0.000000      0.063540      0.002457
      1.01328      1.35780     19.38592        -0.000000     -0.069403      0.016594
      3.03984      2.01989     21.50741        -0.000000     -0.066405      0.029692
      3.03984      0.32218      7.61129         0.000000     -0.043077     -0.068685
      3.03984      5.92378      8.27639        -0.000000      0.029167     -0.055392
      1.01328      9.51445      9.61708        -0.000000      0.005017     -0.106859
      1.01328      3.05222     10.24651        -0.000000     -0.076612      0.024868
      3.03984      9.01558     11.92371        -0.000000     -0.066646     -0.012328
      3.03984      2.63288     12.57752        -0.000000      0.074380     -0.110310
      1.01328      6.09314     13.92916         0.000000     -0.130216      0.013540
      1.01328      1.99654     14.59910         0.000000      0.088410      0.065371
      3.03984      5.71773     16.94234        -0.000000     -0.083574     -0.070085
      3.03984      1.62114     17.61228        -0.000000      0.140913     -0.025708
      1.01328      5.08139     18.96392        -0.000000     -0.077792      0.111101
      1.01328      8.51215     19.61558        -0.000000      0.066105      0.013005
      3.03984      4.65826     21.29219        -0.000000      0.076722     -0.021137
      3.03984      8.01159     21.91970         0.000000     -0.015956      0.109868
      1.01328      1.79640     23.27405         0.000000     -0.049141      0.028638
      1.01328      7.38900     23.92360         0.000000      0.056842      0.076684
 -----------------------------------------------------------------------------------
    total drift:                                0.000000     -0.013258      0.002184
```

The slab's point 2, which is its lowest:

```
       N       E                     dE             d eps       ncg     rms          rms(c)
DAV:   1    -0.487515809891E+03   -0.48752E+03   -0.27242E+03  7965   0.471E+02    0.163E+01
DAV:   2    -0.544340879755E+03   -0.56825E+02   -0.44923E+02  9870   0.122E+02    0.112E+01
DAV:   3    -0.549647496120E+03   -0.53066E+01   -0.14263E+01  7980   0.145E+01    0.701E+00
DAV:   4    -0.550470785772E+03   -0.82329E+00   -0.20453E+00 10140   0.116E+01    0.220E+00
DAV:   5    -0.550532915445E+03   -0.62130E-01   -0.32780E-01  9990   0.347E+00    0.121E+00
DAV:   6    -0.550541332401E+03   -0.84170E-02   -0.21416E-02  9570   0.865E-01    0.834E-01
DAV:   7    -0.550549367502E+03   -0.80351E-02   -0.25209E-02  9615   0.107E+00    0.387E-01
DAV:   8    -0.550553236730E+03   -0.38692E-02   -0.77183E-03  9390   0.557E-01    0.141E-01
DAV:   9    -0.550554038969E+03   -0.80224E-03   -0.16765E-03  9705   0.192E-01    0.985E-02
DAV:  10    -0.550554307531E+03   -0.26856E-03   -0.16413E-04  8985   0.127E-01    0.552E-02
DAV:  11    -0.550554497721E+03   -0.19019E-03   -0.23297E-04  8895   0.962E-02    0.240E-02
DAV:  12    -0.550554510586E+03   -0.12865E-04   -0.52799E-05  7935   0.505E-02    0.133E-02
DAV:  13    -0.550554545716E+03   -0.35131E-04   -0.11385E-05  5250   0.344E-02    0.753E-03
DAV:  14    -0.550554599078E+03   -0.53362E-04   -0.89394E-06  4965   0.335E-02    0.346E-03
DAV:  15    -0.550554621394E+03   -0.22316E-04   -0.65651E-06  4485   0.279E-02    0.216E-03
DAV:  16    -0.550554636723E+03   -0.15328E-04   -0.68680E-06  4695   0.229E-02    0.221E-03
DAV:  17    -0.550554647298E+03   -0.10575E-04   -0.36844E-06  4440   0.289E-02    0.126E-03
DAV:  18    -0.550554663596E+03   -0.16298E-04   -0.98207E-06  4545   0.198E-02    0.142E-03
DAV:  19    -0.550554669351E+03   -0.57552E-05   -0.38588E-06  4650   0.247E-02
   1 F= -.55055467E+03 E0= -.55055458E+03  d E =-.171213E-03  mag=    -0.0000

  FREE ENERGIE OF THE ION-ELECTRON SYSTEM (eV)
  ---------------------------------------------------
  free  energy   TOTEN  =      -550.55466935 eV

  energy  without entropy=     -550.55449814  energy(sigma->0) =     -550.55458375

 POSITION                                       TOTAL-FORCE (eV/Angst)
 -----------------------------------------------------------------------------------
      1.01328      3.22595      6.99936         0.000000     -0.008557      0.014969
      3.03984      8.79332     15.02979         0.000000     -0.007693      0.002063
      1.01328      8.73041     16.51165        -0.000000      0.008613     -0.001309
      3.03984      4.49004     24.54383         0.000000      0.005590     -0.019901
      3.03984      3.04454      7.62737        -0.000000      0.021821      0.012453
      1.01328      8.98667     14.39435        -0.000000      0.013780     -0.063264
      3.03984      8.53705     17.14709        -0.000000     -0.021119      0.062843
      1.01328      4.67000     23.91433        -0.000000     -0.028840     -0.005554
      1.01328      5.69705     10.00570         0.000000     -0.036223      0.002501
      3.03984      6.35579     12.15272         0.000000      0.027276     -0.021854
      1.01328      1.35874     19.38915         0.000000     -0.022132      0.020587
      3.03984      2.01931     21.53586         0.000000      0.034624     -0.006895
      3.03984      0.24080      7.53807         0.000000     -0.084792      0.015185
      3.03984      5.87544      8.24195         0.000000      0.071563      0.001838
      1.01328      9.46010      9.54815         0.000000     -0.004189      0.005590
      1.01328      3.03669     10.24845         0.000000      0.013564      0.056935
      3.03984      8.99431     11.90108         0.000000     -0.008180     -0.067964
      3.03984      2.63288     12.57752         0.000000      0.025526     -0.050472
      1.01328      6.09314     13.92916         0.000000     -0.139358     -0.002354
      1.01328      1.99654     14.59910         0.000000      0.094481      0.035757
      3.03984      5.71773     16.94234         0.000000     -0.095104     -0.034543
      3.03984      1.62114     17.61228         0.000000      0.138773      0.003433
      1.01328      5.08139     18.96392         0.000000     -0.021504      0.051484
      1.01328      8.52978     19.64115         0.000000      0.006246      0.064835
      3.03984      4.68050     21.29438         0.000000     -0.019912     -0.057067
      3.03984      8.06179     21.99336         0.000000      0.014471     -0.001597
      1.01328      1.83735     23.29891         0.000000     -0.061726      0.001685
      1.01328      7.47399     24.00460         0.000000      0.083001     -0.019381
 -----------------------------------------------------------------------------------
    total drift:                                0.000000     -0.016833      0.003203

 magnetization (x)

# of ion       s       p       d       f       tot
--------------------------------------------------
    1       -0.007  -0.052  -0.002   0.000  -0.061
    2        0.004   0.019   0.001   0.000   0.024
    3       -0.004  -0.019  -0.001   0.000  -0.024
    4        0.007   0.052   0.002   0.000   0.061
    5       -0.033  -0.021  -4.385  -0.000  -4.439
    6        0.026   0.022   4.381   0.000   4.429
    7       -0.026  -0.022  -4.381  -0.000  -4.429
    8        0.033   0.021   4.385   0.000   4.439
    9        0.003  -0.015   0.001   0.000  -0.011
   10       -0.001   0.023  -0.000   0.000   0.021
   11        0.001  -0.023   0.000   0.000  -0.021
   12       -0.003   0.015  -0.001   0.000   0.011
   13        0.001   0.056  -0.001   0.000   0.055
   14       -0.001   0.022  -0.001   0.000   0.020
   15        0.002   0.004   0.001   0.000   0.008
   16       -0.003   0.034  -0.002   0.000   0.030
   17        0.004  -0.034   0.002   0.000  -0.028
   18       -0.001  -0.008  -0.001   0.000  -0.010
   19        0.003  -0.015   0.001   0.000  -0.010
   20       -0.000  -0.043   0.001   0.000  -0.042
   21        0.000   0.043  -0.001   0.000   0.042
   22       -0.003   0.015  -0.001   0.000   0.010
   23        0.001   0.008   0.001   0.000   0.010
   24       -0.004   0.034  -0.002   0.000   0.028
   25        0.003  -0.035   0.002   0.000  -0.030
   26       -0.002  -0.004  -0.001   0.000  -0.008
   27        0.001  -0.022   0.001   0.000  -0.020
   28       -0.001  -0.055   0.001   0.000  -0.055
--------------------------------------------------
tot         -0.000  -0.000   0.000   0.000   0.000
```

For each point the relaxation's driver returned the following. Its force is the largest on a free atom, after the crystal's are taken off.

| Point | Energy (eV) | Work added back (eV) | Largest force (eV/Å) | Surface energy (J/m²) | Expected further fall (J/m²) | Electronic cycles |
| --- | --- | --- | --- | --- | --- | --- |
| 1 | −550.4762 | −0.0387 | 0.172 | 0.3947 | 0.0123 | 21 |
| 2 | −550.5546 | −0.0208 | 0.028 | 0.3825 | 0.0002 | 19 |

At the lowest point, γ = (E_slab + W − N e_crystal)/2A = (−550.5546 + (−0.0208) − 28 × (−19.73121))/(2 × 39.76) = 0.02388 eV/Å², or 0.383 J/m². PET-OMat gave 0.317. The largest force on a held atom is 0.14 eV/Å. The relaxation ends here, since the forces on free atoms are under 0.04 eV/Å.

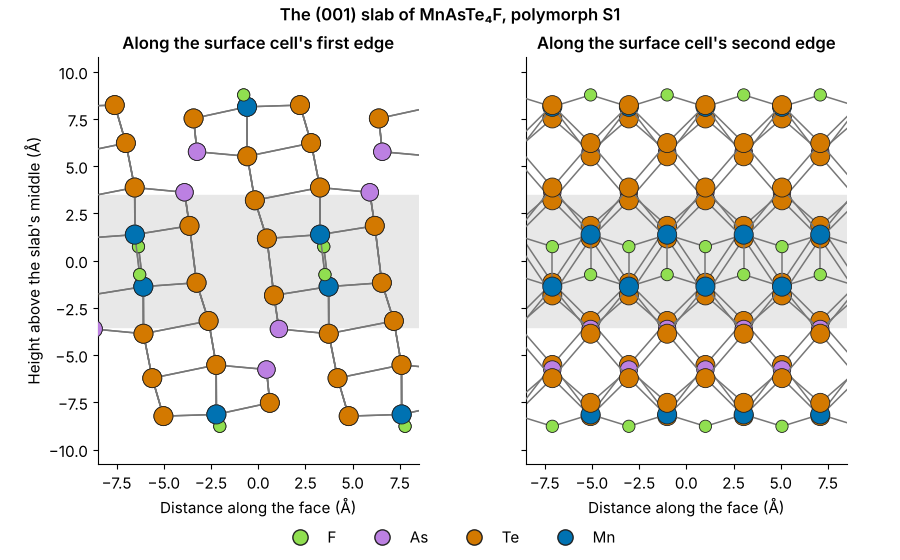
The (001) slab at its lowest point in DFT, seen edge on from two directions, with vacuum above and below. The grey band spans the atoms that were held where the crystal has them.

To test the thickness, the same cut is relaxed in PET-OMat with more repeats and a deeper skin of free atoms, in the cut's own symmetry. It returned:

| Atoms | Thickness (Å) | Energy (eV) | Crystal's energy per atom (eV) | γ (J/m²) |
| --- | --- | --- | --- | --- |
| 28 | 17.26 | −129.1362 | −4.668186 | 0.3169 |
| 42 | 26.63 | −194.5064 | −4.668186 | 0.3138 |
| 56 | 36.00 | −259.8625 | −4.668186 | 0.3135 |

Once relaxed it has F and Te outermost. The atom that moved most is Mn 8, by 0.15 Å. The atoms are numbered in the order of VASP's output. In the table x and y lie in the face and z is the height above the slab's middle, all in Å. The move is from the atom's place in the crystal, and a positive outward move is away from the middle. Neighbours are counted out to the bonds' cutoffs.

| Atom | x | y | z | Move | Outward | Neighbours in the crystal, as cut and relaxed |
| --- | --- | --- | --- | --- | --- | --- |
| F 1 | 1.013 | 3.226 | −8.771 | 0.146 | +0.141 | 3, 2, 2 |
| F 2 | 3.040 | 8.793 | −0.741 | held |  | 3, 3, 3 |
| F 3 | 1.013 | 8.730 | 0.741 | held |  | 3, 3, 3 |
| F 4 | 3.040 | 4.490 | 8.773 | 0.148 | +0.142 | 3, 2, 2 |
| Mn 5 | 3.040 | 3.045 | −8.143 | 0.150 | +0.148 | 7, 6, 6 |
| Mn 6 | 1.013 | 8.987 | −1.376 | held |  | 7, 7, 7 |
| Mn 7 | 3.040 | 8.537 | 1.376 | held |  | 7, 7, 7 |
| Mn 8 | 1.013 | 4.670 | 8.144 | 0.151 | +0.148 | 7, 6, 6 |
| As 9 | 1.013 | 5.697 | −5.765 | 0.045 | +0.018 | 3, 3, 3 |
| As 10 | 3.040 | 6.356 | −3.618 | 0.038 | −0.006 | 3, 3, 3 |
| As 11 | 1.013 | 1.359 | 3.618 | 0.038 | −0.006 | 3, 3, 3 |
| As 12 | 3.040 | 2.019 | 5.765 | 0.047 | +0.018 | 3, 3, 3 |
| Te 13 | 3.040 | 0.241 | −8.233 | 0.034 | +0.033 | 5, 3, 3 |
| Te 14 | 3.040 | 5.875 | −7.529 | 0.089 | −0.001 | 5, 3, 3 |
| Te 15 | 1.013 | 9.460 | −6.223 | 0.057 | +0.044 | 5, 5, 5 |
| Te 16 | 1.013 | 3.037 | −5.522 | 0.055 | +0.021 | 6, 6, 6 |
| Te 17 | 3.040 | 8.994 | −3.870 | 0.025 | −0.001 | 6, 6, 6 |
| Te 18 | 3.040 | 2.633 | −3.193 | held |  | 5, 5, 5 |
| Te 19 | 1.013 | 6.093 | −1.842 | held |  | 5, 5, 5 |
| Te 20 | 1.013 | 1.997 | −1.172 | held |  | 5, 5, 5 |
| Te 21 | 3.040 | 5.718 | 1.172 | held |  | 5, 5, 5 |
| Te 22 | 3.040 | 1.621 | 1.842 | held |  | 5, 5, 5 |
| Te 23 | 1.013 | 5.081 | 3.193 | held |  | 5, 5, 5 |
| Te 24 | 1.013 | 8.530 | 3.870 | 0.024 | 0.000 | 6, 6, 6 |
| Te 25 | 3.040 | 4.681 | 5.524 | 0.058 | +0.023 | 6, 6, 6 |
| Te 26 | 3.040 | 8.062 | 6.223 | 0.058 | +0.044 | 5, 5, 5 |
| Te 27 | 1.013 | 1.837 | 7.528 | 0.087 | −0.002 | 5, 3, 3 |
| Te 28 | 1.013 | 7.474 | 8.234 | 0.036 | +0.034 | 5, 3, 3 |

These are the cut slab's bonds that have an atom within 2 Å of the outermost ones, with the same pairs of atoms after relaxing.

| Bond | Count | Mean and range as cut (Å) | Relaxed (Å) |
| --- | --- | --- | --- |
| Mn–F | 4 | 2.133 (2.13) | 2.130 (2.13) |
| As–Te | 4 | 2.708 (2.71) | 2.692 (2.69) |
| Mn–Te | 8 | 3.046 (2.83 to 3.21) | 3.082 (2.81 to 3.31) |
| Te–Te | 4 | 2.932 (2.93) | 2.915 (2.91 to 2.92) |

The surface stress f is the face's pull on the crystal along it. VASP printed these stresses for the slab's lowest point and then for the crystal, where a negative one is tension. x and y are those of the coordinates above, in which the surface cell's edges are (4.053, 0.000) and (0.000, 9.809) Å.

```
  Direction    XX          YY          ZZ          XY          YZ          ZX
  in kB     -12.24723     1.38171    -2.00980     0.00000     0.45125     0.00000

  Direction    XX          YY          ZZ          XY          YZ          ZX
  in kB      -0.33445     2.21558     0.50737     0.00000     0.11515     0.00000
```

With the slab's cell of 1254.1 Å³, and the 745.2 Å³ that its atoms fill in the crystal, f = −0.01 (σ_slab V_slab − σ_crystal V_crystal)/2A in N/m. So f_xx = −0.01 × (−12.247 × 1254.1 − (−0.334) × 745.2)/(2 × 39.76) = 1.90 N/m, and likewise f_yy = −0.01 and f_xy = 0.00. Its principal values are −0.01 and 1.90 N/m. A positive value means that the face would shrink, and each is the mean of the slab's two sides.

At point 1, one step from the lowest, the slab's stress was:

```
  Direction    XX          YY          ZZ          XY          YZ          ZX
  in kB     -12.35990     0.92075    -1.76996     0.00000     0.89227     0.00000
```

That step changes a principal value by at most 0.07 N/m.

The error bar of this face's principal stresses, in N/m, is 0.073 for the last step and 0.055 for the mesh, as tested on (100), which combine as √(0.073² + 0.055²) = 0.091. It leaves out the thickness and the held atoms.

By Tersoff and Hamann's rule, an STM's current follows the density of the states between the Fermi level and the bias, at the tip. The tip is set to follow the density that those states have on average 2.5 Å above the outermost atom, or 8 times their largest near 5 Å if that is more. From VASP's partial densities the program returned:

| States | Window on the slab's zero (eV) | Levels in it | Density followed (e/Å³) | Lowest and highest tip (Å) | Corrugation (Å) |
| --- | --- | --- | --- | --- | --- |
| filled | 0.43 to 0.94 | 52 | 4.08e−05 | 1.38 and 3.05 | 1.67 |
| empty | 1.02 to 1.53 | 8 | 4.24e−06 | 1.79 and 2.94 | 1.15 |

The tip is kept between −2.0 and 5 Å. An image that rests on few levels depends on the k-mesh. A crystal with a gap would have to be doped, or be a thin film on a conductor, to be imaged.

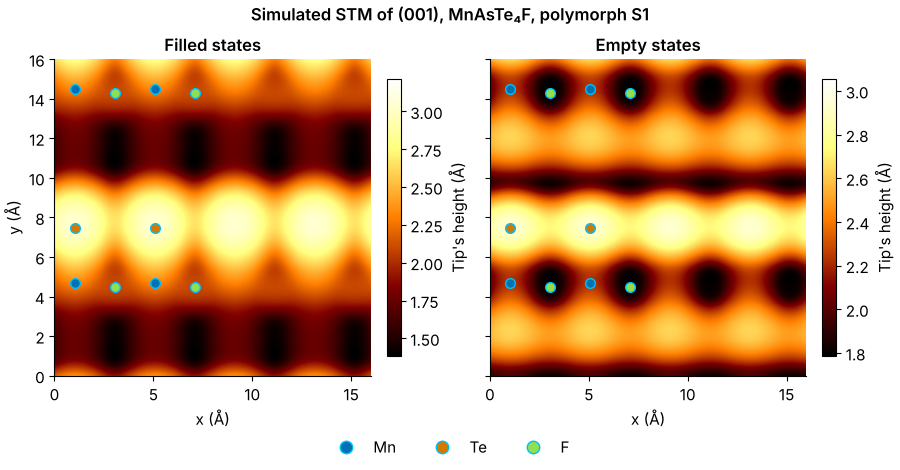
The (001) slab's upper side in a simulated constant-current STM, from its filled and empty states within 0.5 eV of its highest filled and lowest empty levels. Heights are from the outermost atom, and the atoms within 1.2 Å of that are marked in the left half.

#### The (011) face

The slab has 56 atoms in 4 repeats of the crystal, and as cut is 14.2 Å thick between its outermost atoms, with 14.3 Å of vacuum. Its surface cell is 9.809 by 11.096 Å at 113.0°, with an area of 100.16 Å², and its k-mesh is 3×3×1. The cut breaks 6 Te–Te bonds, 2 As–Te bonds, 2 Mn–Te bonds and 2 Mn–F bonds in each surface cell. For speed the projectors are applied in real space, here and in the crystal's run. Its two sides are alike as cut, and stay nearly so. A dipole correction is applied. The 20 atoms nearest the middle are held.

The crystal itself is calculated first, in a cell with the same surface vectors and a 3×3×6 mesh, so that errors of the mesh cancel. VASP printed:

```
  FREE ENERGIE OF THE ION-ELECTRON SYSTEM (eV)
  ---------------------------------------------------
  free  energy   TOTEN  =      -276.24458813 eV

  energy  without entropy=     -276.24458813  energy(sigma->0) =     -276.24458813

 POSITION                                       TOTAL-FORCE (eV/Angst)
 -----------------------------------------------------------------------------------
     -2.20287      4.57867      2.06869         0.002051      0.007839      0.003390
      7.66950      2.41410      3.34051        -0.002051     -0.007839     -0.003390
     -2.39622      5.96634      0.46087         0.001350      0.019664      0.008505
      7.86286      2.63533      1.22822        -0.001350     -0.019664     -0.008505
      0.27210      7.22503      3.21321        -0.021522      0.011804      0.005105
      5.19454     -0.23226      2.19599         0.021522     -0.011804     -0.005105
      7.84585     -0.45860      2.09810        -0.001726     -0.058326     -0.025225
      0.87272      2.82325      1.30950         0.072487      0.004697      0.002031
      0.49732      6.39331      0.64553         0.078176     -0.001892     -0.000818
      3.95758      6.82946      3.04213         0.000030     -0.008051     -0.003482
      4.59391      5.77841      0.37960        -0.072487     -0.004697     -0.002031
     -2.37921      7.45137      3.31110         0.001726      0.058326      0.025225
      4.96932      2.20836      1.04356        -0.078176      0.001892      0.000818
      1.50906      0.16331      2.36708        -0.000030      0.008051      0.003482
 -----------------------------------------------------------------------------------
    total drift:                                0.000083      0.000158     -0.000296
```

Its 14 atoms have −276.2446 eV, or −19.73176 eV each, and its largest force is 0.078 eV/Å. Those leftover forces are taken off the slab's, and the work that they do is added back to its energy, so that only the face moves the atoms.

The slab's point 1:

```
       N       E                     dE             d eps       ncg     rms          rms(c)
DAV:   1    -0.109913822993E+04   -0.10991E+04   -0.13882E+01 10785   0.192E+01    0.520E+00
DAV:   2    -0.109910305398E+04    0.35176E-01   -0.72756E+00 11565   0.157E+01    0.505E+00
DAV:   3    -0.109880980368E+04    0.29325E+00   -0.20269E+00 11535   0.774E+00    0.478E+00
DAV:   4    -0.109885898814E+04   -0.49184E-01   -0.27396E-01 11745   0.172E+00    0.547E+00
DAV:   5    -0.109885433495E+04    0.46532E-02   -0.49960E-02 11535   0.226E+00    0.586E+00
DAV:   6    -0.109884719266E+04    0.71423E-02   -0.62273E-02 11340   0.262E+00    0.718E+00
DAV:   7    -0.109884809982E+04   -0.90716E-03   -0.63824E-02 11010   0.213E+00    0.103E+01
DAV:   8    -0.109885767044E+04   -0.95706E-02   -0.97529E-01 10545   0.826E+00    0.573E+00
DAV:   9    -0.109886216150E+04   -0.44911E-02   -0.17886E-01 10740   0.218E+00    0.504E+00
DAV:  10    -0.109884193845E+04    0.20223E-01   -0.46275E-02 10965   0.181E+00    0.272E+00
DAV:  11    -0.109883694012E+04    0.49983E-02   -0.28869E-02 11175   0.117E+00    0.109E+00
DAV:  12    -0.109883673128E+04    0.20884E-03   -0.63232E-03 11775   0.652E-01    0.508E-01
DAV:  13    -0.109883649368E+04    0.23760E-03   -0.23017E-03 11325   0.352E-01    0.102E-01
DAV:  14    -0.109883648317E+04    0.10509E-04   -0.57928E-04 11130   0.176E-01    0.774E-02
DAV:  15    -0.109883658030E+04   -0.97124E-04   -0.43484E-04  9225   0.855E-02    0.802E-02
DAV:  16    -0.109883672234E+04   -0.14205E-03   -0.14419E-04  7335   0.651E-02    0.681E-02
DAV:  17    -0.109883685711E+04   -0.13477E-03   -0.11620E-04  7305   0.709E-02    0.184E-02
DAV:  18    -0.109883695603E+04   -0.98917E-04   -0.41227E-05  5955   0.478E-02    0.190E-02
DAV:  19    -0.109883707459E+04   -0.11856E-03   -0.51255E-05  6030   0.414E-02    0.229E-02
DAV:  20    -0.109883716987E+04   -0.95283E-04   -0.37730E-05  6000   0.440E-02    0.598E-03
DAV:  21    -0.109883723903E+04   -0.69152E-04   -0.22699E-05  5610   0.413E-02    0.458E-03
DAV:  22    -0.109883729270E+04   -0.53668E-04   -0.38451E-05  5910   0.367E-02    0.104E-02
DAV:  23    -0.109883733154E+04   -0.38849E-04   -0.20696E-05  5520   0.367E-02    0.597E-03
DAV:  24    -0.109883738045E+04   -0.48906E-04   -0.49696E-05  6270   0.346E-02    0.272E-03
DAV:  25    -0.109883739549E+04   -0.15037E-04   -0.13187E-05  5430   0.323E-02
   1 F= -.10988374E+04 E0= -.10988341E+04  d E =-.654477E-02  mag=     0.0295

  FREE ENERGIE OF THE ION-ELECTRON SYSTEM (eV)
  ---------------------------------------------------
  free  energy   TOTEN  =     -1098.83739549 eV

  energy  without entropy=    -1098.83085072  energy(sigma->0) =    -1098.83412310

 dipolmoment           0.000000      0.000000      0.000849 electrons x Angstroem

 POSITION                                       TOTAL-FORCE (eV/Angst)
 -----------------------------------------------------------------------------------
      7.52111      2.59866      7.38671        -0.090342      0.125021      0.314533
      7.36665      3.01731      9.90834         0.017022      0.026449     -0.147159
      7.65307      0.77683     11.12617        -0.011293     -0.033833      0.038193
      7.60659      1.36087     13.60678        -0.037842      0.024456     -0.045212
      3.32668      9.40687     14.87860         0.038174     -0.025172      0.034196
      3.27856      9.98776     17.35722         0.012980      0.047376     -0.030613
      3.57357      7.75014     18.57589        -0.017193     -0.019532      0.149259
      3.41958      8.16972     21.09980         0.097957     -0.114578     -0.318025
      7.20182      4.37739      8.26676         0.134045     -0.271066      0.174897
      7.71316      1.16571      8.96792        -0.117045      0.030183     -0.056813
      7.41324      2.74855     11.99896         0.035864     -0.110769     -0.077793
      3.52004      9.62809     12.76631        -0.219422      0.197507     -0.033013
      7.41324      1.13965     15.71907         0.212243     -0.192855      0.028597
      3.52004      8.01920     16.48642        -0.039244      0.104192      0.078314
      3.23000      9.60321     19.51908         0.103167     -0.036649      0.044623
      3.75212      6.39413     20.21659        -0.141089      0.254699     -0.162915
      0.01344      7.09034      7.42722        -0.137533      0.071244      0.281584
      0.17435      8.47765      9.60946         0.342096      0.116292     -0.033576
      0.14930      5.58643     11.10194         0.053390      0.027087      0.160954
      0.85172      6.76051     13.73409        -0.110638      0.353755     -0.083772
      0.27210      4.00723     14.75130         0.105630     -0.351716      0.078070
      0.97929      5.17977     17.38705        -0.041346     -0.012222     -0.169517
      0.96901      2.29761     18.87271        -0.356150     -0.128948      0.054991
      1.12599      3.68195     21.06171         0.154066     -0.093942     -0.288348
      3.72357      6.73519      7.45059        -0.035966      0.037785      0.026730
     -2.62215      7.10622      7.38233         0.203389     -0.147991      0.025801
      4.30022      4.10618      8.25631         0.011579      0.160047     -0.174677
      0.32914      4.73170      8.57770        -0.144265     -0.068001     -0.216236
      4.98996      0.50102      8.39576        -0.075195     -0.036399     -0.022690
      0.71173      1.19367      9.01372         0.128787     -0.110179     -0.110314
      2.96586      7.97030      9.82459         0.040073     -0.028728     -0.220920
     -3.03594      8.86183     10.02862        -0.062869      0.134281      0.072336
      3.81355      5.15928     10.96467         0.079263      0.084085      0.104024
      7.33461      5.77991     11.22235        -0.008255      0.038540     -0.080230
      4.59391      2.56062     11.91769        -0.218332     -0.142483      0.015976
      0.49732      3.17552     12.18362        -0.093626     -0.253130     -0.171453
      0.62650      9.20112     12.58165         0.048082     -0.260514      0.228239
     -3.47010      9.81602     12.84759         0.167410     -0.055067     -0.114239
      3.50303      6.53417     13.63619         0.008083     -0.006019     -0.237545
     -2.83376      7.15608     13.90517        -0.024430      0.150251     -0.076330
      3.95758      3.61166     14.58022         0.024088     -0.178585      0.066271
      7.43025      4.23358     14.84919        -0.005335     -0.008130      0.227892
      4.59391      0.95172     15.63779        -0.184252      0.065229      0.138608
      0.49732      1.56662     15.90373        -0.044794      0.279386     -0.235807
      0.62650      7.59223     16.30176         0.090728      0.266471      0.182073
     -3.47010      8.20713     16.56770         0.239905      0.124006     -0.035493
      3.60627      4.98178     17.26208         0.006810     -0.037770      0.079466
      7.12833      5.60853     17.52284        -0.103233     -0.040627     -0.106449
      4.17057      1.91076     18.46200         0.069705     -0.155237     -0.069812
      7.97934      2.79327     18.66105        -0.027038      0.039821      0.220163
      0.41751      9.56844     19.46662        -0.085318      0.111306      0.093163
      0.49600      0.04857     20.06655         0.066040      0.059945      0.030373
      0.81383      6.03935     19.90898         0.127992      0.040991      0.203047
      6.65105      6.68024     20.22247        -0.009407     -0.199793      0.174766
      3.76894      3.65501     21.09990        -0.230144      0.170963     -0.037084
      7.21642      4.03762     21.02454         0.053030     -0.021431      0.028897
 -----------------------------------------------------------------------------------
    total drift:                                0.057715     -0.017018      0.054647
```

The slab's point 2:

```
       N       E                     dE             d eps       ncg     rms          rms(c)
DAV:   1    -0.103249623036E+04   -0.10325E+04   -0.23964E+03  9825   0.417E+02    0.216E+01
DAV:   2    -0.109463405315E+04   -0.62138E+02   -0.57323E+02 12090   0.119E+02    0.983E+00
DAV:   3    -0.109855754255E+04   -0.39235E+01   -0.27599E+01 12030   0.277E+01    0.602E+00
DAV:   4    -0.109906557283E+04   -0.50803E+00   -0.31452E+00 12585   0.135E+01    0.321E+00
DAV:   5    -0.109913029735E+04   -0.64725E-01   -0.45614E-01 12330   0.440E+00    0.211E+00
DAV:   6    -0.109914130789E+04   -0.11011E-01   -0.10461E-01 12195   0.232E+00    0.114E+00
DAV:   7    -0.109914725742E+04   -0.59495E-02   -0.29339E-02 12000   0.133E+00    0.622E-01
DAV:   8    -0.109915133477E+04   -0.40773E-02   -0.93407E-03 11700   0.743E-01    0.268E-01
DAV:   9    -0.109915240226E+04   -0.10675E-02   -0.36382E-03 11865   0.290E-01    0.167E-01
DAV:  10    -0.109915273897E+04   -0.33671E-03   -0.84781E-04 11655   0.199E-01    0.113E-01
DAV:  11    -0.109915304852E+04   -0.30955E-03   -0.54203E-04 12015   0.171E-01    0.546E-02
DAV:  12    -0.109915317594E+04   -0.12743E-03   -0.99706E-05  9000   0.596E-02    0.360E-02
DAV:  13    -0.109915334507E+04   -0.16913E-03   -0.41902E-05  6390   0.499E-02    0.139E-02
DAV:  14    -0.109915343246E+04   -0.87391E-04   -0.21416E-05  5610   0.389E-02    0.767E-03
DAV:  15    -0.109915352573E+04   -0.93267E-04   -0.18581E-05  5430   0.380E-02    0.468E-03
DAV:  16    -0.109915358503E+04   -0.59301E-04   -0.15814E-05  5475   0.326E-02    0.348E-03
DAV:  17    -0.109915367086E+04   -0.85831E-04   -0.24798E-05  5475   0.326E-02    0.287E-03
DAV:  18    -0.109915374395E+04   -0.73093E-04   -0.23895E-05  5670   0.308E-02    0.232E-03
DAV:  19    -0.109915379063E+04   -0.46678E-04   -0.20100E-05  5640   0.295E-02    0.201E-03
DAV:  20    -0.109915384621E+04   -0.55578E-04   -0.33012E-05  5895   0.286E-02    0.167E-03
DAV:  21    -0.109915385388E+04   -0.76669E-05   -0.81149E-06  5370   0.275E-02
   1 F= -.10991539E+04 E0= -.10991518E+04  d E =-.402062E-02  mag=     0.0083

  FREE ENERGIE OF THE ION-ELECTRON SYSTEM (eV)
  ---------------------------------------------------
  free  energy   TOTEN  =     -1099.15385388 eV

  energy  without entropy=    -1099.14983325  energy(sigma->0) =    -1099.15184357

 dipolmoment           0.000000      0.000000     -0.001212 electrons x Angstroem
```

The slab's point 3, which is its lowest:

```
       N       E                     dE             d eps       ncg     rms          rms(c)
DAV:   1    -0.105745203827E+04   -0.10575E+04   -0.20791E+03 10335   0.342E+02    0.165E+01
DAV:   2    -0.109588990055E+04   -0.38438E+02   -0.37769E+02 11190   0.901E+01    0.665E+00
DAV:   3    -0.109888566293E+04   -0.29958E+01   -0.27198E+01 11880   0.285E+01    0.448E+00
DAV:   4    -0.109917587946E+04   -0.29022E+00   -0.32054E+00 12390   0.953E+00    0.313E+00
DAV:   5    -0.109919426653E+04   -0.18387E-01   -0.55572E-01 12210   0.531E+00    0.156E+00
DAV:   6    -0.109921104070E+04   -0.16774E-01   -0.13742E-01 11910   0.156E+00    0.118E+00
DAV:   7    -0.109920904145E+04    0.19993E-02   -0.24446E-02 11760   0.160E+00    0.699E-01
DAV:   8    -0.109921279406E+04   -0.37526E-02   -0.23972E-02 11595   0.843E-01    0.279E-01
DAV:   9    -0.109921339577E+04   -0.60170E-03   -0.43422E-03 11850   0.427E-01    0.194E-01
DAV:  10    -0.109921383093E+04   -0.43516E-03   -0.23043E-03 12150   0.203E-01    0.126E-01
DAV:  11    -0.109921378907E+04    0.41865E-04   -0.49641E-04 11445   0.213E-01    0.647E-02
DAV:  12    -0.109921396177E+04   -0.17271E-03   -0.73574E-04 11625   0.150E-01    0.570E-02
DAV:  13    -0.109921395934E+04    0.24385E-05   -0.12625E-04  8475   0.736E-02
   1 F= -.10992140E+04 E0= -.10992132E+04  d E =-.156704E-02  mag=     0.0047

  FREE ENERGIE OF THE ION-ELECTRON SYSTEM (eV)
  ---------------------------------------------------
  free  energy   TOTEN  =     -1099.21395934 eV

  energy  without entropy=    -1099.21239229  energy(sigma->0) =    -1099.21317581

 dipolmoment           0.000000      0.000000     -0.004426 electrons x Angstroem

 POSITION                                       TOTAL-FORCE (eV/Angst)
 -----------------------------------------------------------------------------------
      7.62259      2.62772      7.46916        -0.047106      0.004257     -0.003917
      7.37077      2.97829      9.93006         0.029024      0.029574     -0.020464
      7.66094      0.75269     11.13211        -0.006604      0.001006      0.001704
      7.60659      1.36087     13.60678        -0.028860      0.051080     -0.041770
      3.32668      9.40687     14.87860         0.025968     -0.049945      0.040405
      3.28686     10.01348     17.34980        -0.004500      0.003421     -0.001417
      3.53892      7.77774     18.55477        -0.029912     -0.021125      0.020135
      3.31910      8.15543     21.01650         0.029893     -0.009637      0.002152
      7.36691      4.37368      8.38059         0.011568      0.009085      0.004030
      7.71969      1.13134      8.95558        -0.002815     -0.030398     -0.013853
      7.41324      2.74855     11.99896         0.030248     -0.139439     -0.004920
      3.52004      9.62809     12.76631        -0.220724      0.182509      0.065680
      7.41324      1.13965     15.71907         0.221831     -0.172601     -0.067420
      3.52004      8.01920     16.48642        -0.033643      0.128883      0.003077
      3.22151      9.63643     19.52127         0.003336      0.029711      0.018485
      3.55550      6.39847     20.12126        -0.001993     -0.002563     -0.032446
      0.21010      7.05240      7.51100         0.026137      0.037102      0.003860
      0.57435      8.44212      9.63977         0.074996      0.008966     -0.037362
      0.25821      5.57935     11.12391        -0.005001      0.025960      0.025953
      0.85172      6.76051     13.73409        -0.120455      0.362268     -0.140490
      0.27210      4.00723     14.75130         0.135781     -0.369546      0.118615
      0.87302      5.18561     17.36704        -0.005516     -0.026000     -0.037081
      0.56901      2.32365     18.83850        -0.069243     -0.018179     -0.003294
      0.91839      3.69568     20.98205        -0.033669     -0.043235      0.024831
      3.88070      6.79724      7.32575        -0.017992     -0.028881     -0.010481
     -2.38739      7.04714      7.44933        -0.028466     -0.036995      0.070419
      4.50566      4.23747      8.17447        -0.020272     -0.018968     -0.030056
      0.42745      4.65638      8.58474         0.021887     -0.015125     -0.013732
      5.06129      0.42661      8.31658        -0.032306      0.032002      0.010226
      0.72571      1.13765      8.89550         0.030057      0.006713     -0.042594
      3.30275      8.09258      9.69901         0.007455     -0.031089      0.011523
     -2.94511      8.92880     10.06428         0.052934      0.000543      0.039228
      3.95018      5.21187     10.97179        -0.010715     -0.010657     -0.007416
     -2.36763      5.80252     11.21472        -0.014880      0.040595      0.013945
      4.59391      2.56062     11.91769        -0.220890      0.003299     -0.050863
      0.49732      3.17552     12.18362         0.024875     -0.306493     -0.086376
      0.62650      9.20112     12.58165         0.110338     -0.261685      0.237402
     -3.47010      9.81602     12.84759         0.079284     -0.051141     -0.077336
      3.50303      6.53417     13.63619         0.086189     -0.027360     -0.283632
     -2.83376      7.15608     13.90517         0.002759      0.136019     -0.133242
      3.95758      3.61166     14.58022        -0.010169     -0.148351      0.105633
      7.43025      4.23358     14.84919        -0.087718      0.005885      0.268644
      4.59391      0.95172     15.63779        -0.108718      0.070653      0.111751
      0.49732      1.56662     15.90373        -0.106336      0.289101     -0.246188
      0.62650      7.59223     16.30176        -0.034253      0.331046      0.132019
     -3.47010      8.20713     16.56770         0.233835     -0.014305      0.044675
      3.49942      4.96129     17.27510         0.000822     -0.044235     -0.000761
      6.98386      5.56056     17.50426         0.022403      0.025566     -0.010442
      4.07035      1.84300     18.41387        -0.019525     -0.033031     -0.067184
      7.64671      2.67256     18.79779        -0.032315      0.038374      0.007962
      0.39498      9.59315     19.51399        -0.026267      0.021489      0.076763
      0.45768      0.07336     20.07042         0.022525      0.010769      0.017071
      0.68169      6.08803     19.91236        -0.019162      0.035533     -0.001042
      6.41783      6.55519     20.29632         0.012509      0.007998      0.020533
      3.51530      3.72446     21.04744         0.045351      0.018234     -0.066367
      7.03108      3.99852     21.14742         0.058018     -0.036655      0.035422
 -----------------------------------------------------------------------------------
    total drift:                                0.023638     -0.009610     -0.019310

 magnetization (x)

# of ion       s       p       d       f       tot
--------------------------------------------------
    1        0.000  -0.011  -0.001   0.000  -0.011
    2       -0.003  -0.023  -0.002   0.000  -0.028
    3        0.004   0.023   0.001   0.000   0.029
    4       -0.004  -0.019  -0.001   0.000  -0.024
    5        0.004   0.019   0.001   0.000   0.024
    6       -0.004  -0.023  -0.001   0.000  -0.029
    7        0.003   0.022   0.002   0.000   0.027
    8       -0.000   0.011   0.001   0.000   0.011
    9       -0.030  -0.026  -4.240  -0.000  -4.296
   10        0.029   0.025   4.382   0.000   4.436
   11       -0.026  -0.022  -4.374  -0.000  -4.422
   12        0.028   0.024   4.377   0.000   4.429
   13       -0.028  -0.024  -4.377  -0.000  -4.430
   14        0.026   0.022   4.374   0.000   4.422
   15       -0.029  -0.025  -4.384  -0.000  -4.438
   16        0.030   0.026   4.243   0.000   4.299
   17        0.001  -0.104   0.001   0.000  -0.102
   18       -0.017   0.019  -0.002   0.000  -0.000
   19        0.003  -0.029   0.001   0.000  -0.025
   20       -0.004   0.030  -0.002   0.000   0.024
   21        0.004  -0.031   0.002   0.000  -0.025
   22       -0.003   0.029  -0.001   0.000   0.025
   23        0.017  -0.019   0.002   0.000   0.000
   24       -0.000   0.105  -0.001   0.000   0.104
   25        0.002   0.055   0.000   0.000   0.057
   26        0.002   0.134  -0.002   0.000   0.135
   27        0.002   0.115  -0.001   0.000   0.116
   28       -0.001   0.090  -0.001   0.000   0.088
   29        0.001  -0.031   0.001   0.000  -0.029
   30        0.004   0.022   0.001   0.000   0.027
   31        0.006  -0.029   0.003   0.000  -0.020
   32       -0.001   0.036  -0.001   0.000   0.034
   33        0.003   0.041   0.001   0.000   0.045
   34       -0.004   0.036  -0.001   0.000   0.030
   35        0.000   0.059  -0.001   0.000   0.059
   36       -0.002   0.034  -0.001   0.000   0.031
   37       -0.001  -0.114   0.001   0.000  -0.114
   38        0.002  -0.052   0.001   0.000  -0.049
   39        0.005  -0.043   0.003   0.000  -0.036
   40       -0.003  -0.004  -0.001   0.000  -0.008
   41        0.003   0.003   0.001   0.000   0.008
   42       -0.005   0.043  -0.003   0.000   0.036
   43       -0.002   0.054  -0.002   0.000   0.050
   44        0.001   0.114  -0.001   0.000   0.114
   45        0.002  -0.034   0.001   0.000  -0.031
   46       -0.000  -0.059   0.001   0.000  -0.058
   47        0.004  -0.036   0.001   0.000  -0.031
   48       -0.003  -0.043  -0.001   0.000  -0.047
   49        0.001  -0.037   0.001   0.000  -0.035
   50       -0.006   0.029  -0.003   0.000   0.020
   51       -0.004  -0.020  -0.001   0.000  -0.025
   52       -0.002   0.027  -0.001   0.000   0.024
   53        0.001  -0.089   0.001   0.000  -0.087
   54       -0.002  -0.115   0.001   0.000  -0.116
   55       -0.002  -0.131   0.002   0.000  -0.131
   56       -0.002  -0.055  -0.000   0.000  -0.057
--------------------------------------------------
tot         -0.000   0.001   0.001  -0.000   0.002
```

For each point the relaxation's driver returned the following. Its force is the largest on a free atom, after the crystal's are taken off.

| Point | Energy (eV) | Work added back (eV) | Largest force (eV/Å) | Surface energy (J/m²) | Expected further fall (J/m²) | Electronic cycles |
| --- | --- | --- | --- | --- | --- | --- |
| 1 | −1098.8341 | −0.0306 | 0.387 | 0.4890 | 0.0282 | 25 |
| 2 | −1099.1518 | −0.0414 | 0.156 | 0.4627 | 0.0068 | 21 |
| 3 | −1099.2132 | −0.0489 | 0.084 | 0.4572 | 0.0024 | 13 |

At the lowest point, γ = (E_slab + W − N e_crystal)/2A = (−1099.2132 + (−0.0489) − 56 × (−19.73176))/(2 × 100.16) = 0.02854 eV/Å², or 0.457 J/m². PET-OMat gave 0.452. The largest force on a held atom is 0.41 eV/Å. The relaxation ends here, since a further step is expected to gain under 0.004 J/m².

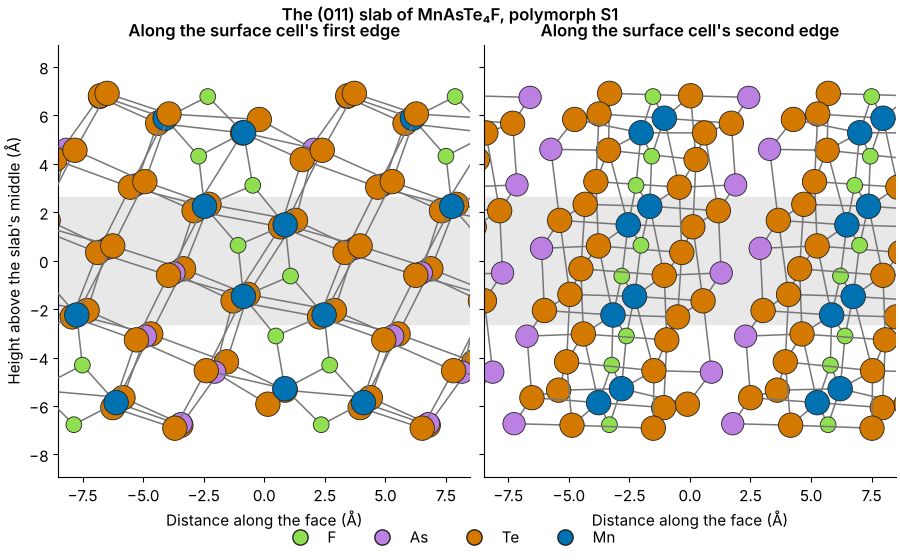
The (011) slab at its lowest point in DFT, seen edge on from two directions, with vacuum above and below. The grey band spans the atoms that were held where the crystal has them.

To test the thickness, the same cut is relaxed in PET-OMat with more repeats and a deeper skin of free atoms, in the cut's own symmetry. It returned:

| Atoms | Thickness (Å) | Energy (eV) | Crystal's energy per atom (eV) | γ (J/m²) |
| --- | --- | --- | --- | --- |
| 56 | 14.21 | −255.7712 | −4.668233 | 0.4519 |
| 70 | 17.93 | −321.2092 | −4.668233 | 0.4453 |
| 84 | 21.65 | −386.7091 | −4.668233 | 0.4337 |

The last repeat changes γ about as much as the one before, or more, so this test hasn't settled. The freed atoms may be relaxing as they would in the crystal, and not because of the face.

Once relaxed it has Te, F and As outermost. The atom that moved most is Te 29, by 0.58 Å. The atoms are numbered in the order of VASP's output. In the table x and y lie in the face and z is the height above the slab's middle, all in Å. The move is from the atom's place in the crystal, and a positive outward move is away from the middle. Neighbours are counted out to the bonds' cutoffs.

| Atom | x | y | z | Move | Outward | Neighbours in the crystal, as cut and relaxed |
| --- | --- | --- | --- | --- | --- | --- |
| F 1 | 7.623 | 2.628 | −6.774 | 0.221 | −0.031 | 3, 2, 2 |
| F 2 | 7.371 | 2.978 | −4.313 | 0.240 | −0.043 | 3, 3, 3 |
| F 3 | 7.661 | 0.753 | −3.111 | 0.059 | +0.026 | 3, 3, 3 |
| F 4 | 7.607 | 1.361 | −0.636 | held |  | 3, 3, 3 |
| F 5 | 3.327 | 9.407 | 0.636 | held |  | 3, 3, 3 |
| F 6 | 3.287 | 10.013 | 3.107 | 0.060 | +0.023 | 3, 3, 3 |
| F 7 | 3.539 | 7.778 | 4.312 | 0.218 | −0.044 | 3, 3, 3 |
| F 8 | 3.319 | 8.155 | 6.774 | 0.208 | −0.030 | 3, 2, 2 |
| Mn 9 | 7.367 | 4.374 | −5.862 | 0.113 | −0.102 | 7, 6, 6 |
| Mn 10 | 7.720 | 1.131 | −5.287 | 0.199 | +0.091 | 7, 6, 6 |
| Mn 11 | 7.413 | 2.749 | −2.244 | held |  | 7, 7, 7 |
| Mn 12 | 3.520 | 9.628 | −1.476 | held |  | 7, 7, 7 |
| Mn 13 | 7.413 | 1.140 | 1.476 | held |  | 7, 7, 7 |
| Mn 14 | 3.520 | 8.019 | 2.244 | held |  | 7, 7, 7 |
| Mn 15 | 3.222 | 9.636 | 5.279 | 0.201 | +0.082 | 7, 6, 6 |
| Mn 16 | 3.555 | 6.398 | 5.879 | 0.093 | −0.085 | 7, 6, 6 |
| As 17 | 0.210 | 7.052 | −6.732 | 0.271 | −0.200 | 3, 2, 2 |
| As 18 | 0.574 | 8.442 | −4.603 | 0.471 | +0.374 | 3, 3, 3 |
| As 19 | 0.258 | 5.579 | −3.119 | 0.101 | −0.093 | 3, 3, 3 |
| As 20 | 0.852 | 6.761 | −0.509 | held |  | 3, 3, 3 |
| As 21 | 0.272 | 4.007 | 0.509 | held |  | 3, 3, 3 |
| As 22 | 0.873 | 5.186 | 3.124 | 0.096 | −0.087 | 3, 3, 3 |
| As 23 | 0.569 | 2.324 | 4.596 | 0.478 | +0.367 | 3, 3, 3 |
| As 24 | 0.918 | 3.696 | 6.739 | 0.255 | −0.192 | 3, 2, 2 |
| Te 25 | 3.881 | 6.797 | −6.917 | 0.204 | −0.186 | 5, 3, 3 |
| Te 26 | −2.387 | 7.047 | −6.793 | 0.406 | −0.040 | 6, 4, 4 |
| Te 27 | 4.506 | 4.237 | −6.068 | 0.114 | +0.023 | 5, 4, 3 |
| Te 28 | 0.427 | 4.656 | −5.658 | 0.190 | −0.121 | 5, 4, 4 |
| Te 29 | 5.061 | 0.427 | −5.926 | 0.579 | +0.545 | 5, 4, 2 |
| Te 30 | 0.726 | 1.138 | −5.347 | 0.285 | +0.232 | 5, 4, 3 |
| Te 31 | 3.303 | 8.093 | −4.544 | 0.300 | +0.217 | 6, 6, 6 |
| Te 32 | −2.945 | 8.929 | −4.178 | 0.232 | +0.121 | 5, 5, 5 |
| Te 33 | 3.950 | 5.212 | −3.271 | 0.112 | −0.112 | 5, 5, 5 |
| Te 34 | −2.368 | 5.803 | −3.028 | 0.095 | −0.086 | 6, 6, 6 |
| Te 35 | 4.594 | 2.561 | −2.325 | held |  | 5, 5, 4 |
| Te 36 | 0.497 | 3.176 | −2.059 | held |  | 5, 5, 4 |
| Te 37 | 0.626 | 9.201 | −1.661 | held |  | 5, 5, 5 |
| Te 38 | −3.470 | 9.816 | −1.395 | held |  | 5, 5, 5 |
| Te 39 | 3.503 | 6.534 | −0.607 | held |  | 6, 6, 6 |
| Te 40 | −2.834 | 7.156 | −0.338 | held |  | 5, 5, 5 |
| Te 41 | 3.958 | 3.612 | 0.338 | held |  | 5, 5, 5 |
| Te 42 | 7.430 | 4.234 | 0.606 | held |  | 6, 6, 6 |
| Te 43 | 4.594 | 0.952 | 1.395 | held |  | 5, 5, 5 |
| Te 44 | 0.497 | 1.567 | 1.661 | held |  | 5, 5, 5 |
| Te 45 | 0.626 | 7.592 | 2.059 | held |  | 5, 5, 5 |
| Te 46 | −3.470 | 8.207 | 2.325 | held |  | 5, 5, 4 |
| Te 47 | 3.499 | 4.961 | 3.032 | 0.089 | −0.081 | 6, 6, 6 |
| Te 48 | 6.984 | 5.561 | 3.262 | 0.122 | −0.121 | 5, 5, 5 |
| Te 49 | 4.070 | 1.843 | 4.171 | 0.226 | +0.114 | 5, 5, 5 |
| Te 50 | 7.647 | 2.673 | 4.555 | 0.318 | +0.228 | 6, 6, 6 |
| Te 51 | 0.395 | 9.593 | 5.271 | 0.216 | +0.156 | 5, 4, 4 |
| Te 52 | −3.885 | 10.284 | 5.828 | 0.463 | +0.447 | 5, 4, 3 |
| Te 53 | 0.682 | 6.088 | 5.670 | 0.161 | −0.110 | 5, 4, 4 |
| Te 54 | 6.418 | 6.555 | 6.054 | 0.090 | +0.009 | 5, 4, 4 |
| Te 55 | 3.515 | 3.724 | 6.805 | 0.409 | −0.029 | 6, 4, 4 |
| Te 56 | 7.031 | 3.999 | 6.905 | 0.214 | −0.198 | 5, 3, 3 |

These are the cut slab's bonds that have an atom within 2 Å of the outermost ones, with the same pairs of atoms after relaxing.

| Bond | Count | Mean and range as cut (Å) | Relaxed (Å) |
| --- | --- | --- | --- |
| Mn–F | 10 | 2.133 (2.13) | 2.101 (1.99 to 2.21) |
| As–Te | 8 | 2.697 (2.66 to 2.71) | 2.626 (2.57 to 2.71) |
| Mn–Te | 14 | 3.022 (2.83 to 3.21) | 2.966 (2.82 to 3.33) |
| Te–Te | 20 | 3.315 (2.93 to 3.65) | 3.348 (2.76 to 4.21) |

The surface stress f is the face's pull on the crystal along it. VASP printed these stresses for the slab's lowest point and then for the crystal, where a negative one is tension. x and y are those of the coordinates above, in which the surface cell's edges are (9.809, 0.000) and (−4.343, 10.211) Å.

```
  Direction    XX          YY          ZZ          XY          YZ          ZX
  in kB      -1.05713    -5.08865    -1.00460     0.45078     0.76325    -0.04489

  Direction    XX          YY          ZZ          XY          YZ          ZX
  in kB       2.16970     0.63582    -0.09180     0.10192     0.38709     0.04401
```

With the slab's cell of 2853.1 Å³, and the 1490.4 Å³ that its atoms fill in the crystal, f = −0.01 (σ_slab V_slab − σ_crystal V_crystal)/2A in N/m. So f_xx = −0.01 × (−1.057 × 2853.1 − (2.170) × 1490.4)/(2 × 100.16) = 0.31 N/m, and likewise f_yy = 0.77 and f_xy = −0.06. Its principal values are 0.31 and 0.78 N/m. A positive value means that the face would shrink, and each is the mean of the slab's two sides.

At point 2, one step from the lowest, the slab's stress was:

```
  Direction    XX          YY          ZZ          XY          YZ          ZX
  in kB      -1.47937    -6.01817    -1.60906     1.02740     1.24506    -0.83382
```

That step changes a principal value by at most 0.16 N/m.

The error bar of this face's principal stresses, in N/m, is 0.160 for the last step and 0.055 for the mesh, as tested on (100), which combine as √(0.160² + 0.055²) = 0.169. It leaves out the thickness and the held atoms.

By Tersoff and Hamann's rule, an STM's current follows the density of the states between the Fermi level and the bias, at the tip. The tip is set to follow the density that those states have on average 2.5 Å above the outermost atom, or 8 times their largest near 5 Å if that is more. From VASP's partial densities the program returned:

| States | Window on the slab's zero (eV) | Levels in it | Density followed (e/Å³) | Lowest and highest tip (Å) | Corrugation (Å) |
| --- | --- | --- | --- | --- | --- |
| filled | −0.42 to 0.09 | 70 | 7.40e−05 | 1.24 and 3.24 | 2.00 |
| empty | 0.15 to 0.66 | 20 | 4.76e−05 | 0.35 and 3.36 | at least 3.01 |

The tip is kept between −2.0 and 5 Å. An image that rests on few levels depends on the k-mesh. A crystal with a gap would have to be doped, or be a thin film on a conductor, to be imaged.

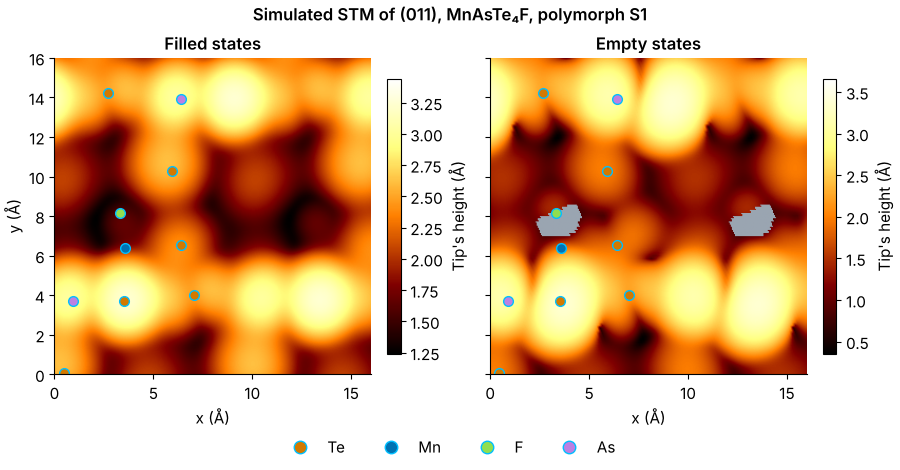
The (011) slab's upper side in a simulated constant-current STM, from its filled and empty states within 0.5 eV of its highest filled and lowest empty levels. Heights are from the outermost atom, and the atoms within 1.2 Å of that are marked in the left half. In the grey areas the tip came within 1.5 Å of an atom, or within 0.15 Å of its lowest allowed height, before it reached that current, and gaps of under about 1 Å between such areas are grey too.

### What the slabs give

| Face | DFT (J/m²) | PET-OMat (J/m²) | Ratio | 2γ in DFT (meV/Å²) |
| --- | --- | --- | --- | --- |
| (100) | 0.219 | 0.263 | 0.83 | 27.3 |
| (001) | 0.383 | 0.317 | 1.21 | 47.8 |
| (011) | 0.457 | 0.452 | 1.01 | 57.1 |

The errors of (100) in J/m² are 0.001 for further relaxation, 0.018 for the thickness and 0.001 for the mesh, which combine as √(0.001² + 0.018² + 0.001²) = 0.018. The errors of (001) in J/m² are 0.000 for further relaxation, 0.003 for the thickness and 0.001 for the mesh, which combine as √(0.000² + 0.003² + 0.001²) = 0.003 (rounded up to 0.01). The errors of (011) in J/m² are 0.002 for further relaxation, 0.018 for the thickness and 0.001 for the mesh, which combine as √(0.002² + 0.018² + 0.001²) = 0.018. The mesh's was found on (100), and is taken for every face. The error bars cover further relaxation, the thickness and the mesh. They don't cover any difference between the slab's and the crystal's filling of the orbitals or the functional's own error.

The least work that parts the crystal along (100) is that of making two faces, 2γ = 0.438 J/m². A real crack takes more. Since that cut breaks no bond of the first shells, it is also the energy of peeling thick flakes apart there.

### Result

Of the 3 faces calculated in r²SCAN+rVV10+U, the lowest is (100) at 0.22 ± 0.02 J/m², with As and Te outermost. Its cut breaks no bond of the crystal's first shells. Making two such faces takes 2γ = 0.44 J/m², or 27 meV/Å². Next come (001) at 0.38 ± 0.01 and (011) at 0.46 ± 0.02 J/m². PET-OMat gives 0.26, 0.32 and 0.45 for these. The error bars cover further relaxation, the thickness and the mesh. They don't cover any difference between the slab's and the crystal's filling of the orbitals or the functional's own error. In PET-OMat the 12 faces run from 0.26 to 0.52 J/m².

By PET-OMat's energies the equilibrium crystal has the most area on (100) (35% of its area), (001) (24%) and (011) (18%), with a mean of 0.35 J/m².

### Limits

The faces are clean, in vacuum and at 0 K, and have the crystal's own composition. A rearrangement that one shake missed, a reconstruction in a larger cell, another termination or adsorbed molecules could lower them. PET-OMat's test of the thickness didn't settle on (100), so that part of its error bar is unsure. PET-OMat's test of the thickness didn't settle on (011), so that part of its error bar is unsure.

Further known sources of error: the slab's atoms that were held still.

## Adsorption of small molecules on MnAsTe₄F, polymorph S1

### Set-up

The slabs are cut from polymorph S1, as DFT relaxed it. Its indices are those of the surface energies.

The adsorption energy is E = E_both − E_slab − E_molecule, which is negative where the molecule binds. It bears on how the crystal takes to air, and on its use as a sensor or a catalyst.

The face is (100), on its best cut. It is in a slab of 56 atoms whose surface cell is 8.11 by 10.33 Å at 90.0°, with one molecule in it. The sites are searched in PET-MAD, an open machine-learned potential trained on r²SCAN, with the D3 dispersion correction added. In each try the molecule is turned at random, lowered at a random place until it touches, and relaxed together with 10 of the slab's atoms. Those over 4 Å under the top are held. So are the magnetic atoms and their nearest neighbours, out to 1.15 times each one's shortest distance, where PET-OMat had relaxed them, since PET-MAD has no spin. Any binding to them is therefore unsure, in either direction. Water is also started split, as OH and H. A molecule counts as split if its own bonds have changed. After each try the molecule is taken away and the face relaxed again. If that lies over 0.05 eV under the clean face, the molecule has also set off a change of the face, and E_slab is the changed face's energy. A try doesn't count if it gains over 6 eV, if it only swaps an H with the slab, or if the molecule or a piece of it ends over 4.5 Å from the slab.

### The search

PET-MAD returned −259.2359 eV for the clean slab, and the following for the molecules alone.

| Molecule | Energy (eV) | Bonds (Å) |
| --- | --- | --- |
| H₂O | −15.3019 | O–H 0.96, O–H 0.96 |
| CO₂ | −24.7570 | C–O 1.16, C–O 1.16 |
| CO | −16.0395 | O–C 1.13 |
| NH₃ | −20.7768 | N–H 1.01, N–H 1.01, N–H 1.01 |

#### H₂O

The contacts are the shortest distance from each of the molecule's elements to the slab, and name the molecule's atom first. The height is its mean above the face's outermost atom.

| Started | Ended | Energy (eV) | E_slab (eV) | Adsorption energy (eV) | Its bonds (Å) | Closest contacts (Å) | Height (Å) | Face's largest move (Å) | Counts |
| --- | --- | --- | --- | --- | --- | --- | --- | --- | --- |
| whole | whole | −274.8380 | −259.2359 | −0.300 | O–H 0.96, O–H 0.97 | H–Te 2.65, O–As 3.16 | 1.36 | 0.08 | yes |
| whole | whole | −274.8367 | −259.2359 | −0.299 | O–H 0.96, O–H 0.97 | H–Te 2.63, O–As 3.14 | 1.36 | 0.07 | yes |
| whole | whole | −274.8360 | −259.2359 | −0.298 | O–H 0.96, O–H 0.97 | H–Te 2.68, O–As 3.20 | 1.37 | 0.07 | yes |
| split | whole | −274.7949 | −259.2359 | −0.257 | O–H 0.96, O–H 0.96 | H–Te 2.86, O–Te 3.55 | 1.63 | 0.07 | yes |
| whole | whole | −274.7921 | −259.2359 | −0.254 | O–H 0.96, O–H 0.96 | H–Te 2.97, O–Te 3.79 | 1.21 | 0.02 | yes |
| whole | whole | −274.7852 | −259.2359 | −0.247 | O–H 0.96, O–H 0.96 | H–Te 2.76, O–Te 3.62 | 1.70 | 0.04 | yes |
| whole | whole | −274.7732 | −259.2359 | −0.235 | O–H 0.96, O–H 0.97 | H–Te 2.84, O–As 3.33 | 1.39 | 0.06 | yes |
| whole | whole | −274.7500 | −259.2359 | −0.212 | O–H 0.96, O–H 0.96 | O–As 3.31, H–Te 3.41 | 2.22 | 0.06 | yes |
| whole | whole | −274.7435 | −259.2359 | −0.206 | O–H 0.96, O–H 0.96 | O–As 3.30, H–Te 3.59 | 2.34 | 0.08 | yes |
| whole | whole | −274.7430 | −259.2359 | −0.205 | O–H 0.96, O–H 0.96 | O–As 3.25, H–As 3.52 | 2.37 | 0.03 | yes |
| whole | whole | −274.7224 | −259.2359 | −0.185 | O–H 0.96, O–H 0.96 | O–As 3.24, H–As 3.55 | 2.68 | 0.05 | yes |
| whole | whole | −274.7127 | −259.2359 | −0.175 | O–H 0.96, O–H 0.96 | H–As 3.13, O–As 3.28 | 2.34 | 0.04 | yes |
| whole | whole | −274.6986 | −259.2359 | −0.161 | O–H 0.96, O–H 0.96 | O–As 3.25, H–As 3.34 | 2.93 | 0.06 | yes |
| whole | whole | −274.6902 | −259.2359 | −0.152 | O–H 0.96, O–H 0.96 | O–As 3.49, H–Te 3.52 | 2.81 | 0.05 | yes |
| whole | whole | −274.6871 | −259.2359 | −0.149 | O–H 0.96, O–H 0.96 | H–As 3.13, O–As 3.66 | 2.36 | 0.03 | yes |
| split | split | −273.9058 | −259.2359 | 0.632 | O–H 0.97 | H–As 1.52, O–As 1.81 | 0.63 | 0.55 | yes |
| split | split | −273.7278 | −259.2359 | 0.810 | O–H 0.97 | H–As 1.52, O–As 1.82 | 0.40 | 0.75 | yes |
| split | split | −273.6613 | −259.2359 | 0.877 | O–H 0.96 | H–As 1.53, O–As 1.83 | 0.88 | 0.69 | yes |
| split | split | −273.6457 | −259.2359 | 0.892 | O–H 0.96 | H–As 1.52, O–As 1.85 | 0.78 | 0.77 | yes |
| split | split | −273.5083 | −259.2359 | 1.030 | O–H 0.97 | H–Te 1.72, O–As 1.80 | 0.66 | 1.11 | yes |
| split | split | −273.3960 | −259.2359 | 1.142 | O–H 0.97 | H–As 1.53, O–Te 2.02 | 0.20 | 0.42 | yes |
| split | split | −273.2683 | −259.2359 | 1.269 | O–H 0.97 | H–As 1.53, O–Te 2.02 | 0.45 | 0.63 | yes |
| split | split | −273.1780 | −259.2359 | 1.360 | O–H 0.97 | H–As 1.51, O–Te 2.03 | 0.65 | 0.88 | yes |
| split | split | −273.1772 | −259.2359 | 1.361 | O–H 0.97 | H–As 1.54, O–Te 2.04 | 0.06 | 0.44 | yes |
| split | split | −272.7840 | −259.2359 | 1.754 | O–H 0.97 | H–Te 1.68, O–Te 2.01 | 0.16 | 0.88 | yes |
| split | split | −272.5869 | −259.2359 | 1.951 | O–H 0.97 | H–Te 1.72, O–Te 2.06 | −0.39 | 0.35 | yes |
| split | split | −272.1532 | −259.2359 | 2.385 | O–H 0.97 | H–Te 1.74, O–Te 2.01 | 0.04 | 0.72 | yes |
| split | split | −272.0485 | −259.2359 | 2.489 | O–H 0.97 | H–Mn 1.60, O–Te 2.02 | −0.06 | 0.40 | yes |

#### CO₂

| Started | Ended | Energy (eV) | E_slab (eV) | Adsorption energy (eV) | Its bonds (Å) | Closest contacts (Å) | Height (Å) | Face's largest move (Å) | Counts |
| --- | --- | --- | --- | --- | --- | --- | --- | --- | --- |
| whole | whole | −284.3590 | −259.2359 | −0.366 | C–O 1.16, C–O 1.16 | O–Te 3.80, C–Te 3.94 | 2.02 | 0.02 | yes |
| whole | whole | −284.3568 | −259.2359 | −0.364 | C–O 1.16, C–O 1.16 | O–Te 3.83, C–Te 3.85 | 2.17 | 0.03 | yes |
| whole | whole | −284.3496 | −259.2359 | −0.357 | C–O 1.16, C–O 1.16 | C–As 3.79, O–As 3.94 | 2.60 | 0.04 | yes |
| whole | whole | −284.3451 | −259.2359 | −0.352 | C–O 1.16, C–O 1.16 | O–As 3.68, C–As 3.97 | 3.33 | 0.04 | yes |
| whole | whole | −284.3331 | −259.2359 | −0.340 | C–O 1.16, C–O 1.16 | O–As 3.57, C–Te 3.81 | 2.04 | 0.04 | yes |
| whole | whole | −284.3286 | −259.2359 | −0.336 | C–O 1.16, C–O 1.16 | O–As 3.60, C–Te 3.86 | 2.44 | 0.02 | yes |
| whole | whole | −284.3286 | −259.2359 | −0.336 | C–O 1.16, C–O 1.16 | O–As 3.63, C–As 3.68 | 2.78 | 0.03 | yes |
| whole | whole | −284.3245 | −259.2359 | −0.332 | C–O 1.16, C–O 1.16 | O–As 3.72, C–As 3.96 | 3.42 | 0.05 | yes |
| whole | whole | −284.3131 | −259.2359 | −0.320 | C–O 1.16, C–O 1.16 | O–As 3.70, C–Te 4.01 | 3.05 | 0.02 | yes |
| whole | whole | −284.3112 | −259.2359 | −0.318 | C–O 1.16, C–O 1.16 | O–As 3.47, C–As 4.15 | 2.42 | 0.05 | yes |
| whole | whole | −284.3096 | −259.2359 | −0.317 | C–O 1.16, C–O 1.16 | C–As 3.64, O–As 3.73 | 2.99 | 0.04 | yes |
| whole | whole | −284.3095 | −259.2359 | −0.317 | C–O 1.16, C–O 1.16 | O–As 3.65, C–As 3.66 | 3.02 | 0.03 | yes |
| whole | whole | −284.3058 | −259.2359 | −0.313 | C–O 1.16, C–O 1.16 | C–Te 3.73, O–Te 3.89 | 2.97 | 0.04 | yes |
| whole | whole | −284.3018 | −259.2359 | −0.309 | C–O 1.16, C–O 1.16 | O–As 3.60, C–As 3.75 | 2.90 | 0.03 | yes |

#### CO

| Started | Ended | Energy (eV) | E_slab (eV) | Adsorption energy (eV) | Its bonds (Å) | Closest contacts (Å) | Height (Å) | Face's largest move (Å) | Counts |
| --- | --- | --- | --- | --- | --- | --- | --- | --- | --- |
| whole | whole | −275.4193 | −259.2359 | −0.144 | O–C 1.13 | C–Te 3.74, O–Te 3.88 | 2.10 | 0.01 | yes |
| whole | whole | −275.4080 | −259.2359 | −0.133 | O–C 1.13 | C–As 3.70, O–As 3.96 | 2.43 | 0.02 | yes |
| whole | whole | −275.4034 | −259.2359 | −0.128 | O–C 1.13 | C–As 3.67, O–As 3.77 | 2.69 | 0.03 | yes |
| whole | whole | −275.3996 | −259.2359 | −0.124 | O–C 1.13 | O–As 3.80, C–Te 3.97 | 2.38 | 0.03 | yes |
| whole | whole | −275.3988 | −259.2359 | −0.123 | O–C 1.13 | O–As 3.86, C–As 4.04 | 3.09 | 0.03 | yes |
| whole | whole | −275.3957 | −259.2359 | −0.120 | O–C 1.13 | O–As 3.77, C–As 3.88 | 2.42 | 0.02 | yes |
| whole | whole | −275.3851 | −259.2359 | −0.110 | O–C 1.13 | C–Te 3.79, O–Te 3.98 | 1.92 | 0.03 | yes |
| whole | whole | −275.3834 | −259.2359 | −0.108 | O–C 1.13 | C–As 3.94, O–As 4.18 | 3.19 | 0.03 | yes |
| whole | whole | −275.3786 | −259.2359 | −0.103 | O–C 1.13 | C–As 3.78, O–Te 4.12 | 2.50 | 0.03 | yes |
| whole | whole | −275.3758 | −259.2359 | −0.100 | O–C 1.13 | O–As 3.88, C–Te 3.93 | 2.94 | 0.03 | yes |
| whole | whole | −275.3681 | −259.2359 | −0.093 | O–C 1.13 | O–As 3.78, C–Te 3.86 | 2.81 | 0.04 | yes |
| whole | whole | −275.3632 | −259.2359 | −0.088 | O–C 1.13 | C–As 3.66, O–As 3.95 | 3.14 | 0.03 | yes |
| whole | whole | −275.3573 | −259.2359 | −0.082 | O–C 1.13 | O–As 3.80, C–Te 3.99 | 3.28 | 0.03 | yes |
| whole | whole | −275.3506 | −259.2359 | −0.075 | O–C 1.13 | C–Te 3.68, O–Te 4.13 | 3.13 | 0.03 | yes |

#### NH₃

| Started | Ended | Energy (eV) | E_slab (eV) | Adsorption energy (eV) | Its bonds (Å) | Closest contacts (Å) | Height (Å) | Face's largest move (Å) | Counts |
| --- | --- | --- | --- | --- | --- | --- | --- | --- | --- |
| whole | whole | −280.3732 | −259.2359 | −0.360 | N–H 1.01, N–H 1.01, N–H 1.01 | H–As 3.13, N–As 3.14 | 1.57 | 0.09 | yes |
| whole | whole | −280.3729 | −259.2359 | −0.360 | N–H 1.01, N–H 1.01, N–H 1.01 | N–As 3.10, H–As 3.12 | 1.57 | 0.08 | yes |
| whole | whole | −280.2999 | −259.2359 | −0.287 | N–H 1.01, N–H 1.01, N–H 1.01 | H–Te 3.29, N–As 3.39 | 2.15 | 0.08 | yes |
| whole | whole | −280.2949 | −259.2359 | −0.282 | N–H 1.01, N–H 1.01, N–H 1.01 | N–As 3.15, H–Te 3.50 | 2.39 | 0.08 | yes |
| whole | whole | −280.2922 | −259.2359 | −0.279 | N–H 1.01, N–H 1.01, N–H 1.01 | N–As 3.20, H–Te 3.46 | 2.42 | 0.08 | yes |
| whole | whole | −280.2609 | −259.2359 | −0.248 | N–H 1.01, N–H 1.01, N–H 1.01 | N–As 3.14, H–As 3.38 | 2.84 | 0.04 | yes |
| whole | whole | −280.2539 | −259.2359 | −0.241 | N–H 1.01, N–H 1.01, N–H 1.01 | H–Te 3.21, N–Te 3.85 | 1.77 | 0.03 | yes |
| whole | whole | −280.2310 | −259.2359 | −0.218 | N–H 1.01, N–H 1.01, N–H 1.02 | H–Te 2.92, N–As 3.72 | 1.90 | 0.06 | yes |
| whole | whole | −280.2302 | −259.2359 | −0.218 | N–H 1.01, N–H 1.01, N–H 1.02 | H–Te 2.96, N–As 3.71 | 1.93 | 0.04 | yes |
| whole | whole | −280.2300 | −259.2359 | −0.217 | N–H 1.01, N–H 1.01, N–H 1.01 | N–As 3.27, H–As 3.34 | 2.93 | 0.06 | yes |
| whole | whole | −280.2168 | −259.2359 | −0.204 | N–H 1.01, N–H 1.01, N–H 1.01 | H–Te 3.43, N–Te 3.49 | 1.97 | 0.02 | yes |
| whole | whole | −280.2086 | −259.2359 | −0.196 | N–H 1.01, N–H 1.01, N–H 1.01 | N–Te 3.41, H–As 3.55 | 2.92 | 0.07 | yes |
| whole | whole | −280.1832 | −259.2359 | −0.171 | N–H 1.01, N–H 1.01, N–H 1.01 | H–As 3.02, N–As 3.61 | 2.54 | 0.04 | yes |
| whole | whole | −280.1624 | −259.2359 | −0.150 | N–H 1.01, N–H 1.01, N–H 1.01 | H–As 3.14, N–As 3.74 | 2.53 | 0.03 | yes |

For the most strongly bound try, CO₂, E = −284.3590 − (−259.2359) − (−24.7570) = −0.366 eV.

### The check in DFT

These lowest tries are run as they are in r²SCAN+rVV10+U, with a dipole correction, a 600 eV cutoff and a 3×2×1 mesh. Forces remain, since DFT relaxes nothing here and the held atoms never moved. Some spins start up and the others down, as in the lowest order that fits the crystal's cell. No other order or filling of the orbitals was tried in the slabs. U is 1.9 eV on Mn, as calculated for this crystal. The crystal's cell and atoms were relaxed without U, and are kept. For the clean slab VASP printed:

```
       N       E                     dE             d eps       ncg     rms          rms(c)
DAV:   1    -0.110059122680E+04   -0.11006E+04   -0.15501E+01  8250   0.253E+01    0.518E+00
DAV:   2    -0.110021546602E+04    0.37576E+00   -0.47163E+00  8745   0.152E+01    0.543E+00
DAV:   3    -0.110026913451E+04   -0.53668E-01   -0.71331E-01  9180   0.367E+00    0.628E+00
DAV:   4    -0.110029757684E+04   -0.28442E-01   -0.10329E-01  9300   0.176E+00    0.741E+00
DAV:   5    -0.110022959587E+04    0.67981E-01   -0.25450E-01  8685   0.426E+00    0.271E+00
DAV:   6    -0.110023835006E+04   -0.87542E-02   -0.22808E-01  8880   0.243E+00    0.125E+00
DAV:   7    -0.110023726922E+04    0.10808E-02   -0.23856E-02  8670   0.866E-01    0.952E-01
DAV:   8    -0.110023561814E+04    0.16511E-02   -0.19769E-02  9165   0.945E-01    0.496E-01
DAV:   9    -0.110023524276E+04    0.37538E-03   -0.37644E-03  7890   0.348E-01    0.359E-01
DAV:  10    -0.110023464855E+04    0.59422E-03   -0.21296E-03  8805   0.325E-01    0.176E-01
DAV:  11    -0.110023480068E+04   -0.15213E-03   -0.66996E-04  6915   0.151E-01    0.549E-02
DAV:  12    -0.110023501158E+04   -0.21090E-03   -0.21459E-04  4980   0.132E-01    0.348E-02
DAV:  13    -0.110023517205E+04   -0.16047E-03   -0.27919E-04  5850   0.810E-02    0.297E-02
DAV:  14    -0.110023526234E+04   -0.90290E-04   -0.44585E-05  4020   0.800E-02    0.170E-02
DAV:  15    -0.110023538145E+04   -0.11910E-03   -0.10884E-04  4635   0.654E-02    0.132E-02
DAV:  16    -0.110023550770E+04   -0.12625E-03   -0.52372E-05  4005   0.659E-02    0.827E-03
DAV:  17    -0.110023561091E+04   -0.10322E-03   -0.31947E-05  3690   0.536E-02    0.567E-03
DAV:  18    -0.110023573494E+04   -0.12402E-03   -0.80728E-05  4155   0.566E-02    0.478E-03
DAV:  19    -0.110023580581E+04   -0.70878E-04   -0.34555E-05  3780   0.488E-02    0.433E-03
DAV:  20    -0.110023587375E+04   -0.67935E-04   -0.67046E-05  4005   0.479E-02    0.323E-03
DAV:  21    -0.110023590738E+04   -0.33631E-04   -0.27199E-05  3645   0.521E-02
   1 F= -.11002359E+04 E0= -.11002351E+04  d E =-.161534E-02  mag=    -0.0079

  FREE ENERGIE OF THE ION-ELECTRON SYSTEM (eV)
  ---------------------------------------------------
  free  energy   TOTEN  =     -1100.23590738 eV

  energy  without entropy=    -1100.23429204  energy(sigma->0) =    -1100.23509971

 dipolmoment           0.000000      0.000000     -0.116122 electrons x Angstroem
```

With CO₂:

```
       N       E                     dE             d eps       ncg     rms          rms(c)
DAV:   1    -0.112550645902E+04   -0.11255E+04   -0.12925E+01  8115   0.151E+01    0.441E+00
DAV:   2    -0.112563893293E+04   -0.13247E+00   -0.15774E+00  9570   0.719E+00    0.624E+00
DAV:   3    -0.112566452507E+04   -0.25592E-01   -0.16207E-01 10005   0.169E+00    0.702E+00
DAV:   4    -0.112562595344E+04    0.38572E-01   -0.89949E-02  9045   0.314E+00    0.536E+00
DAV:   5    -0.112562571952E+04    0.23392E-03   -0.19560E-01  9285   0.230E+00    0.325E+00
DAV:   6    -0.112562793094E+04   -0.22114E-02   -0.22840E-02  9120   0.115E+00    0.240E+00
DAV:   7    -0.112562836307E+04   -0.43213E-03   -0.12881E-02  9570   0.109E+00    0.157E+00
DAV:   8    -0.112562796050E+04    0.40257E-03   -0.24164E-03  9030   0.306E-01    0.982E-01
DAV:   9    -0.112562726330E+04    0.69720E-03   -0.22884E-03  8550   0.323E-01    0.527E-01
DAV:  10    -0.112562716119E+04    0.10211E-03   -0.59459E-04  7560   0.111E-01    0.304E-01
DAV:  11    -0.112562714827E+04    0.12919E-04   -0.14801E-04  5205   0.193E-01
   1 F= -.11256271E+04 E0= -.11256265E+04  d E =-.126020E-02  mag=    -0.0055

  FREE ENERGIE OF THE ION-ELECTRON SYSTEM (eV)
  ---------------------------------------------------
  free  energy   TOTEN  =     -1125.62714827 eV

  energy  without entropy=    -1125.62588807  energy(sigma->0) =    -1125.62651817

 dipolmoment           0.000000      0.000000     -0.107655 electrons x Angstroem

 POSITION                                       TOTAL-FORCE (eV/Angst)
 -----------------------------------------------------------------------------------
      7.81424      6.06147     25.63655        -0.007513     -0.021118     -0.097608
      6.76184      5.57027     25.67316         0.039540      0.012058      0.005583
      0.76152      6.54952     25.59962        -0.016909      0.018509      0.052687
      3.03984      9.91101     10.81513         0.000939     -0.020712      0.066061
      1.01328      8.59670     11.50964         0.001492     -0.031572     -0.000560
      3.03984      3.77712     19.77587        -0.008022     -0.056120     -0.111318
      1.01328      2.45787     20.45833         0.005290      0.797799     -0.369717
      7.09295      9.91101     10.81513         0.000857     -0.020538      0.065827
      5.06640      8.59670     11.50964         0.001169     -0.031766     -0.000282
      7.09295      3.77712     19.77587        -0.004047     -0.058184     -0.110341
      5.06640      2.45787     20.45833         0.009852      0.785138     -0.368711
      1.01328      0.26658     10.83445        -0.006411      0.036931     -0.042569
      3.03984      7.90868     11.56038         0.009695      0.017035     -0.017409
      1.01328      4.46303     19.71996        -0.003491     -0.834454     -2.081623
      3.03984      1.77622     20.44782        -0.026302     -0.301974     -1.384574
      5.06640      0.26658     10.83445        -0.006355      0.036305     -0.042527
      7.09295      7.90868     11.56038         0.008954      0.016733     -0.017832
      5.06640      4.46303     19.71996         0.010982     -0.814692     -2.054687
      7.09295      1.77622     20.44782        -0.024735     -0.298324     -1.404070
      3.03984      1.52415      7.55432         0.000033      0.009245     -0.114624
      1.01328      7.02797     14.93168         0.003006      0.014681      0.090005
      3.03984      5.34518     16.35031         0.004098      0.014689     -0.109209
      1.00456      0.83493     23.61163        -0.010030     -0.049610     -0.143994
      7.09295      1.52415      7.55432         0.000125      0.009607     -0.114047
      5.06640      7.02797     14.93168        -0.001831      0.014023      0.090759
      7.09295      5.34518     16.35031         0.004996      0.016867     -0.094980
      5.05000      0.82366     23.61310         0.010486     -0.006699     -0.150702
      1.01328     10.10237      7.94298        -0.008827     -0.019280     -0.061789
      3.03984      6.88257      8.93723         0.010218     -0.074679     -0.070355
      1.01328      4.78696      9.30924         0.016436      0.077493     -0.129902
      3.03984      2.56220      9.98280         0.005369      0.052867     -0.169710
      1.01328      5.68948     12.62980         0.001045     -0.091062     -0.031603
      3.03984      3.40459     13.18763        -0.003002      0.023485      0.197007
      1.01328      1.30282     13.46024        -0.013729     -0.007978      0.140199
      3.03984      8.74007     14.38652        -0.008510     -0.060462      0.068008
      1.01328      3.63308     16.89547        -0.007095      0.037535     -0.002713
      3.03984      0.74134     17.82175        -0.014970      0.148471     -0.282709
      1.01328      8.96856     18.09437         0.006869     -0.106506     -0.207857
      3.03984      6.68367     18.65220         0.004665      0.217255     -0.150247
      0.98949     10.15499     21.16183         0.029589     -2.122819      0.737721
      3.02657      7.64752     21.89884         0.017941      0.578290     -0.152724
      1.00657      5.51322     21.95611        -0.014879      1.091725      2.415377
      3.03117      2.47762     22.95605        -0.003649      0.634493      1.962692
      5.06640     10.10237      7.94298        -0.008959     -0.019337     -0.061709
      7.09295      6.88257      8.93723         0.009959     -0.074769     -0.070655
      5.06640      4.78696      9.30924         0.016152      0.077631     -0.129708
      7.09295      2.56220      9.98280         0.005384      0.052675     -0.171265
      5.06640      5.68948     12.62980         0.001170     -0.090918     -0.031476
      7.09295      3.40459     13.18763        -0.002925      0.024112      0.199462
      5.06640      1.30282     13.46024        -0.014083     -0.007773      0.140203
      7.09295      8.74007     14.38652        -0.009005     -0.060165      0.067573
      5.06640      3.63308     16.89547        -0.011244      0.036315     -0.002760
      7.09295      0.74134     17.82175        -0.017102      0.149206     -0.280231
      5.06640      8.96856     18.09437         0.010281     -0.103579     -0.211173
      7.09295      6.68367     18.65220         0.007801      0.211313     -0.167737
      5.04143     10.15143     21.16119         0.020200     -2.105980      0.732287
      7.07956      7.63182     21.91503         0.003796      0.555528     -0.198067
      5.05124      5.51386     21.95860        -0.016442      1.068937      2.406623
      7.07810      2.46923     22.95544        -0.008320      0.654121      1.977700
 -----------------------------------------------------------------------------------
    total drift:                               -0.063675      0.137568     -0.273500
```

For CO₂ alone:

```
  FREE ENERGIE OF THE ION-ELECTRON SYSTEM (eV)
  ---------------------------------------------------
  free  energy   TOTEN  =       -25.19075556 eV

  energy  without entropy=      -25.19075556  energy(sigma->0) =      -25.19075556
```

So E = −1125.6265 − (−1100.2351) − (−25.1908) = −0.201 eV, against PET-MAD's −0.366. The largest force on the molecule's atoms is 0.10 eV/Å.

With NH₃:

```
       N       E                     dE             d eps       ncg     rms          rms(c)
DAV:   1     0.977412463709E+04    0.97741E+04   -0.17620E+05  8625   0.315E+03
DAV:   2     0.178237913679E+04   -0.79917E+04   -0.76002E+04  6780   0.132E+03
DAV:   3    -0.555313573923E+03   -0.23377E+04   -0.22074E+04  9105   0.558E+02
DAV:   4    -0.112839507787E+04   -0.57308E+03   -0.54235E+03 10080   0.351E+02
DAV:   5    -0.123160422374E+04   -0.10321E+03   -0.98022E+02 10080   0.153E+02
DAV:   6    -0.124892909039E+04   -0.17325E+02   -0.16351E+02 10080   0.461E+01    0.742E+01
DAV:   7    -0.112487532279E+04    0.12405E+03   -0.98916E+01  9450   0.560E+01    0.460E+01
DAV:   8    -0.112271727045E+04    0.21581E+01   -0.24777E+01  9960   0.285E+01    0.375E+01
DAV:   9    -0.112113975566E+04    0.15775E+01   -0.22342E+01  9540   0.433E+01    0.300E+01
DAV:  10    -0.112000020017E+04    0.11396E+01   -0.36944E+01  9570   0.617E+01    0.213E+01
DAV:  11    -0.112071667437E+04   -0.71647E+00   -0.72751E+00  9435   0.274E+01    0.171E+01
DAV:  12    -0.112018143671E+04    0.53524E+00   -0.39861E+00  9330   0.319E+01    0.110E+01
DAV:  13    -0.112075580408E+04   -0.57437E+00   -0.15170E+00  9690   0.962E+00    0.752E+00
DAV:  14    -0.112083470862E+04   -0.78905E-01   -0.65391E-01  9735   0.959E+00    0.354E+00
DAV:  15    -0.112077244540E+04    0.62263E-01   -0.41410E-01  9615   0.498E+00    0.214E+00
DAV:  16    -0.112076093804E+04    0.11507E-01   -0.10278E-01  9345   0.342E+00    0.167E+00
DAV:  17    -0.112073129718E+04    0.29641E-01   -0.72916E-02  9240   0.216E+00    0.113E+00
DAV:  18    -0.112072814759E+04    0.31496E-02   -0.59781E-02  9735   0.186E+00    0.885E-01
DAV:  19    -0.112072755224E+04    0.59535E-03   -0.11566E-02  9030   0.925E-01    0.707E-01
DAV:  20    -0.112072452080E+04    0.30314E-02   -0.92633E-03  8625   0.754E-01    0.362E-01
DAV:  21    -0.112072415692E+04    0.36388E-03   -0.68673E-03  9180   0.804E-01    0.235E-01
DAV:  22    -0.112072413274E+04    0.24183E-04   -0.10195E-03  7050   0.207E-01    0.195E-01
DAV:  23    -0.112072431115E+04   -0.17841E-03   -0.88879E-04  7620   0.359E-01    0.132E-01
DAV:  24    -0.112072465601E+04   -0.34485E-03   -0.55959E-04  6390   0.185E-01    0.993E-02
DAV:  25    -0.112072536425E+04   -0.70824E-03   -0.42157E-04  6675   0.189E-01    0.645E-02
DAV:  26    -0.112072628609E+04   -0.92185E-03   -0.35790E-04  6450   0.102E-01    0.504E-02
DAV:  27    -0.112072718703E+04   -0.90094E-03   -0.84752E-05  4875   0.787E-02    0.367E-02
DAV:  28    -0.112072923087E+04   -0.20438E-02   -0.44078E-04  6315   0.122E-01    0.285E-02
DAV:  29    -0.112072975976E+04   -0.52889E-03   -0.68456E-05  4665   0.732E-02    0.246E-02
DAV:  30    -0.112073102753E+04   -0.12678E-02   -0.25729E-04  5835   0.832E-02    0.221E-02
DAV:  31    -0.112073130099E+04   -0.27346E-03   -0.29334E-05  4275   0.585E-02    0.215E-02
DAV:  32    -0.112073242412E+04   -0.11231E-02   -0.24328E-04  6165   0.613E-02    0.181E-02
DAV:  33    -0.112073296252E+04   -0.53839E-03   -0.55129E-05  4830   0.483E-02    0.166E-02
DAV:  34    -0.112073329290E+04   -0.33039E-03   -0.37540E-05  4410   0.596E-02    0.141E-02
DAV:  35    -0.112073362728E+04   -0.33438E-03   -0.27388E-05  4080   0.785E-02    0.107E-02
DAV:  36    -0.112073373205E+04   -0.10477E-03   -0.34449E-05  3990   0.469E-02    0.946E-03
DAV:  37    -0.112073380201E+04   -0.69959E-04   -0.20705E-05  3870   0.455E-02    0.854E-03
DAV:  38    -0.112073393410E+04   -0.13209E-03   -0.14384E-05  3750   0.481E-02    0.600E-03
DAV:  39    -0.112073403990E+04   -0.10580E-03   -0.21547E-05  4080   0.378E-02    0.517E-03
DAV:  40    -0.112073409294E+04   -0.53031E-04   -0.15506E-05  3870   0.393E-02
   1 F= -.11207341E+04 E0= -.11207341E+04  d E =-.811123E-04  mag=    -0.0007

  FREE ENERGIE OF THE ION-ELECTRON SYSTEM (eV)
  ---------------------------------------------------
  free  energy   TOTEN  =     -1120.73409294 eV

  energy  without entropy=    -1120.73401182  energy(sigma->0) =    -1120.73405238

 dipolmoment           0.000000      0.000000     -0.420736 electrons x Angstroem

 POSITION                                       TOTAL-FORCE (eV/Angst)
 -----------------------------------------------------------------------------------
      7.01935      9.70022     25.90188        -0.005305      0.040912      0.097135
      6.29644      8.64243     24.89280        -0.056393     -0.057472     -0.066675
      7.91681      8.68858     24.99292         0.072515     -0.068453     -0.063609
      7.08679      9.26932     24.98739        -0.007612      0.148518      0.062836
      3.03984      9.91101     10.81513         0.000477     -0.016121      0.066601
      1.01328      8.59670     11.50964         0.000915     -0.034502      0.003046
      3.03984      3.77712     19.77587        -0.003540     -0.024758     -0.152423
      1.01328      2.45787     20.45833        -0.029339      0.791823     -0.406987
      7.09295      9.91101     10.81513         0.000562     -0.016822      0.066317
      5.06640      8.59670     11.50964         0.001241     -0.034597      0.003229
      7.09295      3.77712     19.77587        -0.006179     -0.056233     -0.111760
      5.06640      2.45787     20.45833         0.061150      0.781139     -0.402150
      1.01328      0.26658     10.83445        -0.006827      0.041313     -0.046108
      3.03984      7.90868     11.56038         0.008940      0.014652     -0.016775
      1.01328      4.46303     19.71996         0.017430     -0.850897     -2.134402
      3.03984      1.77622     20.44782        -0.037115     -0.342917     -1.390839
      5.06640      0.26658     10.83445        -0.006422      0.041106     -0.045704
      7.09295      7.90868     11.56038         0.009030      0.014937     -0.017203
      5.06640      4.46303     19.71996        -0.012616     -0.839405     -2.103352
      7.09295      1.77622     20.44782        -0.045116     -0.317366     -1.429281
      3.03984      1.52415      7.55432        -0.000194      0.013520     -0.115334
      1.01328      7.02797     14.93168        -0.006375      0.010384      0.097483
      3.03984      5.34518     16.35031         0.004192      0.014994     -0.091216
      1.01861      0.89703     23.62255         0.014964     -0.114127     -0.072224
      7.09295      1.52415      7.55432        -0.000177      0.013028     -0.119157
      5.06640      7.02797     14.93168         0.007093      0.010213      0.097475
      7.09295      5.34518     16.35031         0.004079      0.010934     -0.140654
      5.03797      0.90191     23.62208        -0.017202     -0.118051     -0.070787
      1.01328     10.10237      7.94298        -0.009614     -0.017573     -0.057153
      3.03984      6.88257      8.93723         0.009772     -0.072047     -0.069019
      1.01328      4.78696      9.30924         0.015825      0.076664     -0.127938
      3.03984      2.56220      9.98280         0.005088      0.053908     -0.172001
      1.01328      5.68948     12.62980         0.001073     -0.091513     -0.033986
      3.03984      3.40459     13.18763        -0.003208      0.027517      0.207094
      1.01328      1.30282     13.46024        -0.015235     -0.009902      0.144939
      3.03984      8.74007     14.38652        -0.008967     -0.052123      0.070602
      1.01328      3.63308     16.89547        -0.017176      0.039713     -0.006418
      3.03984      0.74134     17.82175        -0.016730      0.139331     -0.287475
      1.01328      8.96856     18.09437         0.016065     -0.072895     -0.157017
      3.03984      6.68367     18.65220         0.007158      0.214993     -0.185858
      0.98139     10.16572     21.18829         0.106832     -2.174653      0.707445
      3.02622      7.65143     21.90555         0.012859      0.563678     -0.147287
      1.00188      5.50398     21.95711        -0.048312      1.140293      2.428390
      3.02927      2.54871     22.92991        -0.008085      0.701844      1.881933
      5.06640     10.10237      7.94298        -0.008749     -0.017597     -0.057181
      7.09295      6.88257      8.93723         0.009763     -0.071806     -0.068697
      5.06640      4.78696      9.30924         0.016150      0.076613     -0.127959
      7.09295      2.56220      9.98280         0.005052      0.054374     -0.165030
      5.06640      5.68948     12.62980         0.000704     -0.091504     -0.034015
      7.09295      3.40459     13.18763        -0.003216      0.023248      0.195959
      5.06640      1.30282     13.46024        -0.013067     -0.009868      0.144977
      7.09295      8.74007     14.38652        -0.008983     -0.053220      0.069053
      5.06640      3.63308     16.89547        -0.001556      0.039642     -0.006614
      7.09295      0.74134     17.82175        -0.017558      0.143689     -0.257834
      5.06640      8.96856     18.09437        -0.004478     -0.073617     -0.155105
      7.09295      6.68367     18.65220         0.007383      0.184212     -0.187202
      5.03265     10.16277     21.19050         0.053859     -2.142664      0.710270
      7.08219      7.61605     21.85233        -0.010988      0.540582     -0.149146
      5.06160      5.50792     21.95864        -0.034335      1.144793      2.407562
      7.08469      2.50216     22.94578         0.000495      0.730141      1.987228
 -----------------------------------------------------------------------------------
    total drift:                               -0.048371      0.071841     -0.307107
```

For NH₃ alone:

```
  FREE ENERGIE OF THE ION-ELECTRON SYSTEM (eV)
  ---------------------------------------------------
  free  energy   TOTEN  =       -20.19720939 eV

  energy  without entropy=      -20.19720939  energy(sigma->0) =      -20.19720939
```

So E = −1120.7341 − (−1100.2351) − (−20.1972) = −0.302 eV, against PET-MAD's −0.360. The largest force on the molecule's atoms is 0.16 eV/Å.

With H₂O:

```
       N       E                     dE             d eps       ncg     rms          rms(c)
DAV:   1    -0.111562931911E+04   -0.11156E+04   -0.13141E+01  8505   0.206E+01    0.481E+00
DAV:   2    -0.111569577365E+04   -0.66455E-01   -0.19011E+00  9390   0.913E+00    0.634E+00
DAV:   3    -0.111572999808E+04   -0.34224E-01   -0.21411E-01  9885   0.185E+00    0.698E+00
DAV:   4    -0.111566295685E+04    0.67041E-01   -0.63094E-02  8745   0.434E+00    0.668E+00
DAV:   5    -0.111561905775E+04    0.43899E-01   -0.30653E-01  9180   0.702E+00    0.587E+00
DAV:   6    -0.111562299118E+04   -0.39334E-02   -0.10587E-01  8880   0.221E+00    0.501E+00
DAV:   7    -0.111562162799E+04    0.13632E-02   -0.13911E-02  9570   0.653E-01    0.436E+00
DAV:   8    -0.111562148901E+04    0.13898E-03   -0.55837E-03  9120   0.454E-01    0.370E+00
DAV:   9    -0.111561953635E+04    0.19527E-02   -0.96022E-03  8820   0.116E+00    0.265E+00
DAV:  10    -0.111561933590E+04    0.20045E-03   -0.42920E-03  9345   0.444E-01    0.213E+00
DAV:  11    -0.111561953346E+04   -0.19756E-03   -0.76353E-04  7950   0.163E-01    0.193E+00
DAV:  12    -0.111561976113E+04   -0.22767E-03   -0.14489E-03  8850   0.330E-01    0.138E+00
DAV:  13    -0.111561969379E+04    0.67341E-04   -0.39588E-03  8955   0.595E-01    0.499E-01
DAV:  14    -0.111561976797E+04   -0.74177E-04   -0.16540E-03  8595   0.251E-01    0.223E-01
DAV:  15    -0.111561979819E+04   -0.30219E-04   -0.11006E-04  4815   0.122E-01
   1 F= -.11156198E+04 E0= -.11156197E+04  d E =-.116502E-03  mag=    -0.0012

  FREE ENERGIE OF THE ION-ELECTRON SYSTEM (eV)
  ---------------------------------------------------
  free  energy   TOTEN  =     -1115.61979819 eV

  energy  without entropy=    -1115.61968169  energy(sigma->0) =    -1115.61973994

 dipolmoment           0.000000      0.000000     -0.207762 electrons x Angstroem

 POSITION                                       TOTAL-FORCE (eV/Angst)
 -----------------------------------------------------------------------------------
      3.09143      8.63522     24.31575        -0.010941     -0.047372     -0.001453
      2.34484      8.94181     25.61209        -0.022777     -0.002501      0.024342
      3.04491      9.27558     25.04349         0.011232      0.077187     -0.030612
      3.03984      9.91101     10.81513         0.000803     -0.019973      0.066037
      1.01328      8.59670     11.50964         0.000764     -0.031970     -0.000445
      3.03984      3.77712     19.77587        -0.000602     -0.047874     -0.114806
      1.01328      2.45787     20.45833         0.035483      0.784002     -0.406304
      7.09295      9.91101     10.81513         0.000535     -0.020125      0.066284
      5.06640      8.59670     11.50964         0.001606     -0.031965     -0.000023
      7.09295      3.77712     19.77587         0.001761     -0.031194     -0.153817
      5.06640      2.45787     20.45833        -0.032542      0.794855     -0.415724
      1.01328      0.26658     10.83445        -0.006365      0.036982     -0.046154
      3.03984      7.90868     11.56038         0.009157      0.017534     -0.018691
      1.01328      4.46303     19.71996        -0.007059     -0.836252     -2.100479
      3.03984      1.77622     20.44782         0.002855     -0.305057     -1.374866
      5.06640      0.26658     10.83445        -0.006598      0.037566     -0.046608
      7.09295      7.90868     11.56038         0.008956      0.017914     -0.018684
      5.06640      4.46303     19.71996        -0.004920     -0.840842     -2.110144
      7.09295      1.77622     20.44782         0.019161     -0.343747     -1.393775
      3.03984      1.52415      7.55432        -0.000042      0.016456     -0.122515
      1.01328      7.02797     14.93168        -0.001559      0.016395      0.094318
      3.03984      5.34518     16.35031         0.004101      0.018623     -0.098312
      0.99725      0.89473     23.62993        -0.021669     -0.128911     -0.038513
      7.09295      1.52415      7.55432        -0.000188      0.016424     -0.123687
      5.06640      7.02797     14.93168         0.002154      0.016888      0.095281
      7.09295      5.34518     16.35031         0.005051      0.017821     -0.101607
      5.09651      0.88966     23.63070        -0.008444     -0.102199     -0.038590
      1.01328     10.10237      7.94298        -0.009121     -0.020043     -0.060075
      3.03984      6.88257      8.93723         0.009870     -0.072456     -0.069399
      1.01328      4.78696      9.30924         0.016081      0.077656     -0.127919
      3.03984      2.56220      9.98280         0.005170      0.052410     -0.170033
      1.01328      5.68948     12.62980         0.001146     -0.090857     -0.034030
      3.03984      3.40459     13.18763        -0.003143      0.025500      0.203652
      1.01328      1.30282     13.46024        -0.013618     -0.009803      0.143208
      3.03984      8.74007     14.38652        -0.008605     -0.056283      0.068013
      1.01328      3.63308     16.89547        -0.011085      0.035977     -0.005717
      3.03984      0.74134     17.82175        -0.009764      0.135574     -0.255877
      1.01328      8.96856     18.09437         0.001731     -0.076015     -0.167036
      3.03984      6.68367     18.65220         0.012497      0.169678     -0.268704
      1.01220     10.16423     21.19466        -0.033706     -2.137785      0.737918
      3.03932      7.61096     21.86891         0.005175      0.568661     -0.158219
      1.00415      5.50285     21.96120        -0.032479      1.099797      2.433145
      3.04540      2.49238     22.95401        -0.001016      0.732592      1.918799
      5.06640     10.10237      7.94298        -0.009047     -0.020110     -0.060078
      7.09295      6.88257      8.93723         0.009883     -0.072336     -0.069280
      5.06640      4.78696      9.30924         0.016055      0.077422     -0.128169
      7.09295      2.56220      9.98280         0.005169      0.052651     -0.169419
      5.06640      5.68948     12.62980         0.000955     -0.090641     -0.034075
      7.09295      3.40459     13.18763        -0.003097      0.025773      0.202234
      5.06640      1.30282     13.46024        -0.014439     -0.009923      0.143231
      7.09295      8.74007     14.38652        -0.008675     -0.055702      0.070009
      5.06640      3.63308     16.89547        -0.009721      0.035602     -0.005452
      7.09295      0.74134     17.82175        -0.011475      0.130198     -0.272341
      5.06640      8.96856     18.09437         0.016541     -0.077622     -0.176515
      7.09295      6.68367     18.65220         0.012901      0.216661     -0.172117
      5.06917     10.16829     21.19323         0.034202     -2.155534      0.734330
      7.09364      7.65135     21.90375         0.005697      0.595374     -0.170635
      5.07334      5.50374     21.95966         0.018094      1.143417      2.433455
      7.09031      2.54655     22.93031         0.027911      0.691501      1.896642
 -----------------------------------------------------------------------------------
    total drift:                               -0.053274      0.090566     -0.281615
```

For H₂O alone:

```
  FREE ENERGIE OF THE ION-ELECTRON SYSTEM (eV)
  ---------------------------------------------------
  free  energy   TOTEN  =       -15.06444121 eV

  energy  without entropy=      -15.06444121  energy(sigma->0) =      -15.06444121
```

So E = −1115.6197 − (−1100.2351) − (−15.0644) = −0.320 eV, against PET-MAD's −0.300. The largest force on the molecule's atoms is 0.08 eV/Å.

### Result

| Molecule | PET-MAD (eV) | DFT at that geometry, where checked (eV) | Closest contacts (Å) |
| --- | --- | --- | --- |
| CO₂ | −0.37 | −0.20 | O–Te 3.80, C–Te 3.94 |
| NH₃ | −0.36 | −0.30 | H–As 3.13, N–As 3.14 |
| H₂O | −0.30 | −0.32 | H–Te 2.65, O–As 3.16 |
| CO | −0.14 |  | C–Te 3.74, O–Te 3.88 |
| H₂O, split | 0.63 |  | H–As 1.52, O–As 1.81 |

DFT differs from PET-MAD by +0.17, +0.06 and −0.02 eV. The largest in size, 0.17 eV, is taken as PET-MAD's error bar for the molecules that were checked.

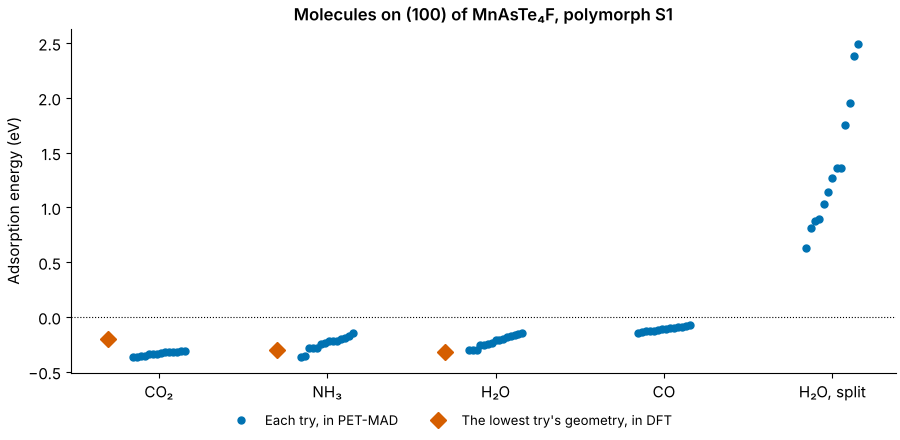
The adsorption energy at the end of each try that counts. Below zero the molecule is bound.

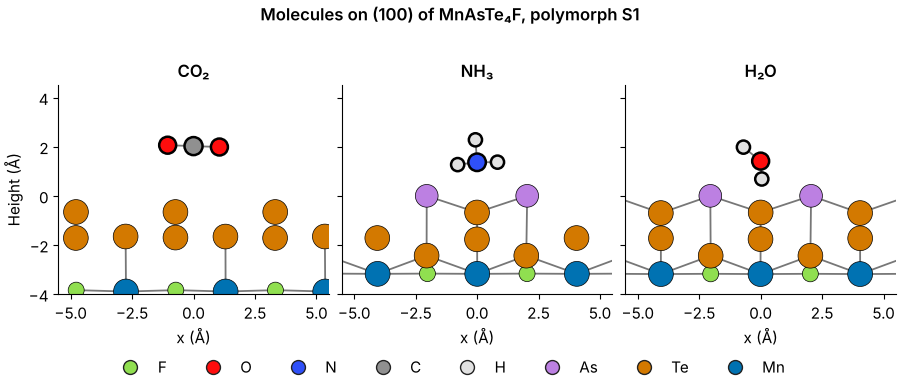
The geometries of the most strongly bound molecules in PET-MAD, seen along y, with a slice of the slab 7.2 Å deep. The molecule's atoms have heavy outlines and are drawn in front, and heights are from the face's outermost atom, which can lie outside the slice.

### Limits

These are static energies at 0 K for one molecule in each cell, with no zero-point energy or entropy. No barrier to splitting was calculated, and a search from random starts can miss the lowest site. Molecules with a spin, such as O₂, were left out, as PET-MAD has none. CO₂ was only started straight, and its lowest try stayed nearly so. Bent and bonded to the face, it might bind far more strongly.

## Native point defects in polymorph S1 of MnAsTe₄F

### The set-up

The host is state S1. Its space group is P2_1/m, with 28 atoms in the smallest cell that holds its spin order.

Each defect is put in a supercell of 56 atoms, whose edges are 11.10, 11.58 and 12.73 Å and whose angles are 98.1°, 86.0° and 68.2°. A defect lies 11.10 Å from its nearest image. The supercell's vectors are the rows (0, 0, −1), (−1, −1, −1) and (−1, 1, 0) in the small cell's. The cell is held at the perfect crystal's size and shape, as suits a dilute defect, and all the atoms move, with no symmetry imposed.

The energies are from VASP in r²SCAN+rVV10, with plane waves to 420 eV and lighter PAW datasets than the crystal's own relaxation had, as is usual for supercells. The supercell's k-mesh is 2×2×2, with a Gaussian smearing of 0.1 eV. The atoms are relaxed on it. A mesh with one more point along each axis then gives the energies that are used, and the difference measures their error. VASP's output for the small cell, with these settings, ended as follows.

```
       N       E                     dE             d eps       ncg     rms          rms(c)
...
DAV:  12    -0.547734329437E+03    0.88201E-02   -0.90281E-02 25400   0.107E+00    0.942E-01
DAV:  13    -0.547735191827E+03   -0.86239E-03   -0.13143E-02 25090   0.383E-01    0.448E-01
DAV:  14    -0.547735453474E+03   -0.26165E-03   -0.66839E-04 24540   0.975E-02    0.302E-01
DAV:  15    -0.547735678875E+03   -0.22540E-03   -0.84145E-04 26080   0.977E-02    0.105E-01
DAV:  16    -0.547735821537E+03   -0.14266E-03   -0.15268E-04 23750   0.402E-02    0.357E-02
DAV:  17    -0.547735851597E+03   -0.30060E-04   -0.16870E-05 15300   0.261E-02    0.218E-02
DAV:  18    -0.547735883935E+03   -0.32338E-04   -0.20104E-05 15850   0.188E-02    0.125E-02
DAV:  19    -0.547735891261E+03   -0.73260E-05   -0.75754E-06 11770   0.151E-02
   1 F= -.54773589E+03 E0= -.54773439E+03  d E =-.300903E-02  mag=     0.0000

  free  energy   TOTEN  =      -547.73589126 eV
  energy  without entropy=     -547.73288223  energy(sigma->0) =     -547.73438675
```

VASP's last iterations for it, and its energy in eV, were these.

```
       N       E                     dE             d eps       ncg     rms          rms(c)
DAV:   1    -0.109551417049E+04   -0.10955E+04   -0.16277E+00  8565   0.599E+00    0.190E+00
DAV:   2    -0.109549759729E+04    0.16573E-01   -0.20091E-01  8310   0.143E+00    0.111E+00
DAV:   3    -0.109546904792E+04    0.28549E-01   -0.24518E-02  8610   0.633E-01    0.643E-01
DAV:   4    -0.109545885121E+04    0.10197E-01   -0.38652E-02  8760   0.635E-01    0.289E-01
DAV:   5    -0.109545982456E+04   -0.97335E-03   -0.10070E-02  8580   0.251E-01    0.264E-01
DAV:   6    -0.109545987478E+04   -0.50221E-04   -0.92257E-04  8970   0.893E-02
   1 F= -.10954599E+04 E0= -.10954558E+04  d E =-.810554E-02  mag=     0.0001

  free  energy   TOTEN  =     -1095.45987478 eV
  energy  without entropy=    -1095.45176924  energy(sigma->0) =    -1095.45582201
```

With the second sampling of k, which measures the error of the first, it gave this.

```
   1 F= -.10954940E+04 E0= -.10954915E+04  d E =-.502146E-02  mag=    -0.0001
```

With these settings the largest force in the small cell was 0.108 eV/Å, so its atoms were relaxed again, which left 0.043 eV/Å on a 5×4×4 mesh. The perfect supercell's energy is −1095.4558 eV, or −19.5617 eV per atom, against −547.7344/28 = −19.5619 from the small cell on that mesh. On the denser mesh the supercell's is −1095.4915 eV, which is the one that the defects are compared with. The ions' moments start with 2 Mn up and 2 Mn down in the cell of 28 atoms, an order taken from the study of its magnetism. A Hubbard term is added, with U − J = 1.9 eV on the d shell of Mn (fitted so that the shell has HSE06's moment), in the crystal and in every phase that holds that element.

A defect's formation energy is

E_f = E_defect − E_perfect − Σ n_i μ_i,

where n_i atoms of element i are added from a reservoir at the chemical potential μ_i. With no gap to speak of in these runs, the electrons screen any charge, so only neutral cells are needed.

### The chemical potentials

The potentials must add up to the crystal's energy, and mustn't be so high that another phase would grow instead. From the competing phases that the structure search had relaxed in its learned potential, those that bound this region were picked, with the pure elements, and calculated with the supercells' settings. Each takes the form that that potential puts lowest at 0 K, or a nearly equal one, so molecular elements are solids or lone molecules with no thermal energy. A U suits ions and not metals, so the pure metals that have one, and their alloys, may be far too high, the more so if they ran without moments. That shifts their Δμ and every value against the pure elements, but cancels under any condition that those phases don't bound. A phase whose cell had already been relaxed in DFT, for the crystal's stability, keeps that cell, and only its atoms move.

VASP's last line for each phase is this, with the cell that it's for.

```
F4Mn2           1 F= -.56963212E+02 E0= -.56963212E+02  d E =-.861466E-13  mag=    10.0000
Mn2Te2          1 F= -.80381264E+02 E0= -.80381264E+02  d E =-.108502E-18  mag=    10.0000
F4              1 F= -.11426469E+02 E0= -.11426469E+02  d E =-.148604E-58
Mn29            1 F= -.37423821E+03 E0= -.37418832E+03  d E =-.997762E-01  mag=   111.4244
As4Te6          1 F= -.20993042E+03 E0= -.20993042E+03  d E =-.348370E-20
Te3             1 F= -.75740608E+02 E0= -.75740588E+02  d E =-.406840E-04
As2             1 F= -.29191926E+02 E0= -.29191581E+02  d E =-.689278E-03
```

A phase's energy is its E0 over its atoms, and its formation energy is that less the pure elements' in the same proportions. For the crystal that is −19.5619 − (0.1429 × (−12.9030) + 0.1429 × (−14.5958) + 0.5714 × (−25.2469) + 0.1429 × (−2.8566)) = −0.799 eV per atom.

| Phase | Space group | Energy (eV/atom) | Formation energy (eV/atom) | In the learned potential | Source |
|---|---|---|---|---|---|
| MnF₂ | P4_2/mnm | −9.4939 | −3.288 | −2.962 | DFT |
| MnTe | P6_3mc | −20.0953 | −1.020 | −0.556 | DFT |
| F | C2/c | −2.8566 | 0.000 | 0.000 | DFT |
| Mn | I-43m | −12.9030 | 0.000 | 0.000 | DFT |
| Te₃As₂ | C2/m | −20.9930 | −0.007 | −0.007 | DFT |
| Te | P3_221 | −25.2469 | 0.000 | 0.000 | DFT |
| As | R-3m | −14.5958 | 0.000 | 0.000 | DFT |
| MnAsTe₄F | P2_1/m | −19.5619 | −0.799 |  | DFT |

With these settings the crystal lies 54 meV per atom above a mixture of MnF₂, MnTe, Te₃As₂ and Te, so no chemical potentials make it stable. A choice has to be made, and the one made here is to raise every other phase by those 54 meV per atom. The crystal then just touches that mixture, and the potentials can move only as far as the mixture's own can. This describes a metastable crystal that is kept from splitting, and a potential can exceed its pure element's by that much.

Writing Δμ for a potential less the pure element's, the crystal requires 0.1429 Δμ(Mn) + 0.1429 Δμ(As) + 0.5714 Δμ(Te) + 0.1429 Δμ(F) = −0.799 eV. The region's corners are these, in eV.

| Δμ(Mn) | Δμ(As) | Δμ(Te) | Δμ(F) | Phases that it touches |
|---|---|---|---|---|
| −1.99 | 0.04 | 0.05 | −3.86 | MnF₂, MnTe, Te₃As₂, Te |

So the neighbouring phases leave the potentials no room, and there is only one condition, fixed by those rival phases.

### Choosing each defect's site

The small cell has 7 distinct sites, and the widest corners of the atoms' Voronoi cells give 8 distinct voids. Its vectors are (0.000, −8.106, 0.000), (9.809, 0.000, 0.023) and (−4.365, 4.053, 9.361) Å.

| Site | Fractional coordinates | In the small cell | Nearest atom (Å) |
|---|---|---|---|
| Mn1 | 0.949 0.042 0.647 | 4 |  |
| As1 | 0.319 0.420 0.887 | 4 |  |
| Te1 | 0.669 0.838 0.087 | 4 |  |
| Te2 | 0.063 0.254 0.375 | 4 |  |
| Te3 | 0.974 0.359 0.697 | 4 |  |
| Te4 | 0.296 0.775 0.841 | 4 |  |
| F1 | 0.165 0.031 0.579 | 4 |  |
| void 1 | 0.837 0.455 0.424 | 4 | 2.72 |
| void 2 | 0.921 0.023 0.092 | 4 | 2.71 |
| void 3 | 0.720 0.501 0.690 | 4 | 2.48 |
| void 4 | 0.047 0.632 0.844 | 4 | 2.47 |
| void 5 | 0.904 0.686 0.057 | 4 | 2.46 |
| void 6 | 0.853 0.214 0.456 | 4 | 2.29 |
| void 7 | 0.819 0.067 0.264 | 8 | 2.27 |
| void 8 | 0.675 0.270 0.600 | 4 | 2.26 |

Every vacancy, interstitial and antisite was first relaxed, shaken and neutral, in the potential PET-MAD, with the far atoms held, and the lowest site of each kind went on to DFT. Cations and anions were put on one another's sites only where their electronegativities are close. The table gives the energy that it returned for each, in eV, with a star where the relaxation hadn't ended. The perfect supercell's was −257.880.

| Defect | Sites | Chosen |
|---|---|---|
| Mn vacancy | Mn1 −248.587 | Mn1 |
| Mn interstitial | void 1 −265.678; void 2 −267.267; void 3 −266.582; void 4 −267.170; void 5 −266.910*; void 6 −266.370; void 7 −266.453; void 8 −266.079 | void 2 |
| Mn-on-As antisite | As1 −262.348 | As1 |
| Mn-on-Te antisite | Te1 −263.850; Te2 −264.470; Te3 −263.813; Te4 −262.431 | Te2 |
| As vacancy | As1 −252.921 | As1 |
| As interstitial | void 1 −262.037; void 2 −261.883; void 3 −262.175; void 4 −261.853; void 5 −261.457*; void 6 −261.343*; void 7 −262.089; void 8 −262.165* | void 3 |
| As-on-Mn antisite | Mn1 −253.297 | Mn1 |
| As-on-Te antisite | Te1 −259.418; Te2 −259.637; Te3 −259.531; Te4 −259.248 | Te2 |
| Te vacancy | Te1 −253.482*; Te2 −254.631*; Te3 −254.919*; Te4 −254.687 | Te3 |
| Te interstitial | void 1 −260.344; void 2 −259.634; void 3 −260.076; void 4 −259.869; void 5 −259.552*; void 6 −260.095; void 7 −259.948; void 8 −260.065* | void 1 |
| Te-on-Mn antisite | Mn1 −251.239 | Mn1 |
| Te-on-As antisite | As1 −256.139 | As1 |
| Te-on-F antisite | F1 −255.194 | F1 |
| F vacancy | F1 −253.666 | F1 |
| F interstitial | void 1 −262.252; void 2 −261.319; void 3 −262.071; void 4 −262.192; void 5 −262.084; void 6 −262.184; void 7 −262.351*; void 8 −262.279 | void 7 |
| F-on-Te antisite | Te1 −258.555; Te2 −259.327; Te3 −259.346; Te4 −259.181 | Te3 |

Together these 56 relaxations took 1 min of wall time on 60 CPU cores.

As a check on that choice, the same relaxations were made in PET-OMat. The two potentials move the perfect crystal's atoms from DFT's places by 0.68 and 0.06 Å (root mean square). Where the second prefers another site, that one went to DFT too, and the lower energy counts.

| Defect | Sites |
|---|---|
| Mn vacancy | Mn1 −232.130 |
| Mn interstitial | void 1 −249.811; void 2 −248.181; void 3 −249.796; void 4 −249.635; void 5 −247.569; void 6 −247.269; void 7 −247.531; void 8 −248.221* |
| Mn-on-As antisite | As1 −244.037 |
| Mn-on-Te antisite | Te1 −244.883; Te2 −246.359; Te3 −244.829; Te4 −245.677 |
| As vacancy | As1 −236.081 |
| As interstitial | void 1 −244.742; void 2 −244.645; void 3 −244.702; void 4 −244.235; void 5 −243.929; void 6 −244.133*; void 7 −244.157*; void 8 −244.602 |
| As-on-Mn antisite | Mn1 −236.699 |
| As-on-Te antisite | Te1 −242.410; Te2 −242.173; Te3 −242.389; Te4 −242.379 |
| Te vacancy | Te1 −237.331; Te2 −237.160; Te3 −237.658; Te4 −237.648 |
| Te interstitial | void 1 −242.817; void 2 −242.663; void 3 −242.829; void 4 −241.993; void 5 −242.655*; void 6 −242.380; void 7 −242.775; void 8 −242.425 |
| Te-on-Mn antisite | Mn1 −234.622 |
| Te-on-As antisite | As1 −239.306 |
| Te-on-F antisite | F1 −236.781 |
| F vacancy | F1 −235.749 |
| F interstitial | void 1 −244.715; void 2 −245.125; void 3 −244.724; void 4 −244.253; void 5 −245.164*; void 6 −244.942; void 7 −245.092*; void 8 −244.963* |
| F-on-Te antisite | Te1 −241.505*; Te2 −242.356; Te3 −242.450; Te4 −241.566 |

Together these 56 relaxations took 47 s of wall time on 60 CPU cores.

### The defects, one by one

Each energy's error bar adds these in quadrature, in this order: its change with the second sampling of k, and the energy that the optimiser still expected to gain, or that of the last three steps where a large force was left. The sum goes up to the next 0.01 eV, unless it's within 0.003 eV of the one below, and is never under 0.01 eV. In VASP's lines F is the free energy and E0 the energy without smearing, which is the one used, and the count of steps starts again whenever the program did.

#### The Mn vacancy, on site Mn1

##### Charge 0

VASP printed this energy after each step of the relaxation, in eV, and then these last iterations.

```
   1 F= -.10711046E+04 E0= -.10710736E+04  d E =-.619670E-01  mag=    -3.9262
   1 F= -.10731359E+04 E0= -.10731258E+04  d E =-.107314E+04  mag=    -3.0954
   2 F= -.10751775E+04 E0= -.10751606E+04  d E =-.107518E+04  mag=    -3.2057
   3 F= -.10763517E+04 E0= -.10763183E+04  d E =-.107635E+04  mag=    -3.5455
   4 F= -.10771967E+04 E0= -.10771612E+04  d E =-.107720E+04  mag=    -4.0344
   5 F= -.10778286E+04 E0= -.10777944E+04  d E =-.107783E+04  mag=    -4.2923
   6 F= -.10781977E+04 E0= -.10781608E+04  d E =-.107820E+04  mag=    -4.5650
   7 F= -.10783854E+04 E0= -.10783498E+04  d E =-.107839E+04  mag=    -4.4819
   8 F= -.10784956E+04 E0= -.10784596E+04  d E =-.107850E+04  mag=    -4.4651
   9 F= -.10785776E+04 E0= -.10785430E+04  d E =-.107858E+04  mag=    -4.3081
  10 F= -.10786226E+04 E0= -.10785883E+04  d E =-.107862E+04  mag=    -4.2669
  11 F= -.10786511E+04 E0= -.10786169E+04  d E =-.107865E+04  mag=    -4.2624
  12 F= -.10786697E+04 E0= -.10786354E+04  d E =-.107867E+04  mag=    -4.2640
  13 F= -.10786806E+04 E0= -.10786463E+04  d E =-.107868E+04  mag=    -4.2659
  14 F= -.10786857E+04 E0= -.10786512E+04  d E =-.107869E+04  mag=    -4.2636
  15 F= -.10786908E+04 E0= -.10786562E+04  d E =-.107869E+04  mag=    -4.2614
  16 F= -.10786941E+04 E0= -.10786597E+04  d E =-.107869E+04  mag=    -4.2360
  17 F= -.10786989E+04 E0= -.10786644E+04  d E =-.107870E+04  mag=    -4.2324
  18 F= -.10787022E+04 E0= -.10786676E+04  d E =-.107870E+04  mag=    -4.2301
  19 F= -.10787047E+04 E0= -.10786703E+04  d E =-.107870E+04  mag=    -4.2243
  20 F= -.10787080E+04 E0= -.10786735E+04  d E =-.107871E+04  mag=    -4.2319
  21 F= -.10787106E+04 E0= -.10786760E+04  d E =-.107871E+04  mag=    -4.2477
  22 F= -.10787126E+04 E0= -.10786778E+04  d E =-.107871E+04  mag=    -4.2555
  23 F= -.10787131E+04 E0= -.10786787E+04  d E =-.107871E+04  mag=    -4.2371
  24 F= -.10787155E+04 E0= -.10786808E+04  d E =-.107872E+04  mag=    -4.2437
   1 F= -.10787180E+04 E0= -.10786831E+04  d E =-.698191E-01  mag=    -4.2538
   1 F= -.10786958E+04 E0= -.10786600E+04  d E =-.715645E-01  mag=    -4.2896
   1 F= -.10787186E+04 E0= -.10786834E+04  d E =-.703844E-01  mag=    -4.2611

       N       E                     dE             d eps       ncg     rms          rms(c)
...
DAV:   6    -0.107872040913E+04    0.12324E-01   -0.11710E-01  8625   0.878E-01    0.114E+00
DAV:   7    -0.107871909655E+04    0.13126E-02   -0.26959E-02  7920   0.392E-01    0.875E-01
DAV:   8    -0.107871927319E+04   -0.17664E-03   -0.35395E-03  8295   0.145E-01    0.571E-01
DAV:   9    -0.107871865756E+04    0.61563E-03   -0.29395E-03  8700   0.279E-01    0.206E-01
DAV:  10    -0.107871866515E+04   -0.75831E-05   -0.13950E-03  8160   0.109E-01    0.935E-02
DAV:  11    -0.107871863026E+04    0.34882E-04   -0.54276E-04  6540   0.533E-02
   1 F= -.10787186E+04 E0= -.10786834E+04  d E =-.703844E-01  mag=    -4.2611

  free  energy   TOTEN  =     -1078.71863026 eV
  energy  without entropy=    -1078.64824586  energy(sigma->0) =    -1078.68343806
```

It started from PET-MAD's structure, slightly shaken. In 28 steps F fell by 7.61 eV, E0 ended at −1078.6834 eV, and the largest force ended at 0.097 eV/Å. The cell's moment is −4.26 μB, against 0.00 without the defect.

Its atoms are F 1 to 8, Mn 9 to 15, As 16 to 23 and Te 24 to 55. These are the relaxed atoms nearest to the defect, and any others that moved far, with the moments that VASP found in their spheres.

| Atom | From the defect (Å) | Offset x, y, z (Å) | Moved (Å) | Moment (μB) |
|---|---|---|---|---|
| F1 | 2.20 | 0.18 −2.14 −0.47 | 0.20 | 0.00 |
| F2 | 2.24 | 0.25 0.04 −2.22 | 0.09 | 0.00 |
| F7 | 2.25 | 0.11 2.20 −0.46 | 0.24 | −0.07 |
| Te28 | 2.62 | −2.61 −0.01 −0.19 | 0.24 | 0.10 |
| Te42 | 2.76 | 2.71 0.02 0.49 | 0.18 | 0.00 |
| Mn13 | 3.18 | 0.47 −1.94 −2.47 | 0.29 | 4.56 |
| Mn12 | 3.21 | 0.45 2.02 −2.45 | 0.31 | −4.55 |
| Te29 | 3.26 | −0.01 −2.00 2.57 | 0.04 | 0.01 |
| Te53 | 3.32 | −0.01 2.08 2.58 | 0.07 | 0.00 |
| As16 | 4.00 | 2.65 −1.98 2.25 | 0.04 | 0.00 |
| As22 | 4.02 | 2.65 2.04 2.22 | 0.06 | 0.00 |
| Mn11 | 4.09 | −0.03 −4.09 0.02 | 0.06 | −4.55 |
| Mn14 | 4.16 | −0.03 4.16 0.03 | 0.11 | −4.55 |
| Te43 | 4.35 | −3.53 −1.97 1.62 | 0.17 | 0.05 |

E_defect − E_perfect = −1078.6834 − (−1095.4558) = 16.772 eV.

With the second sampling of k the same atoms gave this.

```
   1 F= -.10787893E+04 E0= -.10787553E+04  d E =-.679448E-01  mag=    -4.6100
```

There the difference is −1078.7553 − (−1095.4915) = 16.736 eV, which is the one used, as that mesh is denser. The error bar is √(0.036² + 0.003²), which is rounded to 0.04 eV.

Against the pure elements, E_f = 16.736 + (−12.903) = 3.83 ± 0.04 eV. It becomes 3.83 + (−1.99) = 1.85 eV when fixed by the rival phases.

#### The Mn interstitial, from void 2

##### Charge 0, from void 1

VASP printed this energy after each step of the relaxation, in eV, and then these last iterations.

```
   1 F= -.11093777E+04 E0= -.11093523E+04  d E =-.507537E-01  mag=     4.2969
   1 F= -.11095236E+04 E0= -.11095012E+04  d E =-.110952E+04  mag=     4.3868
   2 F= -.11095760E+04 E0= -.11095571E+04  d E =-.110958E+04  mag=     4.5724
   3 F= -.11096326E+04 E0= -.11096238E+04  d E =-.110963E+04  mag=     4.9124
   4 F= -.11096277E+04 E0= -.11096275E+04  d E =-.110963E+04  mag=     4.9975
   5 F= -.11096974E+04 E0= -.11096955E+04  d E =-.110970E+04  mag=     4.9923
   6 F= -.11097121E+04 E0= -.11097106E+04  d E =-.110971E+04  mag=     4.9992
   7 F= -.11097107E+04 E0= -.11097097E+04  d E =-.110971E+04  mag=     5.0003
   8 F= -.11097187E+04 E0= -.11097176E+04  d E =-.110972E+04  mag=     4.9987
   9 F= -.11097183E+04 E0= -.11097172E+04  d E =-.110972E+04  mag=     5.0000
  10 F= -.11097200E+04 E0= -.11097188E+04  d E =-.110972E+04  mag=     4.9986
  11 F= -.11097206E+04 E0= -.11097196E+04  d E =-.110972E+04  mag=     4.9997
  12 F= -.11097219E+04 E0= -.11097208E+04  d E =-.110972E+04  mag=     4.9991
  13 F= -.11097214E+04 E0= -.11097203E+04  d E =-.110972E+04  mag=     5.0001
  14 F= -.11097222E+04 E0= -.11097212E+04  d E =-.110972E+04  mag=     4.9976
  15 F= -.11097223E+04 E0= -.11097212E+04  d E =-.110972E+04  mag=     4.9989
   1 F= -.11097223E+04 E0= -.11097212E+04  d E =-.212126E-02  mag=     4.9990

       N       E                     dE             d eps       ncg     rms          rms(c)
DAV:   1    -0.110974428697E+04   -0.11097E+04   -0.83422E-01 10125   0.555E+00    0.124E+00
DAV:   2    -0.110973951972E+04    0.47672E-02   -0.10894E-01  8115   0.112E+00    0.760E-01
DAV:   3    -0.110972700807E+04    0.12512E-01   -0.12936E-02 10365   0.542E-01    0.450E-01
DAV:   4    -0.110972212531E+04    0.48828E-02   -0.14437E-02  9525   0.491E-01    0.219E-01
DAV:   5    -0.110972230683E+04   -0.18152E-03   -0.45718E-03  8775   0.176E-01    0.178E-01
DAV:   6    -0.110972228123E+04    0.25599E-04   -0.17535E-04  5235   0.420E-02
   1 F= -.11097223E+04 E0= -.11097212E+04  d E =-.212126E-02  mag=     4.9990

  free  energy   TOTEN  =     -1109.72228123 eV
  energy  without entropy=    -1109.72015997  energy(sigma->0) =    -1109.72122060
```

It started from PET-OMat's structure, slightly shaken. In 17 steps F fell by 0.34 eV, E0 ended at −1109.7212 eV, and the largest force ended at 0.045 eV/Å. The cell's moment is 5.00 μB, against 0.00 without the defect.

Its atoms are F 1 to 8, Mn 9 to 17, As 18 to 25 and Te 26 to 57. These are the relaxed atoms nearest to the defect, and any others that moved far, with the moments that VASP found in their spheres.

| Atom | From the defect (Å) | Offset x, y, z (Å) | Moved (Å) | Moment (μB) |
|---|---|---|---|---|
| Mn17 (the defect's) | 0.00 | 0.00 0.00 0.00 |  | 4.48 |
| Te46 | 2.78 | 1.77 0.06 2.14 | 0.27 | −0.02 |
| Te27 | 2.86 | −1.98 −2.04 −0.32 | 0.07 | −0.01 |
| Te51 | 2.87 | −1.98 2.05 −0.37 | 0.04 | 0.00 |
| Te32 | 2.88 | 2.08 −1.73 −0.99 | 0.33 | 0.00 |
| Te49 | 2.94 | −1.40 0.02 −2.59 | 0.20 | 0.03 |
| Te56 | 3.19 | 2.15 2.09 −1.11 | 0.09 | 0.01 |
| Te44 | 3.57 | −2.35 0.04 2.69 | 0.10 | 0.00 |
| As23 | 3.76 | 2.43 0.07 −2.87 | 0.12 | 0.00 |
| Te29 | 4.67 | 1.05 −2.08 4.04 | 0.13 | 0.02 |
| Te53 | 4.72 | 1.09 2.05 4.11 | 0.20 | −0.01 |
| Te38 | 4.77 | 1.69 −4.04 1.90 | 0.04 | 0.02 |
| Te54 | 4.85 | 1.78 4.02 2.05 | 0.17 | 0.02 |
| Te41 | 4.90 | −1.29 −4.08 −2.39 | 0.04 | −0.01 |

E_defect − E_perfect = −1109.7212 − (−1095.4558) = −14.265 eV.

With the second sampling of k the same atoms gave this.

```
   1 F= -.11097533E+04 E0= -.11097529E+04  d E =-.893840E-03  mag=     4.9986
```

There the difference is −1109.7529 − (−1095.4915) = −14.261 eV, which is the one used, as that mesh is denser. The error bar is √(0.004² + 0.001²), which is rounded to 0.01 eV.

Against the pure elements, E_f = −14.261 − (−12.903) = −1.36 ± 0.01 eV. It becomes −1.36 − (−1.99) = 0.63 eV when fixed by the rival phases.

##### Charge 0, another start

VASP printed this energy after each step of the relaxation, in eV, and then these last iterations.

```
   1 F= -.11061524E+04 E0= -.11061314E+04  d E =-.419538E-01  mag=     3.9574
   1 F= -.11078815E+04 E0= -.11078545E+04  d E =-.110788E+04  mag=     4.7013
   2 F= -.11087375E+04 E0= -.11087061E+04  d E =-.110874E+04  mag=     4.9423
   3 F= -.11089240E+04 E0= -.11088905E+04  d E =-.110892E+04  mag=     4.9528
   4 F= -.11090155E+04 E0= -.11089820E+04  d E =-.110902E+04  mag=     4.9173
   5 F= -.11090650E+04 E0= -.11090365E+04  d E =-.110906E+04  mag=     4.9041
   6 F= -.11091143E+04 E0= -.11090938E+04  d E =-.110911E+04  mag=     4.9363
   7 F= -.11091276E+04 E0= -.11091141E+04  d E =-.110913E+04  mag=     4.9364
   8 F= -.11092007E+04 E0= -.11091870E+04  d E =-.110920E+04  mag=     4.9554
   9 F= -.11092236E+04 E0= -.11092104E+04  d E =-.110922E+04  mag=     4.9548
  10 F= -.11092369E+04 E0= -.11092245E+04  d E =-.110924E+04  mag=     4.9341
  11 F= -.11092441E+04 E0= -.11092314E+04  d E =-.110924E+04  mag=     4.9267
  12 F= -.11092484E+04 E0= -.11092354E+04  d E =-.110925E+04  mag=     4.9134
  13 F= -.11092503E+04 E0= -.11092368E+04  d E =-.110925E+04  mag=     4.8835
  14 F= -.11092566E+04 E0= -.11092430E+04  d E =-.110926E+04  mag=     4.8789
  15 F= -.11092557E+04 E0= -.11092416E+04  d E =-.110926E+04  mag=     4.8675
  16 F= -.11092616E+04 E0= -.11092472E+04  d E =-.110926E+04  mag=     4.8593
  17 F= -.11092630E+04 E0= -.11092472E+04  d E =-.110926E+04  mag=     4.8325
  18 F= -.11092663E+04 E0= -.11092502E+04  d E =-.110927E+04  mag=     4.8267
  19 F= -.11092676E+04 E0= -.11092508E+04  d E =-.110927E+04  mag=     4.8174
  20 F= -.11092713E+04 E0= -.11092538E+04  d E =-.110927E+04  mag=     4.8012
  21 F= -.11092762E+04 E0= -.11092585E+04  d E =-.110928E+04  mag=     4.7892
  22 F= -.11092851E+04 E0= -.11092706E+04  d E =-.110929E+04  mag=     4.8579
  23 F= -.11092982E+04 E0= -.11092925E+04  d E =-.110930E+04  mag=     4.9556
  24 F= -.11093098E+04 E0= -.11093013E+04  d E =-.110931E+04  mag=     4.9333
  25 F= -.11093116E+04 E0= -.11093072E+04  d E =-.110931E+04  mag=     4.9713
  26 F= -.11093176E+04 E0= -.11093123E+04  d E =-.110932E+04  mag=     4.9639
  27 F= -.11093181E+04 E0= -.11093128E+04  d E =-.110932E+04  mag=     4.9650
   1 F= -.11093195E+04 E0= -.11093145E+04  d E =-.989451E-02  mag=     4.9653
   1 F= -.11093117E+04 E0= -.11093076E+04  d E =-.819773E-02  mag=     4.9727
   1 F= -.11093031E+04 E0= -.11092996E+04  d E =-.697676E-02  mag=     4.9774
   1 F= -.11093072E+04 E0= -.11093033E+04  d E =-.767346E-02  mag=     4.9743
   1 F= -.11093157E+04 E0= -.11093109E+04  d E =-.957260E-02  mag=     4.9670
   1 F= -.11091721E+04 E0= -.11091608E+04  d E =-.226829E-01  mag=     4.9085
   1 F= -.11093194E+04 E0= -.11093144E+04  d E =-.988802E-02  mag=     4.9645

       N       E                     dE             d eps       ncg     rms          rms(c)
...
DAV:   8    -0.110939514791E+04    0.89200E-01   -0.55609E-01  9255   0.249E+00    0.397E+00
DAV:   9    -0.110933376694E+04    0.61381E-01   -0.19249E-01  9270   0.196E+00    0.235E+00
DAV:  10    -0.110931966757E+04    0.14099E-01   -0.10463E-01  9225   0.109E+00    0.115E+00
DAV:  11    -0.110931895732E+04    0.71025E-03   -0.29210E-02  8670   0.664E-01    0.640E-01
DAV:  12    -0.110931930599E+04   -0.34867E-03   -0.36416E-03  8880   0.182E-01    0.375E-01
DAV:  13    -0.110931936534E+04   -0.59350E-04   -0.96550E-04  8790   0.105E-01
   1 F= -.11093194E+04 E0= -.11093144E+04  d E =-.988802E-02  mag=     4.9645

  free  energy   TOTEN  =     -1109.31936534 eV
  energy  without entropy=    -1109.30947732  energy(sigma->0) =    -1109.31442133
```

It started from PET-MAD's structure, slightly shaken. In 35 steps F fell by 3.17 eV, E0 ended at −1109.3144 eV, and the largest force ended at 0.081 eV/Å. The cell's moment is 4.96 μB, against 0.00 without the defect.

Its atoms are F 1 to 8, Mn 9 to 17, As 18 to 25 and Te 26 to 57. These are the relaxed atoms nearest to the defect, and any others that moved far, with the moments that VASP found in their spheres.

| Atom | From the defect (Å) | Offset x, y, z (Å) | Moved (Å) | Moment (μB) |
|---|---|---|---|---|
| Mn17 (the defect's) | 0.00 | 0.00 0.00 0.00 |  | 4.38 |
| Te50 | 2.80 | −1.82 −2.12 0.12 | 0.27 | 0.01 |
| Te37 | 2.87 | −1.34 0.22 −2.53 | 0.24 | −0.01 |
| Te55 | 2.88 | 2.25 0.22 −1.77 | 0.24 | −0.01 |
| Te26 | 2.88 | −1.83 2.23 0.01 | 0.12 | 0.02 |
| Te41 | 2.89 | 1.82 −2.09 0.78 | 0.21 | −0.01 |
| Te49 | 2.96 | 1.81 2.23 0.72 | 0.10 | 0.03 |
| Te27 | 2.97 | 1.07 0.13 2.76 | 0.06 | 0.00 |
| Mn14 | 3.20 | −1.79 0.14 2.64 | 0.15 | 4.57 |
| F8 | 4.18 | −1.90 −1.87 3.23 | 0.09 | −0.02 |
| F2 | 4.28 | −1.92 2.15 3.16 | 0.04 | 0.03 |
| Te31 | 4.73 | 2.21 −3.89 −1.54 | 0.05 | 0.02 |
| Te45 | 4.75 | −1.29 −3.95 −2.31 | 0.03 | 0.01 |
| Te30 | 4.79 | −0.67 −1.90 −4.35 | 0.01 | 0.00 |

E_defect − E_perfect = −1109.3144 − (−1095.4558) = −13.859 eV.

With the second sampling of k the same atoms gave this.

```
   1 F= -.11093496E+04 E0= -.11093475E+04  d E =-.430727E-02  mag=     4.9864
```

There the difference is −1109.3475 − (−1095.4915) = −13.856 eV, which is the one used, as that mesh is denser. The error bar is √(0.003² + 0.006²), which is rounded to 0.01 eV.

Against the pure elements, E_f = −13.856 − (−12.903) = −0.95 ± 0.01 eV. It becomes −0.95 − (−1.99) = 1.03 eV when fixed by the rival phases. The first start shown for this charge has a formation energy lower by 0.405 eV, and that one counts.

#### The Mn-on-As antisite, on site As1

##### Charge 0

VASP printed this energy after each step of the relaxation, in eV, and then these last iterations.

```
   1 F= -.10949801E+04 E0= -.10949608E+04  d E =-.385405E-01  mag=    -4.6079
   1 F= -.10950419E+04 E0= -.10950242E+04  d E =-.109504E+04  mag=    -4.6659
   2 F= -.10950559E+04 E0= -.10950386E+04  d E =-.109506E+04  mag=    -4.6800
   3 F= -.10950681E+04 E0= -.10950508E+04  d E =-.109507E+04  mag=    -4.6800
   4 F= -.10950710E+04 E0= -.10950540E+04  d E =-.109507E+04  mag=    -4.6876
   5 F= -.10950715E+04 E0= -.10950548E+04  d E =-.109507E+04  mag=    -4.6977
   6 F= -.10950708E+04 E0= -.10950542E+04  d E =-.109507E+04  mag=    -4.7061
   7 F= -.10950685E+04 E0= -.10950517E+04  d E =-.109507E+04  mag=    -4.7098
   8 F= -.10950745E+04 E0= -.10950577E+04  d E =-.109507E+04  mag=    -4.7049
   9 F= -.10950756E+04 E0= -.10950587E+04  d E =-.109508E+04  mag=    -4.6974
  10 F= -.10950767E+04 E0= -.10950599E+04  d E =-.109508E+04  mag=    -4.7016
  11 F= -.10950767E+04 E0= -.10950600E+04  d E =-.109508E+04  mag=    -4.7049
   1 F= -.10950760E+04 E0= -.10950594E+04  d E =-.331675E-01  mag=    -4.7090

       N       E                     dE             d eps       ncg     rms          rms(c)
...
DAV:   3    -0.109510392752E+04    0.68740E-01   -0.84493E-02 10725   0.128E+00    0.110E+00
DAV:   4    -0.109507601758E+04    0.27910E-01   -0.72322E-02  9795   0.114E+00    0.552E-01
DAV:   5    -0.109507636212E+04   -0.34454E-03   -0.25101E-02  8775   0.402E-01    0.409E-01
DAV:   6    -0.109507621886E+04    0.14326E-03   -0.13141E-03  8955   0.881E-02    0.313E-01
DAV:   7    -0.109507607793E+04    0.14093E-03   -0.66289E-04  8520   0.825E-02    0.163E-01
DAV:   8    -0.109507601741E+04    0.60524E-04   -0.32474E-04  6540   0.681E-02
   1 F= -.10950760E+04 E0= -.10950594E+04  d E =-.331675E-01  mag=    -4.7090

  free  energy   TOTEN  =     -1095.07601741 eV
  energy  without entropy=    -1095.04284986  energy(sigma->0) =    -1095.05943364
```

It started from PET-MAD's structure, slightly shaken. In 13 steps F fell by 0.10 eV, E0 ended at −1095.0594 eV, and the largest force ended at 0.024 eV/Å. The cell's moment is −4.71 μB, against 0.00 without the defect.

Its atoms are F 1 to 8, Mn 9 to 17, As 18 to 24 and Te 25 to 56. These are the relaxed atoms nearest to the defect, and any others that moved far, with the moments that VASP found in their spheres.

| Atom | From the defect (Å) | Offset x, y, z (Å) | Moved (Å) | Moment (μB) |
|---|---|---|---|---|
| Mn15 (the defect's) | 0.00 | 0.00 0.00 0.00 | 0.55 | −4.46 |
| Te51 | 2.77 | −0.28 −2.16 −1.72 | 0.17 | 0.03 |
| Te27 | 2.79 | −0.30 2.17 −1.73 | 0.17 | 0.02 |
| Te46 | 2.83 | −2.78 0.04 0.53 | 0.41 | 0.08 |
| As22 | 3.01 | 0.03 −2.01 2.25 | 0.04 | 0.01 |
| As24 | 3.02 | 0.05 2.04 2.23 | 0.02 | 0.01 |
| Te44 | 3.04 | 3.04 0.01 −0.21 | 0.17 | 0.04 |
| Te41 | 3.95 | 2.69 −2.04 2.05 | 0.07 | −0.02 |
| Te49 | 3.97 | 2.70 2.08 2.03 | 0.06 | −0.03 |
| F5 | 4.05 | −3.04 0.00 −2.68 | 0.07 | 0.03 |
| Te55 | 4.06 | −0.18 0.03 4.05 | 0.02 | −0.01 |
| As23 | 4.12 | −0.52 −4.08 0.09 | 0.08 | −0.01 |
| As20 | 4.15 | −0.49 4.11 0.10 | 0.09 | −0.01 |
| Mn16 | 4.28 | −3.14 −2.04 −2.07 | 0.07 | −4.57 |

These pairs are much closer than any of their kind in the perfect crystal: Mn–As at 3.01 Å and Mn–As at 3.02 Å.

E_defect − E_perfect = −1095.0594 − (−1095.4558) = 0.396 eV.

With the second sampling of k the same atoms gave this.

```
   1 F= -.10951026E+04 E0= -.10950821E+04  d E =-.409766E-01  mag=    -4.6084
```

There the difference is −1095.0821 − (−1095.4915) = 0.409 eV, which is the one used, as that mesh is denser. The error bar is √(0.013² + 0.001²), which is rounded to 0.02 eV.

Against the pure elements, E_f = 0.409 − (−12.903) + (−14.596) = −1.28 ± 0.02 eV. It becomes −1.28 − (−1.99) + (0.04) = 0.74 eV when fixed by the rival phases.

#### The Mn-on-Te antisite, on site Te2

##### Charge 0

VASP printed this energy after each step of the relaxation, in eV, and then these last iterations.

```
   1 F= -.10841745E+04 E0= -.10841713E+04  d E =-.647469E-02  mag=    -4.9728
   1 F= -.10842238E+04 E0= -.10842216E+04  d E =-.108422E+04  mag=    -4.9826
   2 F= -.10842369E+04 E0= -.10842350E+04  d E =-.108424E+04  mag=    -4.9853
   3 F= -.10842436E+04 E0= -.10842419E+04  d E =-.108424E+04  mag=    -4.9869
   4 F= -.10842430E+04 E0= -.10842415E+04  d E =-.108424E+04  mag=    -4.9885
   5 F= -.10842443E+04 E0= -.10842429E+04  d E =-.108424E+04  mag=    -4.9895
   6 F= -.10842461E+04 E0= -.10842447E+04  d E =-.108425E+04  mag=    -4.9898
   7 F= -.10842459E+04 E0= -.10842446E+04  d E =-.108425E+04  mag=    -4.9904
   8 F= -.10842476E+04 E0= -.10842462E+04  d E =-.108425E+04  mag=    -4.9907
   9 F= -.10842482E+04 E0= -.10842468E+04  d E =-.108425E+04  mag=    -4.9901
  10 F= -.10842499E+04 E0= -.10842485E+04  d E =-.108425E+04  mag=    -4.9903
  11 F= -.10842501E+04 E0= -.10842487E+04  d E =-.108425E+04  mag=    -4.9908
  12 F= -.10842429E+04 E0= -.10842416E+04  d E =-.108424E+04  mag=    -4.9911
   1 F= -.10842497E+04 E0= -.10842484E+04  d E =-.264585E-02  mag=    -4.9911

       N       E                     dE             d eps       ncg     rms          rms(c)
...
DAV:   4    -0.108423939550E+04    0.21424E+00   -0.41666E-01  9540   0.277E+00    0.155E+00
DAV:   5    -0.108424930294E+04   -0.99074E-02   -0.17566E-01  8730   0.899E-01    0.109E+00
DAV:   6    -0.108424982163E+04   -0.51868E-03   -0.75245E-03  8910   0.196E-01    0.825E-01
DAV:   7    -0.108424997969E+04   -0.15807E-03   -0.43662E-03  9270   0.199E-01    0.372E-01
DAV:   8    -0.108424973196E+04    0.24773E-03   -0.20324E-03  8745   0.173E-01    0.175E-01
DAV:   9    -0.108424974747E+04   -0.15508E-04   -0.28986E-04  6375   0.452E-02
   1 F= -.10842497E+04 E0= -.10842484E+04  d E =-.264585E-02  mag=    -4.9911

  free  energy   TOTEN  =     -1084.24974747 eV
  energy  without entropy=    -1084.24710161  energy(sigma->0) =    -1084.24842454
```

It started from PET-MAD's structure, slightly shaken. In 14 steps F fell by 0.08 eV, E0 ended at −1084.2484 eV, and the largest force ended at 0.157 eV/Å. The cell's moment is −4.99 μB, against 0.00 without the defect.

Its atoms are F 1 to 8, Mn 9 to 17, As 18 to 25 and Te 26 to 56. These are the relaxed atoms nearest to the defect, and any others that moved far, with the moments that VASP found in their spheres.

| Atom | From the defect (Å) | Offset x, y, z (Å) | Moved (Å) | Moment (μB) |
|---|---|---|---|---|
| Mn15 (the defect's) | 0.00 | 0.00 0.00 0.00 | 2.48 | −4.49 |
| Te56 | 2.76 | −1.58 −0.37 −2.23 | 2.47 | 0.02 |
| Te30 | 2.87 | 2.02 2.00 0.33 | 0.04 | 0.00 |
| Te53 | 2.92 | 2.04 −2.06 0.33 | 0.04 | 0.00 |
| Te44 | 2.97 | 1.48 −0.04 2.58 | 0.19 | 0.01 |
| Te28 | 3.04 | −2.08 1.93 1.07 | 0.09 | 0.00 |
| Te51 | 3.08 | −2.07 −2.02 1.06 | 0.08 | −0.01 |
| Te47 | 3.68 | 2.51 −0.03 −2.69 | 0.08 | −0.02 |
| As22 | 3.80 | −2.41 −0.05 2.94 | 0.18 | 0.00 |
| Te33 | 4.48 | −0.97 1.85 −3.96 | 0.14 | 0.01 |
| Te35 | 4.65 | −1.61 3.92 −1.93 | 0.10 | 0.01 |
| Te50 | 4.74 | −1.66 −4.09 −1.73 | 0.19 | 0.03 |
| F5 | 4.77 | −4.77 −0.04 0.03 | 0.07 | 0.03 |
| Mn10 | 4.86 | −4.41 −0.09 −2.05 | 0.12 | 4.57 |
| Te43 | 6.39 | −1.94 −6.03 0.77 | 0.33 | 0.00 |

E_defect − E_perfect = −1084.2484 − (−1095.4558) = 11.207 eV.

With the second sampling of k the same atoms gave this.

```
   1 F= -.10842993E+04 E0= -.10842986E+04  d E =-.153684E-02  mag=    -4.9959
```

There the difference is −1084.2986 − (−1095.4915) = 11.193 eV, which is the one used, as that mesh is denser. The error bar is √(0.014² + 0.006²), which is rounded to 0.02 eV.

Against the pure elements, E_f = 11.193 − (−12.903) + (−25.247) = −1.15 ± 0.02 eV. It becomes −1.15 − (−1.99) + (0.05) = 0.89 eV when fixed by the rival phases.

#### The As vacancy, on site As1

##### Charge 0

VASP printed this energy after each step of the relaxation, in eV, and then these last iterations.

```
   1 F= -.10793979E+04 E0= -.10793736E+04  d E =-.485723E-01  mag=    -0.0441
   1 F= -.10795943E+04 E0= -.10795695E+04  d E =-.107959E+04  mag=     0.0010
   2 F= -.10796842E+04 E0= -.10796586E+04  d E =-.107968E+04  mag=     0.0544
   3 F= -.10797316E+04 E0= -.10797041E+04  d E =-.107973E+04  mag=     0.0337
   4 F= -.10797597E+04 E0= -.10797318E+04  d E =-.107976E+04  mag=    -0.0222
   5 F= -.10797778E+04 E0= -.10797497E+04  d E =-.107978E+04  mag=    -0.0659
   6 F= -.10797903E+04 E0= -.10797625E+04  d E =-.107979E+04  mag=    -0.1024
   7 F= -.10797977E+04 E0= -.10797704E+04  d E =-.107980E+04  mag=    -0.1309
   8 F= -.10798046E+04 E0= -.10797772E+04  d E =-.107980E+04  mag=    -0.1535
   9 F= -.10798025E+04 E0= -.10797747E+04  d E =-.107980E+04  mag=    -0.1635
  10 F= -.10798092E+04 E0= -.10797816E+04  d E =-.107981E+04  mag=    -0.1507
  11 F= -.10798114E+04 E0= -.10797832E+04  d E =-.107981E+04  mag=    -0.1522
  12 F= -.10798203E+04 E0= -.10797917E+04  d E =-.107982E+04  mag=    -0.1334
  13 F= -.10798373E+04 E0= -.10798072E+04  d E =-.107984E+04  mag=    -0.0893
  14 F= -.10798748E+04 E0= -.10798443E+04  d E =-.107987E+04  mag=     0.0055
  15 F= -.10798699E+04 E0= -.10798416E+04  d E =-.107987E+04  mag=     0.0598
  16 F= -.10799097E+04 E0= -.10798801E+04  d E =-.107991E+04  mag=     0.0436
  17 F= -.10799390E+04 E0= -.10799093E+04  d E =-.107994E+04  mag=     0.0395
  18 F= -.10800408E+04 E0= -.10800128E+04  d E =-.108004E+04  mag=     0.0731
  19 F= -.10800891E+04 E0= -.10800629E+04  d E =-.108009E+04  mag=     0.1221
  20 F= -.10801424E+04 E0= -.10801162E+04  d E =-.108014E+04  mag=     0.1221
  21 F= -.10801863E+04 E0= -.10801611E+04  d E =-.108019E+04  mag=     0.1296
  22 F= -.10802069E+04 E0= -.10801826E+04  d E =-.108021E+04  mag=     0.1327
  23 F= -.10802146E+04 E0= -.10801908E+04  d E =-.108021E+04  mag=     0.1181
  24 F= -.10802205E+04 E0= -.10801964E+04  d E =-.108022E+04  mag=     0.1186
  25 F= -.10802207E+04 E0= -.10801963E+04  d E =-.108022E+04  mag=     0.1074
  26 F= -.10802237E+04 E0= -.10801995E+04  d E =-.108022E+04  mag=     0.1107
  27 F= -.10802224E+04 E0= -.10801982E+04  d E =-.108022E+04  mag=     0.1170
   1 F= -.10802242E+04 E0= -.10801999E+04  d E =-.486332E-01  mag=     0.1135
   1 F= -.10801738E+04 E0= -.10801489E+04  d E =-.497759E-01  mag=     0.0972
   1 F= -.10802206E+04 E0= -.10801963E+04  d E =-.485109E-01  mag=     0.1081
   1 F= -.10802250E+04 E0= -.10802005E+04  d E =-.489019E-01  mag=     0.1086

       N       E                     dE             d eps       ncg     rms          rms(c)
...
DAV:   4    -0.108023477687E+04    0.25652E+00   -0.66021E-01  9465   0.367E+00    0.169E+00
DAV:   5    -0.108022816950E+04    0.66074E-02   -0.22962E-01  8190   0.139E+00    0.118E+00
DAV:   6    -0.108022605516E+04    0.21143E-02   -0.15238E-02  8850   0.350E-01    0.830E-01
DAV:   7    -0.108022500326E+04    0.10519E-02   -0.90372E-03  8460   0.276E-01    0.375E-01
DAV:   8    -0.108022502598E+04   -0.22717E-04   -0.25914E-03  8400   0.195E-01    0.195E-01
DAV:   9    -0.108022496409E+04    0.61892E-04   -0.32102E-04  5535   0.666E-02
   1 F= -.10802250E+04 E0= -.10802005E+04  d E =-.489019E-01  mag=     0.1086

  free  energy   TOTEN  =     -1080.22496409 eV
  energy  without entropy=    -1080.17606220  energy(sigma->0) =    -1080.20051314
```

It started from PET-MAD's structure, slightly shaken. In 32 steps F fell by 0.83 eV, E0 ended at −1080.2005 eV, and the largest force ended at 0.075 eV/Å. The cell's moment is 0.11 μB, against 0.00 without the defect.

Its atoms are F 1 to 8, Mn 9 to 16, As 17 to 23 and Te 24 to 55. These are the relaxed atoms nearest to the defect, and any others that moved far, with the moments that VASP found in their spheres.

| Atom | From the defect (Å) | Offset x, y, z (Å) | Moved (Å) | Moment (μB) |
|---|---|---|---|---|
| Te26 | 0.42 | 0.10 0.21 −0.35 | 2.36 | 0.00 |
| Te45 | 2.72 | −2.72 0.10 0.12 | 0.13 | 0.00 |
| As21 | 2.87 | 0.57 −1.97 2.00 | 0.05 | 0.00 |
| Te50 | 2.91 | 0.27 −2.14 −1.95 | 0.19 | 0.01 |
| As23 | 2.94 | 0.60 2.02 2.05 | 0.05 | 0.00 |
| Te43 | 3.74 | 3.69 0.03 −0.56 | 0.05 | 0.01 |
| F5 | 3.80 | −2.41 0.04 −2.93 | 0.09 | 0.02 |
| Te54 | 3.85 | 0.39 0.05 3.83 | 0.06 | 0.01 |
| As22 | 4.01 | 0.00 −4.01 −0.03 | 0.03 | 0.00 |
| Mn15 | 4.06 | −2.68 −2.00 −2.32 | 0.01 | −4.58 |
| Mn9 | 4.17 | −2.84 2.01 −2.30 | 0.15 | 4.59 |
| Te40 | 4.19 | 3.24 −1.97 1.80 | 0.03 | 0.01 |
| As19 | 4.21 | 0.13 4.21 −0.09 | 0.20 | 0.00 |
| Te48 | 4.26 | 3.26 2.07 1.81 | 0.04 | −0.01 |
| As18 | 6.18 | 0.51 5.88 1.84 | 0.31 | 0.00 |

Te26 has moved to within 0.42 Å of the emptied site, so the defect has ended as Te on the As site. Its own old place is the empty one.

E_defect − E_perfect = −1080.2005 − (−1095.4558) = 15.255 eV.

With the second sampling of k the same atoms gave this.

```
   1 F= -.10802510E+04 E0= -.10802225E+04  d E =-.570715E-01  mag=     0.1426
```

There the difference is −1080.2225 − (−1095.4915) = 15.269 eV, which is the one used, as that mesh is denser. The error bar is √(0.014² + 0.004²), which is rounded to 0.02 eV.

Against the pure elements, E_f = 15.269 + (−14.596) = 0.67 ± 0.02 eV. It becomes 0.67 + (0.04) = 0.71 eV when fixed by the rival phases.

#### The As interstitial, from void 3

##### Charge 0, from void 1

VASP printed this energy after each step of the relaxation, in eV, and then these last iterations.

```
   1 F= -.11086597E+04 E0= -.11086368E+04  d E =-.456506E-01  mag=    -0.0610
   1 F= -.11088800E+04 E0= -.11088592E+04  d E =-.110888E+04  mag=    -0.0098
   2 F= -.11089493E+04 E0= -.11089295E+04  d E =-.110895E+04  mag=     0.0150
   3 F= -.11089816E+04 E0= -.11089629E+04  d E =-.110898E+04  mag=     0.0229
   4 F= -.11089898E+04 E0= -.11089718E+04  d E =-.110899E+04  mag=     0.0254
   5 F= -.11089938E+04 E0= -.11089761E+04  d E =-.110899E+04  mag=     0.0292
   6 F= -.11089924E+04 E0= -.11089752E+04  d E =-.110899E+04  mag=     0.0356
   7 F= -.11089949E+04 E0= -.11089775E+04  d E =-.110899E+04  mag=     0.0352
   8 F= -.11089956E+04 E0= -.11089779E+04  d E =-.110900E+04  mag=     0.0326
   9 F= -.11089972E+04 E0= -.11089797E+04  d E =-.110900E+04  mag=     0.0356
  10 F= -.11089958E+04 E0= -.11089789E+04  d E =-.110900E+04  mag=     0.0387
  11 F= -.11089985E+04 E0= -.11089813E+04  d E =-.110900E+04  mag=     0.0354
  12 F= -.11089986E+04 E0= -.11089813E+04  d E =-.110900E+04  mag=     0.0348
   1 F= -.11089988E+04 E0= -.11089817E+04  d E =-.342657E-01  mag=     0.0349

       N       E                     dE             d eps       ncg     rms          rms(c)
DAV:   1    -0.110904280044E+04   -0.11090E+04   -0.18243E+00  9630   0.652E+00    0.155E+00
DAV:   2    -0.110903281448E+04    0.99860E-02   -0.20306E-01  8205   0.141E+00    0.101E+00
DAV:   3    -0.110900958368E+04    0.23231E-01   -0.19679E-02 10080   0.636E-01    0.627E-01
DAV:   4    -0.110899846625E+04    0.11117E-01   -0.30201E-02  9495   0.666E-01    0.277E-01
DAV:   5    -0.110899886892E+04   -0.40267E-03   -0.12007E-02  8520   0.261E-01    0.226E-01
DAV:   6    -0.110899880668E+04    0.62248E-04   -0.58415E-04  8295   0.601E-02
   1 F= -.11089988E+04 E0= -.11089817E+04  d E =-.342657E-01  mag=     0.0349

  free  energy   TOTEN  =     -1108.99880668 eV
  energy  without entropy=    -1108.96454100  energy(sigma->0) =    -1108.98167384
```

It started from PET-OMat's structure, slightly shaken. In 14 steps F fell by 0.34 eV, E0 ended at −1108.9817 eV, and the largest force ended at 0.031 eV/Å. The cell's moment is 0.04 μB, against 0.00 without the defect.

Its atoms are F 1 to 8, Mn 9 to 16, As 17 to 25 and Te 26 to 57. These are the relaxed atoms nearest to the defect, and any others that moved far, with the moments that VASP found in their spheres.

| Atom | From the defect (Å) | Offset x, y, z (Å) | Moved (Å) | Moment (μB) |
|---|---|---|---|---|
| As25 (the defect's) | 0.00 | 0.00 0.00 0.00 |  | 0.01 |
| Te46 | 2.58 | 1.46 0.01 2.13 | 0.67 | −0.01 |
| Te56 | 2.66 | 1.33 1.90 −1.29 | 0.21 | 0.01 |
| Te32 | 2.76 | 1.36 −2.03 −1.29 | 0.15 | −0.01 |
| Te49 | 3.38 | −2.07 −0.05 −2.68 | 0.10 | 0.01 |
| Te27 | 3.49 | −2.72 −2.08 −0.68 | 0.14 | −0.02 |
| Te51 | 3.49 | −2.74 2.05 −0.72 | 0.15 | 0.02 |
| As22 | 3.58 | 1.62 −0.03 −3.20 | 0.10 | 0.00 |
| Te44 | 3.69 | −2.94 0.04 2.24 | 0.12 | −0.01 |
| F6 | 4.23 | 4.22 0.00 −0.22 | 0.07 | 0.03 |
| Te29 | 4.41 | 0.45 −2.14 3.83 | 0.23 | 0.02 |
| Te38 | 4.42 | 1.06 −3.99 1.58 | 0.08 | 0.01 |
| Te53 | 4.44 | 0.46 2.14 3.87 | 0.28 | −0.02 |
| Te54 | 4.48 | 1.10 4.00 1.69 | 0.11 | 0.01 |
| Mn9 | 4.69 | 4.28 −0.01 1.91 | 0.40 | 4.55 |

E_defect − E_perfect = −1108.9817 − (−1095.4558) = −13.526 eV.

With the second sampling of k the same atoms gave this.

```
   1 F= -.11089812E+04 E0= -.11089636E+04  d E =-.352694E-01  mag=     0.1069
```

There the difference is −1108.9636 − (−1095.4915) = −13.472 eV, which is the one used, as that mesh is denser. The error bar is √(0.054² + 0.001²), which is rounded to 0.06 eV.

Against the pure elements, E_f = −13.472 − (−14.596) = 1.12 ± 0.06 eV. It becomes 1.12 − (0.04) = 1.09 eV when fixed by the rival phases.

##### Charge 0, another start

VASP printed this energy after each step of the relaxation, in eV, and then these last iterations.

```
   1 F= -.11073034E+04 E0= -.11072848E+04  d E =-.372184E-01  mag=    -0.0372
   1 F= -.11081496E+04 E0= -.11081294E+04  d E =-.110815E+04  mag=    -0.0384
   2 F= -.11083847E+04 E0= -.11083659E+04  d E =-.110838E+04  mag=     0.0060
   3 F= -.11085011E+04 E0= -.11084821E+04  d E =-.110850E+04  mag=     0.0081
   4 F= -.11085661E+04 E0= -.11085467E+04  d E =-.110857E+04  mag=    -0.0066
   5 F= -.11085867E+04 E0= -.11085670E+04  d E =-.110859E+04  mag=    -0.0108
   6 F= -.11085981E+04 E0= -.11085781E+04  d E =-.110860E+04  mag=    -0.0158
   7 F= -.11086011E+04 E0= -.11085808E+04  d E =-.110860E+04  mag=    -0.0167
   8 F= -.11086045E+04 E0= -.11085843E+04  d E =-.110860E+04  mag=    -0.0174
   9 F= -.11086058E+04 E0= -.11085856E+04  d E =-.110861E+04  mag=    -0.0216
  10 F= -.11086068E+04 E0= -.11085867E+04  d E =-.110861E+04  mag=    -0.0252
  11 F= -.11086059E+04 E0= -.11085859E+04  d E =-.110861E+04  mag=    -0.0292
  12 F= -.11086080E+04 E0= -.11085879E+04  d E =-.110861E+04  mag=    -0.0249
  13 F= -.11086081E+04 E0= -.11085880E+04  d E =-.110861E+04  mag=    -0.0206
  14 F= -.11086088E+04 E0= -.11085888E+04  d E =-.110861E+04  mag=    -0.0237
   1 F= -.11086092E+04 E0= -.11085891E+04  d E =-.402021E-01  mag=    -0.0258

       N       E                     dE             d eps       ncg     rms          rms(c)
...
DAV:   2    -0.110866291787E+04    0.20325E-01   -0.32314E-01  8100   0.191E+00    0.129E+00
DAV:   3    -0.110862343022E+04    0.39488E-01   -0.42541E-02 10830   0.968E-01    0.780E-01
DAV:   4    -0.110860955553E+04    0.13875E-01   -0.41706E-02  9825   0.805E-01    0.398E-01
DAV:   5    -0.110860952272E+04    0.32805E-04   -0.13977E-02  8775   0.300E-01    0.309E-01
DAV:   6    -0.110860922929E+04    0.29344E-03   -0.10335E-03  8625   0.105E-01    0.201E-01
DAV:   7    -0.110860916928E+04    0.60011E-04   -0.57987E-04  8160   0.654E-02
   1 F= -.11086092E+04 E0= -.11085891E+04  d E =-.402021E-01  mag=    -0.0258

  free  energy   TOTEN  =     -1108.60916928 eV
  energy  without entropy=    -1108.56896721  energy(sigma->0) =    -1108.58906824
```

It started from PET-MAD's structure, slightly shaken. In 16 steps F fell by 1.31 eV, E0 ended at −1108.5891 eV, and the largest force ended at 0.038 eV/Å. The cell's moment is −0.03 μB, against 0.00 without the defect.

Its atoms are F 1 to 8, Mn 9 to 16, As 17 to 25 and Te 26 to 57. These are the relaxed atoms nearest to the defect, and any others that moved far, with the moments that VASP found in their spheres.

| Atom | From the defect (Å) | Offset x, y, z (Å) | Moved (Å) | Moment (μB) |
|---|---|---|---|---|
| As25 (the defect's) | 0.00 | 0.00 0.00 0.00 |  | 0.00 |
| As23 | 2.43 | −1.22 0.07 2.11 | 0.52 | 0.01 |
| Te44 | 2.72 | −1.05 −2.46 −0.46 | 0.56 | −0.01 |
| Te52 | 2.77 | −1.04 2.53 −0.43 | 0.50 | 0.01 |
| Te53 | 2.86 | 2.60 0.09 1.19 | 0.20 | −0.02 |
| Te51 | 3.37 | −0.66 0.06 −3.30 | 0.13 | 0.01 |
| Te46 | 3.75 | 3.06 −1.96 −0.93 | 0.03 | −0.01 |
| Te54 | 3.82 | 3.05 2.12 −0.91 | 0.03 | 0.01 |
| F7 | 3.90 | −3.67 0.04 −1.33 | 0.08 | −0.03 |
| As20 | 4.21 | −0.81 −1.91 3.66 | 0.14 | 0.00 |
| Te55 | 4.23 | −3.84 0.05 1.77 | 0.11 | 0.00 |
| As22 | 4.30 | −0.78 2.08 3.68 | 0.11 | 0.00 |
| Te34 | 4.33 | 1.85 −1.96 3.39 | 0.13 | 0.00 |
| Te42 | 4.45 | 1.88 2.08 3.45 | 0.10 | 0.01 |

These pairs are much closer than any of their kind in the perfect crystal: As–As at 2.43 Å.

E_defect − E_perfect = −1108.5891 − (−1095.4558) = −13.133 eV.

With the second sampling of k the same atoms gave this.

```
   1 F= -.11086265E+04 E0= -.11086023E+04  d E =-.483639E-01  mag=     0.0687
```

There the difference is −1108.6023 − (−1095.4915) = −13.111 eV, which is the one used, as that mesh is denser. The error bar is √(0.022² + 0.001²), which is rounded to 0.02 eV.

Against the pure elements, E_f = −13.111 − (−14.596) = 1.49 ± 0.02 eV. It becomes 1.49 − (0.04) = 1.45 eV when fixed by the rival phases. The first start shown for this charge has a formation energy lower by 0.361 eV, and that one counts.

#### The As-on-Mn antisite, on site Mn1

##### Charge 0

VASP printed this energy after each step of the relaxation, in eV, and then these last iterations.

```
   1 F= -.10932950E+04 E0= -.10932798E+04  d E =-.302882E-01  mag=    -4.8633
   1 F= -.10933736E+04 E0= -.10933602E+04  d E =-.109337E+04  mag=    -4.9146
   2 F= -.10933919E+04 E0= -.10933798E+04  d E =-.109339E+04  mag=    -4.9568
   3 F= -.10934055E+04 E0= -.10933934E+04  d E =-.109341E+04  mag=    -4.9556
   4 F= -.10934114E+04 E0= -.10933995E+04  d E =-.109341E+04  mag=    -4.9588
   5 F= -.10934117E+04 E0= -.10934004E+04  d E =-.109341E+04  mag=    -4.9714
   6 F= -.10934195E+04 E0= -.10934085E+04  d E =-.109342E+04  mag=    -4.9754
   7 F= -.10934146E+04 E0= -.10934048E+04  d E =-.109341E+04  mag=    -4.9830
   8 F= -.10934226E+04 E0= -.10934125E+04  d E =-.109342E+04  mag=    -4.9811
   9 F= -.10934239E+04 E0= -.10934137E+04  d E =-.109342E+04  mag=    -4.9813
  10 F= -.10934257E+04 E0= -.10934156E+04  d E =-.109343E+04  mag=    -4.9814
  11 F= -.10934260E+04 E0= -.10934161E+04  d E =-.109343E+04  mag=    -4.9813
  12 F= -.10934265E+04 E0= -.10934167E+04  d E =-.109343E+04  mag=    -4.9821
  13 F= -.10934275E+04 E0= -.10934177E+04  d E =-.109343E+04  mag=    -4.9820
  14 F= -.10934272E+04 E0= -.10934174E+04  d E =-.109343E+04  mag=    -4.9826
  15 F= -.10934285E+04 E0= -.10934187E+04  d E =-.109343E+04  mag=    -4.9819
   1 F= -.10934292E+04 E0= -.10934195E+04  d E =-.194104E-01  mag=    -4.9813

       N       E                     dE             d eps       ncg     rms          rms(c)
...
DAV:   2    -0.109353115704E+04    0.32919E-01   -0.61401E-01  7440   0.272E+00    0.187E+00
DAV:   3    -0.109345759216E+04    0.73565E-01   -0.92158E-02 10320   0.139E+00    0.111E+00
DAV:   4    -0.109342955800E+04    0.28034E-01   -0.89522E-02  9090   0.120E+00    0.559E-01
DAV:   5    -0.109342964329E+04   -0.85296E-04   -0.29723E-02  8250   0.465E-01    0.444E-01
DAV:   6    -0.109342930126E+04    0.34203E-03   -0.24086E-03  8280   0.157E-01    0.289E-01
DAV:   7    -0.109342921365E+04    0.87607E-04   -0.95244E-04  7260   0.862E-02
   1 F= -.10934292E+04 E0= -.10934195E+04  d E =-.194104E-01  mag=    -4.9813

  free  energy   TOTEN  =     -1093.42921365 eV
  energy  without entropy=    -1093.40980326  energy(sigma->0) =    -1093.41950846
```

It started from PET-MAD's structure, slightly shaken. In 17 steps F fell by 0.13 eV, E0 ended at −1093.4195 eV, and the largest force ended at 0.098 eV/Å. The cell's moment is −4.98 μB, against 0.00 without the defect.

Its atoms are F 1 to 8, Mn 9 to 15, As 16 to 24 and Te 25 to 56. These are the relaxed atoms nearest to the defect, and any others that moved far, with the moments that VASP found in their spheres.

| Atom | From the defect (Å) | Offset x, y, z (Å) | Moved (Å) | Moment (μB) |
|---|---|---|---|---|
| As20 (the defect's) | 0.00 | 0.00 0.00 0.00 | 0.70 | 0.00 |
| F1 | 2.49 | 0.20 −2.10 −1.32 | 0.08 | 0.00 |
| F7 | 2.50 | 0.17 2.12 −1.30 | 0.10 | −0.06 |
| Te30 | 2.69 | 0.02 −2.03 1.77 | 0.07 | 0.00 |
| Te54 | 2.70 | 0.03 2.03 1.78 | 0.07 | 0.00 |
| Te29 | 2.71 | −2.59 0.00 −0.77 | 0.32 | 0.01 |
| F2 | 2.97 | 0.28 0.02 −2.96 | 0.13 | 0.00 |
| Te43 | 3.17 | 3.16 0.03 −0.27 | 0.29 | 0.00 |
| As23 | 3.68 | 2.73 1.99 1.47 | 0.15 | −0.01 |
| As16 | 3.71 | 2.71 −2.05 1.48 | 0.12 | 0.00 |
| Mn13 | 3.93 | 0.40 −1.97 −3.37 | 0.11 | 4.57 |
| Mn12 | 3.93 | 0.44 2.01 −3.34 | 0.11 | −4.57 |
| Mn11 | 4.13 | −0.02 −4.07 −0.73 | 0.04 | −4.57 |
| Mn14 | 4.15 | −0.04 4.08 −0.71 | 0.04 | −4.57 |

E_defect − E_perfect = −1093.4195 − (−1095.4558) = 2.036 eV.

With the second sampling of k the same atoms gave this.

```
   1 F= -.10934172E+04 E0= -.10933970E+04  d E =-.404778E-01  mag=    -4.9341
```

There the difference is −1093.3970 − (−1095.4915) = 2.095 eV, which is the one used, as that mesh is denser. The error bar is √(0.058² + 0.003²), which is rounded to 0.06 eV.

Against the pure elements, E_f = 2.095 + (−12.903) − (−14.596) = 3.79 ± 0.06 eV. It becomes 3.79 + (−1.99) − (0.04) = 1.76 eV when fixed by the rival phases.

#### The As-on-Te antisite, on site Te2

##### Charge 0, from Te1

VASP printed this energy after each step of the relaxation, in eV, and then these last iterations.

```
   1 F= -.10841345E+04 E0= -.10841034E+04  d E =-.621968E-01  mag=     0.0621
   1 F= -.10841892E+04 E0= -.10841591E+04  d E =-.108419E+04  mag=     0.0366
   2 F= -.10841977E+04 E0= -.10841681E+04  d E =-.108420E+04  mag=     0.0184
   3 F= -.10842077E+04 E0= -.10841786E+04  d E =-.108421E+04  mag=     0.0347
   4 F= -.10842114E+04 E0= -.10841826E+04  d E =-.108421E+04  mag=     0.0349
   5 F= -.10842121E+04 E0= -.10841838E+04  d E =-.108421E+04  mag=     0.0341
   6 F= -.10842143E+04 E0= -.10841860E+04  d E =-.108421E+04  mag=     0.0370
   7 F= -.10842131E+04 E0= -.10841844E+04  d E =-.108421E+04  mag=     0.0390
   8 F= -.10842154E+04 E0= -.10841868E+04  d E =-.108422E+04  mag=     0.0357
   9 F= -.10842154E+04 E0= -.10841871E+04  d E =-.108422E+04  mag=     0.0365
  10 F= -.10842159E+04 E0= -.10841874E+04  d E =-.108422E+04  mag=     0.0378
  11 F= -.10842162E+04 E0= -.10841876E+04  d E =-.108422E+04  mag=     0.0389
   1 F= -.10842159E+04 E0= -.10841874E+04  d E =-.569804E-01  mag=     0.0370

       N       E                     dE             d eps       ncg     rms          rms(c)
DAV:   1    -0.108426582626E+04   -0.10843E+04   -0.23327E+00  9765   0.842E+00    0.172E+00
DAV:   2    -0.108425348452E+04    0.12342E-01   -0.22954E-01  7470   0.161E+00    0.112E+00
DAV:   3    -0.108422594286E+04    0.27542E-01   -0.38159E-02 10200   0.888E-01    0.673E-01
DAV:   4    -0.108421636204E+04    0.95808E-02   -0.28122E-02  9045   0.667E-01    0.360E-01
DAV:   5    -0.108421600402E+04    0.35803E-03   -0.82187E-03  8025   0.254E-01    0.244E-01
DAV:   6    -0.108421590111E+04    0.10291E-03   -0.85689E-04  7665   0.926E-02
   1 F= -.10842159E+04 E0= -.10841874E+04  d E =-.569804E-01  mag=     0.0370

  free  energy   TOTEN  =     -1084.21590111 eV
  energy  without entropy=    -1084.15892068  energy(sigma->0) =    -1084.18741089
```

It started from PET-OMat's structure, slightly shaken. In 13 steps F fell by 0.08 eV, E0 ended at −1084.1874 eV, and the largest force ended at 0.047 eV/Å. The cell's moment is 0.04 μB, against 0.00 without the defect.

Its atoms are F 1 to 8, Mn 9 to 16, As 17 to 25 and Te 26 to 56. These are the relaxed atoms nearest to the defect, and any others that moved far, with the moments that VASP found in their spheres.

| Atom | From the defect (Å) | Offset x, y, z (Å) | Moved (Å) | Moment (μB) |
|---|---|---|---|---|
| As23 (the defect's) | 0.00 | 0.00 0.00 0.00 | 0.10 | 0.00 |
| As22 | 2.51 | −2.50 0.01 0.25 | 0.19 | 0.00 |
| Te44 | 2.73 | 0.38 1.86 −1.96 | 0.31 | 0.02 |
| Te52 | 2.75 | 0.38 −1.89 −1.96 | 0.29 | −0.02 |
| F6 | 3.16 | −0.12 0.00 3.16 | 0.10 | 0.02 |
| Mn10 | 3.32 | 0.03 −2.05 2.61 | 0.04 | 4.58 |
| Mn16 | 3.33 | 0.04 2.06 2.62 | 0.04 | −4.58 |
| Te33 | 3.57 | 3.47 0.01 0.83 | 0.03 | 0.02 |
| Te55 | 4.04 | −2.84 1.97 2.10 | 0.10 | 0.01 |
| Te32 | 4.05 | −2.85 −1.95 2.12 | 0.09 | −0.01 |
| Te49 | 4.05 | 0.01 4.05 0.15 | 0.05 | −0.01 |
| Te34 | 4.07 | −0.04 −4.07 0.15 | 0.06 | 0.00 |
| As24 | 4.20 | −3.25 −2.02 −1.72 | 0.01 | 0.00 |
| As21 | 4.21 | −3.26 2.02 −1.74 | 0.02 | 0.00 |

These pairs are much closer than any of their kind in the perfect crystal: As–As at 2.51 Å, Mn–As at 3.32 Å and As–Mn at 3.33 Å.

E_defect − E_perfect = −1084.1874 − (−1095.4558) = 11.268 eV.

With the second sampling of k the same atoms gave this.

```
   1 F= -.10842769E+04 E0= -.10842530E+04  d E =-.477435E-01  mag=     0.0068
```

There the difference is −1084.2530 − (−1095.4915) = 11.239 eV, which is the one used, as that mesh is denser. The error bar is √(0.030² + 0.001²), which is rounded to 0.03 eV.

Against the pure elements, E_f = 11.239 − (−14.596) + (−25.247) = 0.59 ± 0.03 eV. It becomes 0.59 − (0.04) + (0.05) = 0.60 eV when fixed by the rival phases.

##### Charge 0, another start

VASP printed this energy after each step of the relaxation, in eV, and then these last iterations.

```
   1 F= -.10840083E+04 E0= -.10839993E+04  d E =-.179857E-01  mag=    -0.8482
   1 F= -.10840531E+04 E0= -.10840441E+04  d E =-.108405E+04  mag=    -0.8307
   2 F= -.10840621E+04 E0= -.10840529E+04  d E =-.108406E+04  mag=    -0.8408
   3 F= -.10840679E+04 E0= -.10840587E+04  d E =-.108407E+04  mag=    -0.8408
   4 F= -.10840714E+04 E0= -.10840620E+04  d E =-.108407E+04  mag=    -0.8381
   5 F= -.10840703E+04 E0= -.10840605E+04  d E =-.108407E+04  mag=    -0.8238
   6 F= -.10840733E+04 E0= -.10840636E+04  d E =-.108407E+04  mag=    -0.8273
   7 F= -.10840723E+04 E0= -.10840626E+04  d E =-.108407E+04  mag=    -0.8287
   8 F= -.10840740E+04 E0= -.10840643E+04  d E =-.108407E+04  mag=    -0.8272
   1 F= -.10840746E+04 E0= -.10840648E+04  d E =-.195170E-01  mag=    -0.8269

       N       E                     dE             d eps       ncg     rms          rms(c)
...
DAV:   3    -0.108410139044E+04    0.65200E-01   -0.77368E-02 10110   0.114E+00    0.992E-01
DAV:   4    -0.108407564780E+04    0.25743E-01   -0.78789E-02  9120   0.100E+00    0.507E-01
DAV:   5    -0.108407525581E+04    0.39199E-03   -0.26064E-02  8175   0.405E-01    0.403E-01
DAV:   6    -0.108407476579E+04    0.49002E-03   -0.20224E-03  8535   0.142E-01    0.259E-01
DAV:   7    -0.108407460887E+04    0.15692E-03   -0.11362E-03  8250   0.933E-02    0.131E-01
DAV:   8    -0.108407460686E+04    0.20082E-05   -0.35410E-04  5850   0.516E-02
   1 F= -.10840746E+04 E0= -.10840648E+04  d E =-.195170E-01  mag=    -0.8269

  free  energy   TOTEN  =     -1084.07460686 eV
  energy  without entropy=    -1084.05508985  energy(sigma->0) =    -1084.06484836
```

It started from PET-MAD's structure, slightly shaken. In 10 steps F fell by 0.07 eV, E0 ended at −1084.0648 eV, and the largest force ended at 0.047 eV/Å. The cell's moment is −0.83 μB, against 0.00 without the defect.

Its atoms are F 1 to 8, Mn 9 to 16, As 17 to 25 and Te 26 to 56. These are the relaxed atoms nearest to the defect, and any others that moved far, with the moments that VASP found in their spheres.

| Atom | From the defect (Å) | Offset x, y, z (Å) | Moved (Å) | Moment (μB) |
|---|---|---|---|---|
| As23 (the defect's) | 0.00 | 0.00 0.00 0.00 | 0.24 | −0.18 |
| Te33 | 2.62 | 0.79 1.89 −1.63 | 0.28 | −0.04 |
| Te56 | 2.62 | 0.79 −1.88 −1.65 | 0.27 | −0.05 |
| Mn10 | 2.70 | −2.70 0.01 −0.15 | 0.07 | 4.50 |
| F6 | 3.51 | −2.82 2.02 0.50 | 0.02 | 0.02 |
| F4 | 3.52 | −2.84 −2.00 0.54 | 0.04 | −0.03 |
| F5 | 3.54 | −2.93 0.01 1.98 | 0.05 | 0.02 |
| Te28 | 3.70 | −0.23 1.99 3.11 | 0.04 | −0.01 |
| Te51 | 3.71 | −0.20 −2.03 3.10 | 0.05 | 0.00 |
| Te50 | 4.03 | 0.13 −4.02 0.19 | 0.07 | 0.01 |
| Te35 | 4.05 | 0.16 4.04 0.20 | 0.06 | 0.01 |
| Te34 | 4.24 | −2.68 −2.01 −2.60 | 0.04 | −0.01 |
| Te42 | 4.26 | −2.70 2.01 −2.62 | 0.04 | −0.01 |
| Te47 | 4.31 | 4.27 0.01 −0.58 | 0.02 | −0.01 |

These pairs are much closer than any of their kind in the perfect crystal: Mn–As at 2.70 Å.

E_defect − E_perfect = −1084.0648 − (−1095.4558) = 11.391 eV.

With the second sampling of k the same atoms gave this.

```
   1 F= -.10841137E+04 E0= -.10841051E+04  d E =-.172788E-01  mag=    -0.8281
```

There the difference is −1084.1051 − (−1095.4915) = 11.386 eV, which is the one used, as that mesh is denser. The error bar is √(0.005² + 0.001²), which is rounded to 0.01 eV.

Against the pure elements, E_f = 11.386 − (−14.596) + (−25.247) = 0.74 ± 0.01 eV. It becomes 0.74 − (0.04) + (0.05) = 0.75 eV when fixed by the rival phases. The first start shown for this charge has a formation energy lower by 0.148 eV, and that one counts.

#### The Te vacancy, on site Te3

##### Charge 0

VASP printed this energy after each step of the relaxation, in eV, and then these last iterations.

```
   1 F= -.96206564E+03 E0= -.96206564E+03  d E =-.240024E-13  mag=     3.9999
   1 F= -.98730744E+03 E0= -.98730744E+03  d E =-.987307E+03  mag=     4.0000
   2 F= -.10148653E+04 E0= -.10148653E+04  d E =-.101487E+04  mag=     4.0000
   3 F= -.10318896E+04 E0= -.10318896E+04  d E =-.103189E+04  mag=     4.0000
   4 F= -.10449522E+04 E0= -.10449522E+04  d E =-.104495E+04  mag=     4.0000
   5 F= -.10516399E+04 E0= -.10516399E+04  d E =-.105164E+04  mag=     4.0000
   6 F= -.10556237E+04 E0= -.10556237E+04  d E =-.105562E+04  mag=     4.0000
   7 F= -.10581137E+04 E0= -.10581137E+04  d E =-.105811E+04  mag=     4.0000
   8 F= -.10599305E+04 E0= -.10599305E+04  d E =-.105993E+04  mag=     4.0000
   9 F= -.10613236E+04 E0= -.10613236E+04  d E =-.106132E+04  mag=     4.0000
  10 F= -.10622408E+04 E0= -.10622408E+04  d E =-.106224E+04  mag=     4.0000
  11 F= -.10630138E+04 E0= -.10630138E+04  d E =-.106301E+04  mag=     4.0000
  12 F= -.10635929E+04 E0= -.10635929E+04  d E =-.106359E+04  mag=     4.0000
  13 F= -.10640389E+04 E0= -.10640389E+04  d E =-.106404E+04  mag=     4.0000
  14 F= -.10643961E+04 E0= -.10643961E+04  d E =-.106440E+04  mag=     4.0000
  15 F= -.10646859E+04 E0= -.10646859E+04  d E =-.106469E+04  mag=     4.0000
  16 F= -.10649291E+04 E0= -.10649291E+04  d E =-.106493E+04  mag=     4.0000
  17 F= -.10651294E+04 E0= -.10651294E+04  d E =-.106513E+04  mag=     4.0000
  18 F= -.10652965E+04 E0= -.10652965E+04  d E =-.106530E+04  mag=     4.0000
  19 F= -.10654429E+04 E0= -.10654429E+04  d E =-.106544E+04  mag=     4.0000
  20 F= -.10655684E+04 E0= -.10655684E+04  d E =-.106557E+04  mag=     4.0000
  21 F= -.10656767E+04 E0= -.10656767E+04  d E =-.106568E+04  mag=     4.0000
  22 F= -.10657673E+04 E0= -.10657673E+04  d E =-.106577E+04  mag=     4.0000
  23 F= -.10658462E+04 E0= -.10658462E+04  d E =-.106585E+04  mag=     4.0000
  24 F= -.10659140E+04 E0= -.10659140E+04  d E =-.106591E+04  mag=     4.0000
  25 F= -.10659908E+04 E0= -.10659908E+04  d E =-.106599E+04  mag=     4.0000
  26 F= -.10660437E+04 E0= -.10660437E+04  d E =-.106604E+04  mag=     4.0000
  27 F= -.10660888E+04 E0= -.10660888E+04  d E =-.106609E+04  mag=     4.0000
  28 F= -.10661333E+04 E0= -.10661333E+04  d E =-.106613E+04  mag=     4.0000
  29 F= -.10661661E+04 E0= -.10661661E+04  d E =-.106617E+04  mag=     4.0000
  30 F= -.10661962E+04 E0= -.10661962E+04  d E =-.106620E+04  mag=     4.0000
  31 F= -.10662224E+04 E0= -.10662224E+04  d E =-.106622E+04  mag=     4.0000
  32 F= -.10662483E+04 E0= -.10662483E+04  d E =-.106625E+04  mag=     4.0000
  33 F= -.10662718E+04 E0= -.10662718E+04  d E =-.106627E+04  mag=     4.0000
  34 F= -.10662944E+04 E0= -.10662944E+04  d E =-.106629E+04  mag=     4.0000
  35 F= -.10663164E+04 E0= -.10663164E+04  d E =-.106632E+04  mag=     4.0000
  36 F= -.10663380E+04 E0= -.10663380E+04  d E =-.106634E+04  mag=     4.0000
  37 F= -.10663583E+04 E0= -.10663583E+04  d E =-.106636E+04  mag=     4.0000
  38 F= -.10663783E+04 E0= -.10663783E+04  d E =-.106638E+04  mag=     4.0000
  39 F= -.10663948E+04 E0= -.10663948E+04  d E =-.106639E+04  mag=     4.0000
  40 F= -.10664111E+04 E0= -.10664111E+04  d E =-.106641E+04  mag=     4.0000
  41 F= -.10664310E+04 E0= -.10664310E+04  d E =-.106643E+04  mag=     4.0000
  42 F= -.10664431E+04 E0= -.10664431E+04  d E =-.106644E+04  mag=     4.0000
  43 F= -.10664562E+04 E0= -.10664562E+04  d E =-.106646E+04  mag=     4.0000
  44 F= -.10664707E+04 E0= -.10664707E+04  d E =-.106647E+04  mag=     4.0000
  45 F= -.10664835E+04 E0= -.10664835E+04  d E =-.106648E+04  mag=     4.0000
  46 F= -.10664970E+04 E0= -.10664970E+04  d E =-.106650E+04  mag=     4.0000
  47 F= -.10665107E+04 E0= -.10665107E+04  d E =-.106651E+04  mag=     4.0000
  48 F= -.10665280E+04 E0= -.10665280E+04  d E =-.106653E+04  mag=     4.0000
  49 F= -.10665550E+04 E0= -.10665550E+04  d E =-.106656E+04  mag=     4.0000
  50 F= -.10665826E+04 E0= -.10665826E+04  d E =-.106658E+04  mag=     4.0000
  51 F= -.10666039E+04 E0= -.10666039E+04  d E =-.106660E+04  mag=     4.0000
  52 F= -.10666215E+04 E0= -.10666215E+04  d E =-.106662E+04  mag=     4.0000
  53 F= -.10666428E+04 E0= -.10666428E+04  d E =-.106664E+04  mag=     4.0000
  54 F= -.10666591E+04 E0= -.10666591E+04  d E =-.106666E+04  mag=     4.0000
  55 F= -.10666699E+04 E0= -.10666699E+04  d E =-.106667E+04  mag=     4.0000
  56 F= -.10666782E+04 E0= -.10666782E+04  d E =-.106668E+04  mag=     4.0000
  57 F= -.10666857E+04 E0= -.10666857E+04  d E =-.106669E+04  mag=     4.0000
  58 F= -.10666932E+04 E0= -.10666932E+04  d E =-.106669E+04  mag=     4.0000
  59 F= -.10666963E+04 E0= -.10666963E+04  d E =-.106670E+04  mag=     4.0000
   1 F= -.10666966E+04 E0= -.10666966E+04  d E =-.337623E-18  mag=     4.0000
   1 F= -.10682097E+04 E0= -.10681827E+04  d E =-.538731E-01  mag=     0.5839
   1 F= -.10684827E+04 E0= -.10684493E+04  d E =-.106848E+04  mag=     0.4009
   2 F= -.10685638E+04 E0= -.10685314E+04  d E =-.106856E+04  mag=     0.2017
   3 F= -.10685923E+04 E0= -.10685604E+04  d E =-.106859E+04  mag=     0.1491
   4 F= -.10686059E+04 E0= -.10685745E+04  d E =-.106861E+04  mag=     0.0996
   5 F= -.10686118E+04 E0= -.10685809E+04  d E =-.106861E+04  mag=     0.0882
   6 F= -.10686148E+04 E0= -.10685840E+04  d E =-.106861E+04  mag=     0.0687
   7 F= -.10686128E+04 E0= -.10685819E+04  d E =-.106861E+04  mag=     0.0715
   8 F= -.10686177E+04 E0= -.10685867E+04  d E =-.106862E+04  mag=     0.0740
   9 F= -.10686177E+04 E0= -.10685867E+04  d E =-.106862E+04  mag=     0.0878
  10 F= -.10686189E+04 E0= -.10685879E+04  d E =-.106862E+04  mag=     0.0816
  11 F= -.10686193E+04 E0= -.10685882E+04  d E =-.106862E+04  mag=     0.0795
  12 F= -.10686202E+04 E0= -.10685889E+04  d E =-.106862E+04  mag=     0.0811
  13 F= -.10686193E+04 E0= -.10685880E+04  d E =-.106862E+04  mag=     0.0862
   1 F= -.10686203E+04 E0= -.10685889E+04  d E =-.626212E-01  mag=     0.0837

       N       E                     dE             d eps       ncg     rms          rms(c)
...
DAV:   2    -0.106868628021E+04    0.13786E-01   -0.42612E-01  7500   0.221E+00    0.148E+00
DAV:   3    -0.106864174589E+04    0.44534E-01   -0.46791E-02  9645   0.101E+00    0.924E-01
DAV:   4    -0.106862006831E+04    0.21678E-01   -0.58840E-02  8790   0.996E-01    0.420E-01
DAV:   5    -0.106862039578E+04   -0.32746E-03   -0.23830E-02  8295   0.405E-01    0.336E-01
DAV:   6    -0.106862030236E+04    0.93414E-04   -0.14846E-03  8370   0.111E-01    0.238E-01
DAV:   7    -0.106862025956E+04    0.42808E-04   -0.39108E-04  6615   0.541E-02
   1 F= -.10686203E+04 E0= -.10685889E+04  d E =-.626212E-01  mag=     0.0837

  free  energy   TOTEN  =     -1068.62025956 eV
  energy  without entropy=    -1068.55763831  energy(sigma->0) =    -1068.58894893
```

It started from PET-MAD's structure, slightly shaken. In 76 steps F fell by 106.55 eV, E0 ended at −1068.5890 eV, and the largest force ended at 0.050 eV/Å. The cell's moment is 0.08 μB, against 0.00 without the defect.

Its atoms are F 1 to 8, Mn 9 to 16, As 17 to 24 and Te 25 to 55. These are the relaxed atoms nearest to the defect, and any others that moved far, with the moments that VASP found in their spheres.

| Atom | From the defect (Å) | Offset x, y, z (Å) | Moved (Å) | Moment (μB) |
|---|---|---|---|---|
| F7 | 1.03 | −0.84 0.54 −0.24 | 2.56 | 0.04 |
| As17 | 2.65 | −0.07 −2.02 1.72 | 0.17 | 0.00 |
| Mn13 | 2.72 | −2.69 0.05 −0.43 | 0.22 | 4.56 |
| As23 | 2.87 | −0.11 2.24 1.79 | 0.20 | −0.02 |
| F1 | 3.38 | −2.53 −1.99 −1.04 | 0.18 | 0.03 |
| Te49 | 3.61 | 0.46 2.02 −2.96 | 0.08 | 0.02 |
| F2 | 3.62 | −2.56 0.11 −2.56 | 0.09 | 0.02 |
| Te26 | 3.63 | 0.43 −1.92 −3.05 | 0.08 | −0.02 |
| As20 | 3.92 | 0.44 0.03 3.89 | 0.08 | 0.00 |
| Te30 | 3.95 | −2.73 −1.98 2.06 | 0.14 | 0.00 |
| Te53 | 3.99 | −2.75 2.12 1.96 | 0.14 | −0.01 |
| Te35 | 4.11 | 0.09 −4.11 0.05 | 0.14 | 0.01 |
| Te28 | 4.19 | 3.47 −1.95 1.30 | 0.02 | 0.02 |
| F4 | 4.19 | −2.74 2.74 −1.61 | 1.72 | −0.06 |
| Te33 | 5.01 | 3.11 0.05 3.93 | 0.34 | 0.00 |
| As18 | 5.16 | 0.22 −3.70 3.59 | 0.43 | 0.00 |
| F5 | 6.64 | −2.70 5.91 −1.41 | 0.37 | 0.01 |

E_defect − E_perfect = −1068.5890 − (−1095.4558) = 26.867 eV.

With the second sampling of k the same atoms gave this.

```
   1 F= -.10686450E+04 E0= -.10686115E+04  d E =-.670872E-01  mag=     0.2916
```

There the difference is −1068.6115 − (−1095.4915) = 26.880 eV, which is the one used, as that mesh is denser. The error bar is √(0.013² + 0.001²), which is rounded to 0.02 eV.

Against the pure elements, E_f = 26.880 + (−25.247) = 1.63 ± 0.02 eV. It becomes 1.63 + (0.05) = 1.69 eV when fixed by the rival phases.

#### The Te interstitial, from void 1

##### Charge 0

VASP printed this energy after each step of the relaxation, in eV, and then these last iterations.

```
   1 F= -.11193469E+04 E0= -.11193299E+04  d E =-.338657E-01  mag=    -0.0548
   1 F= -.11194137E+04 E0= -.11193983E+04  d E =-.111941E+04  mag=    -0.0619
   2 F= -.11194298E+04 E0= -.11194151E+04  d E =-.111943E+04  mag=    -0.0628
   3 F= -.11194369E+04 E0= -.11194223E+04  d E =-.111944E+04  mag=    -0.0622
   4 F= -.11194414E+04 E0= -.11194268E+04  d E =-.111944E+04  mag=    -0.0618
   5 F= -.11194393E+04 E0= -.11194246E+04  d E =-.111944E+04  mag=    -0.0586
   6 F= -.11194464E+04 E0= -.11194317E+04  d E =-.111945E+04  mag=    -0.0575
   7 F= -.11194429E+04 E0= -.11194284E+04  d E =-.111944E+04  mag=    -0.0513
   8 F= -.11194487E+04 E0= -.11194344E+04  d E =-.111945E+04  mag=    -0.0465
   9 F= -.11194496E+04 E0= -.11194354E+04  d E =-.111945E+04  mag=    -0.0424
  10 F= -.11194508E+04 E0= -.11194368E+04  d E =-.111945E+04  mag=    -0.0381
  11 F= -.11194513E+04 E0= -.11194375E+04  d E =-.111945E+04  mag=    -0.0329
  12 F= -.11194517E+04 E0= -.11194381E+04  d E =-.111945E+04  mag=    -0.0279
  13 F= -.11194511E+04 E0= -.11194379E+04  d E =-.111945E+04  mag=    -0.0157
   1 F= -.11194526E+04 E0= -.11194394E+04  d E =-.264703E-01  mag=    -0.0178

       N       E                     dE             d eps       ncg     rms          rms(c)
...
DAV:   2    -0.111952784036E+04    0.32969E-01   -0.41435E-01  7935   0.209E+00    0.155E+00
DAV:   3    -0.111947298542E+04    0.54855E-01   -0.62101E-02  9570   0.999E-01    0.920E-01
DAV:   4    -0.111945294943E+04    0.20036E-01   -0.66547E-02  9225   0.882E-01    0.447E-01
DAV:   5    -0.111945301670E+04   -0.67276E-04   -0.20411E-02  8700   0.348E-01    0.379E-01
DAV:   6    -0.111945264649E+04    0.37021E-03   -0.18096E-03  9045   0.140E-01    0.233E-01
DAV:   7    -0.111945258782E+04    0.58675E-04   -0.74841E-04  7980   0.734E-02
   1 F= -.11194526E+04 E0= -.11194394E+04  d E =-.264703E-01  mag=    -0.0178

  free  energy   TOTEN  =     -1119.45258782 eV
  energy  without entropy=    -1119.42611748  energy(sigma->0) =    -1119.43935265
```

It started from PET-MAD's structure, slightly shaken. In 15 steps F fell by 0.11 eV, E0 ended at −1119.4394 eV, and the largest force ended at 0.073 eV/Å. The cell's moment is −0.02 μB, against 0.00 without the defect.

Its atoms are F 1 to 8, Mn 9 to 16, As 17 to 24 and Te 25 to 57. These are the relaxed atoms nearest to the defect, and any others that moved far, with the moments that VASP found in their spheres.

| Atom | From the defect (Å) | Offset x, y, z (Å) | Moved (Å) | Moment (μB) |
|---|---|---|---|---|
| Te57 (the defect's) | 0.00 | 0.00 0.00 0.00 |  | 0.00 |
| Te45 | 2.69 | 1.64 −0.03 2.13 | 0.93 | −0.01 |
| Te31 | 2.98 | 1.37 −2.09 −1.63 | 0.16 | −0.01 |
| Te55 | 3.01 | 1.37 2.10 −1.65 | 0.17 | 0.01 |
| Te48 | 3.55 | −2.03 −0.04 −2.91 | 0.09 | 0.01 |
| Te50 | 3.56 | −2.74 2.05 −0.97 | 0.21 | 0.02 |
| Te26 | 3.58 | −2.73 −2.12 −0.95 | 0.20 | −0.02 |
| Te43 | 3.61 | −2.94 0.00 2.10 | 0.05 | −0.01 |
| As22 | 3.81 | 1.64 0.06 −3.44 | 0.14 | −0.01 |
| F6 | 4.17 | 4.14 0.00 −0.49 | 0.09 | 0.03 |
| Te52 | 4.32 | 0.52 2.13 3.72 | 0.34 | −0.02 |
| Te28 | 4.35 | 0.51 −2.21 3.71 | 0.34 | 0.03 |
| Te53 | 4.37 | 1.13 3.95 1.49 | 0.13 | 0.01 |
| Te37 | 4.38 | 1.10 −4.00 1.39 | 0.08 | 0.01 |
| Mn9 | 4.67 | 4.39 0.00 1.60 | 0.47 | 4.55 |
| Te27 | 7.40 | 7.12 −0.04 2.02 | 0.31 | −0.02 |

E_defect − E_perfect = −1119.4394 − (−1095.4558) = −23.984 eV.

With the second sampling of k the same atoms gave this.

```
   1 F= -.11194435E+04 E0= -.11194388E+04  d E =-.950591E-02  mag=     0.0041
```

There the difference is −1119.4388 − (−1095.4915) = −23.947 eV, which is the one used, as that mesh is denser. The error bar is √(0.036² + 0.001²), which is rounded to 0.04 eV.

Against the pure elements, E_f = −23.947 − (−25.247) = 1.30 ± 0.04 eV. It becomes 1.30 − (0.05) = 1.25 eV when fixed by the rival phases.

Another start, from void 3, ended at nearly the same energy.

```
1 F= -.11194526E+04 E0= -.11194366E+04  d E =-.320970E-01  mag=     0.0818
```

#### The Te-on-Mn antisite, on site Mn1

##### Charge 0

VASP printed this energy after each step of the relaxation, in eV, and then these last iterations.

```
   1 F= -.11033282E+04 E0= -.11033103E+04  d E =-.358497E-01  mag=    -5.1020
   1 F= -.11033994E+04 E0= -.11033851E+04  d E =-.110340E+04  mag=    -5.0482
   2 F= -.11034260E+04 E0= -.11034157E+04  d E =-.110343E+04  mag=    -5.0134
   3 F= -.11034459E+04 E0= -.11034379E+04  d E =-.110345E+04  mag=    -5.0007
   4 F= -.11034625E+04 E0= -.11034567E+04  d E =-.110346E+04  mag=    -4.9955
   5 F= -.11034737E+04 E0= -.11034693E+04  d E =-.110347E+04  mag=    -4.9931
   6 F= -.11034820E+04 E0= -.11034777E+04  d E =-.110348E+04  mag=    -4.9932
   7 F= -.11034847E+04 E0= -.11034806E+04  d E =-.110348E+04  mag=    -4.9924
   8 F= -.11034855E+04 E0= -.11034819E+04  d E =-.110349E+04  mag=    -4.9943
   9 F= -.11034885E+04 E0= -.11034850E+04  d E =-.110349E+04  mag=    -4.9943
  10 F= -.11034895E+04 E0= -.11034864E+04  d E =-.110349E+04  mag=    -4.9938
  11 F= -.11034911E+04 E0= -.11034878E+04  d E =-.110349E+04  mag=    -4.9934
  12 F= -.11034921E+04 E0= -.11034888E+04  d E =-.110349E+04  mag=    -4.9938
  13 F= -.11034934E+04 E0= -.11034901E+04  d E =-.110349E+04  mag=    -4.9939
  14 F= -.11034883E+04 E0= -.11034848E+04  d E =-.110349E+04  mag=    -4.9930
  15 F= -.11034954E+04 E0= -.11034923E+04  d E =-.110350E+04  mag=    -4.9935
  16 F= -.11034955E+04 E0= -.11034924E+04  d E =-.110350E+04  mag=    -4.9939
   1 F= -.11034960E+04 E0= -.11034929E+04  d E =-.627475E-02  mag=    -4.9938

       N       E                     dE             d eps       ncg     rms          rms(c)
DAV:   1    -0.110352625216E+04   -0.11035E+04   -0.12080E+00  9210   0.558E+00    0.133E+00
DAV:   2    -0.110351833452E+04    0.79176E-02   -0.12741E-01  7605   0.118E+00    0.847E-01
DAV:   3    -0.110350232849E+04    0.16006E-01   -0.18089E-02 10275   0.590E-01    0.509E-01
DAV:   4    -0.110349614670E+04    0.61818E-02   -0.18687E-02  9225   0.504E-01    0.258E-01
DAV:   5    -0.110349606564E+04    0.81064E-04   -0.63210E-03  8250   0.203E-01    0.202E-01
DAV:   6    -0.110349599889E+04    0.66749E-04   -0.53493E-04  7245   0.738E-02
   1 F= -.11034960E+04 E0= -.11034929E+04  d E =-.627475E-02  mag=    -4.9938

  free  energy   TOTEN  =     -1103.49599889 eV
  energy  without entropy=    -1103.48972414  energy(sigma->0) =    -1103.49286151
```

It started from PET-MAD's structure, slightly shaken. In 18 steps F fell by 0.17 eV, E0 ended at −1103.4929 eV, and the largest force ended at 0.021 eV/Å. The cell's moment is −4.99 μB, against 0.00 without the defect.

Its atoms are F 1 to 8, Mn 9 to 15, As 16 to 23 and Te 24 to 56. These are the relaxed atoms nearest to the defect, and any others that moved far, with the moments that VASP found in their spheres.

| Atom | From the defect (Å) | Offset x, y, z (Å) | Moved (Å) | Moment (μB) |
|---|---|---|---|---|
| Te40 (the defect's) | 0.00 | 0.00 0.00 0.00 | 0.64 | 0.00 |
| F1 | 2.47 | 0.11 −2.14 −1.21 | 0.12 | 0.00 |
| F7 | 2.50 | 0.07 2.15 −1.28 | 0.18 | −0.05 |
| Te54 | 2.84 | 0.02 2.14 1.86 | 0.23 | 0.00 |
| F2 | 2.86 | 0.17 0.01 −2.86 | 0.13 | 0.00 |
| Te29 | 2.88 | −0.01 −2.12 1.94 | 0.15 | 0.00 |
| Te43 | 3.05 | 3.03 0.17 −0.24 | 0.39 | 0.00 |
| Te28 | 3.07 | −2.96 −0.07 −0.79 | 0.08 | 0.01 |
| As22 | 3.76 | 2.74 2.12 1.48 | 0.34 | −0.01 |
| Mn13 | 3.88 | 0.25 −2.01 −3.31 | 0.10 | 4.57 |
| As16 | 3.91 | 2.68 −2.28 1.70 | 0.28 | 0.00 |
| Mn12 | 3.92 | 0.30 2.01 −3.35 | 0.03 | −4.58 |
| Mn14 | 4.14 | −0.22 4.09 −0.65 | 0.11 | −4.57 |
| Mn11 | 4.18 | −0.14 −4.13 −0.63 | 0.05 | −4.57 |

These pairs are much closer than any of their kind in the perfect crystal: F–Te at 2.47 Å and Te–F at 2.50 Å.

E_defect − E_perfect = −1103.4929 − (−1095.4558) = −8.037 eV.

With the second sampling of k the same atoms gave this.

```
   1 F= -.11035286E+04 E0= -.11035268E+04  d E =-.369343E-02  mag=    -4.9950
```

There the difference is −1103.5267 − (−1095.4915) = −8.035 eV, which is the one used, as that mesh is denser. The error bar is √(0.002² + 0.000²), which is rounded to 0.01 eV.

Against the pure elements, E_f = −8.035 + (−12.903) − (−25.247) = 4.31 ± 0.01 eV. It becomes 4.31 + (−1.99) − (0.05) = 2.27 eV when fixed by the rival phases.

#### The Te-on-As antisite, on site As1

##### Charge 0

VASP printed this energy after each step of the relaxation, in eV, and then these last iterations.

```
   1 F= -.11055836E+04 E0= -.11055648E+04  d E =-.374455E-01  mag=    -0.2117
   1 F= -.11056358E+04 E0= -.11056189E+04  d E =-.110564E+04  mag=    -0.2693
   2 F= -.11056458E+04 E0= -.11056297E+04  d E =-.110565E+04  mag=    -0.2880
   3 F= -.11056510E+04 E0= -.11056351E+04  d E =-.110565E+04  mag=    -0.2957
   4 F= -.11056522E+04 E0= -.11056366E+04  d E =-.110565E+04  mag=    -0.2992
   1 F= -.11056531E+04 E0= -.11056378E+04  d E =-.306586E-01  mag=    -0.2843
   1 F= -.11056540E+04 E0= -.11056388E+04  d E =-.305064E-01  mag=    -0.2787
   1 F= -.11056539E+04 E0= -.11056386E+04  d E =-.305510E-01  mag=    -0.2769

       N       E                     dE             d eps       ncg     rms          rms(c)
...
DAV:   3    -0.110571389340E+04    0.12382E+00   -0.11658E-01 10665   0.160E+00    0.152E+00
DAV:   4    -0.110565350926E+04    0.60384E-01   -0.14126E-01  9960   0.165E+00    0.770E-01
DAV:   5    -0.110565449052E+04   -0.98127E-03   -0.54576E-02  8625   0.585E-01    0.560E-01
DAV:   6    -0.110565421942E+04    0.27110E-03   -0.26048E-03  9420   0.124E-01    0.436E-01
DAV:   7    -0.110565386773E+04    0.35169E-03   -0.14597E-03  8820   0.118E-01    0.227E-01
DAV:   8    -0.110565386956E+04   -0.18322E-05   -0.80379E-04  8655   0.804E-02
   1 F= -.11056539E+04 E0= -.11056386E+04  d E =-.305510E-01  mag=    -0.2769

  free  energy   TOTEN  =     -1105.65386956 eV
  energy  without entropy=    -1105.62331853  energy(sigma->0) =    -1105.63859404
```

It started from PET-MAD's structure, slightly shaken. In 8 steps F fell by 0.07 eV, E0 ended at −1105.6386 eV, and the largest force ended at 0.032 eV/Å. The cell's moment is −0.28 μB, against 0.00 without the defect.

Its atoms are F 1 to 8, Mn 9 to 16, As 17 to 23 and Te 24 to 56. These are the relaxed atoms nearest to the defect, and any others that moved far, with the moments that VASP found in their spheres.

| Atom | From the defect (Å) | Offset x, y, z (Å) | Moved (Å) | Moment (μB) |
|---|---|---|---|---|
| Te40 (the defect's) | 0.00 | 0.00 0.00 0.00 | 0.11 | −0.03 |
| Te26 | 2.85 | 0.22 2.16 −1.85 | 0.25 | 0.00 |
| Te46 | 2.91 | −2.90 −0.05 0.26 | 0.20 | 0.01 |
| As23 | 2.95 | 0.49 1.96 2.15 | 0.04 | −0.01 |
| As21 | 3.08 | 0.54 −2.15 2.13 | 0.05 | 0.00 |
| Te51 | 3.09 | 0.21 −2.40 −1.94 | 0.36 | −0.05 |
| Te44 | 3.67 | 3.65 −0.08 −0.44 | 0.03 | 0.01 |
| F5 | 3.75 | −2.45 −0.07 −2.83 | 0.08 | 0.02 |
| Te55 | 3.90 | 0.27 −0.09 3.89 | 0.05 | 0.01 |
| Mn9 | 4.03 | −2.73 1.96 −2.23 | 0.01 | 4.58 |
| As19 | 4.06 | −0.05 4.06 0.07 | 0.08 | 0.00 |
| Mn15 | 4.07 | −2.68 −2.10 −2.23 | 0.05 | −4.58 |
| Te49 | 4.15 | 3.16 1.94 1.88 | 0.03 | 0.00 |
| As22 | 4.20 | −0.03 −4.20 0.00 | 0.10 | 0.00 |

E_defect − E_perfect = −1105.6386 − (−1095.4558) = −10.183 eV.

With the second sampling of k the same atoms gave this.

```
   1 F= -.11056761E+04 E0= -.11056587E+04  d E =-.348692E-01  mag=    -0.5155
```

There the difference is −1105.6587 − (−1095.4915) = −10.167 eV, which is the one used, as that mesh is denser. The error bar is √(0.016² + 0.001²), which is rounded to 0.02 eV.

Against the pure elements, E_f = −10.167 + (−14.596) − (−25.247) = 0.48 ± 0.02 eV. It becomes 0.48 + (0.04) − (0.05) = 0.47 eV when fixed by the rival phases.

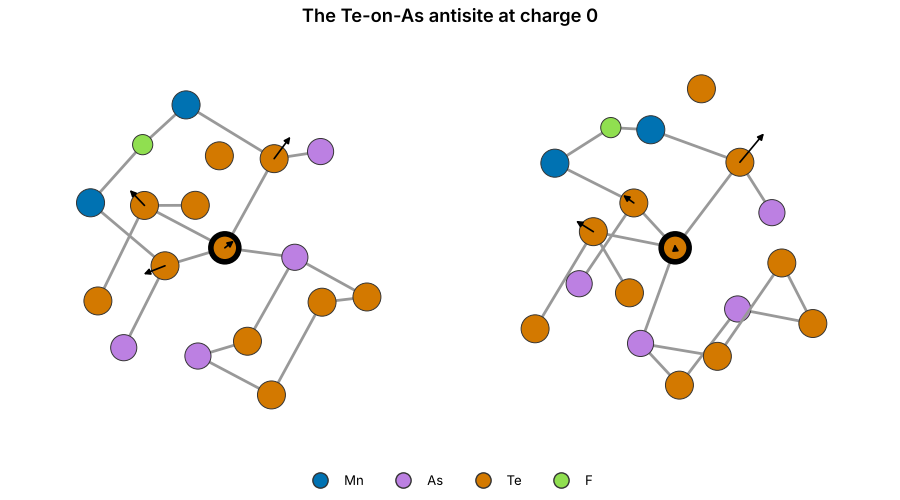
The relaxed atoms within 4.8 Å of the Te-on-As antisite at charge 0, in two views. The defect's own atom has a thick black ring. An arrow starts at an atom's new place and shows the move that brought it there, 3 times enlarged, where that is over 0.1 Å.

#### The Te-on-F antisite, on site F1

##### Charge 0

VASP printed this energy after each step of the relaxation, in eV, and then these last iterations.

```
   1 F= -.11116605E+04 E0= -.11116412E+04  d E =-.386385E-01  mag=    -1.0883
   1 F= -.11117269E+04 E0= -.11117076E+04  d E =-.111173E+04  mag=    -1.1393
   2 F= -.11117415E+04 E0= -.11117226E+04  d E =-.111174E+04  mag=    -1.1943
   3 F= -.11117488E+04 E0= -.11117302E+04  d E =-.111175E+04  mag=    -1.2109
   4 F= -.11117544E+04 E0= -.11117364E+04  d E =-.111175E+04  mag=    -1.2411
   5 F= -.11117044E+04 E0= -.11116866E+04  d E =-.111170E+04  mag=    -1.3532
   6 F= -.11117586E+04 E0= -.11117410E+04  d E =-.111176E+04  mag=    -1.2884
   7 F= -.11117628E+04 E0= -.11117451E+04  d E =-.111176E+04  mag=    -1.3128
   8 F= -.11117637E+04 E0= -.11117458E+04  d E =-.111176E+04  mag=    -1.3432
   9 F= -.11117664E+04 E0= -.11117485E+04  d E =-.111177E+04  mag=    -1.3322
  10 F= -.11117671E+04 E0= -.11117492E+04  d E =-.111177E+04  mag=    -1.3373
  11 F= -.11117672E+04 E0= -.11117492E+04  d E =-.111177E+04  mag=    -1.3557
  12 F= -.11117684E+04 E0= -.11117505E+04  d E =-.111177E+04  mag=    -1.3670
  13 F= -.11117687E+04 E0= -.11117508E+04  d E =-.111177E+04  mag=    -1.3733
  14 F= -.11117700E+04 E0= -.11117520E+04  d E =-.111177E+04  mag=    -1.3707
   1 F= -.11117700E+04 E0= -.11117519E+04  d E =-.361492E-01  mag=    -1.3798

       N       E                     dE             d eps       ncg     rms          rms(c)
...
DAV:   3    -0.111181444411E+04    0.13422E+00   -0.21116E-01 10050   0.180E+00    0.140E+00
DAV:   4    -0.111177459201E+04    0.39852E-01   -0.14209E-01  8880   0.133E+00    0.781E-01
DAV:   5    -0.111177191932E+04    0.26727E-02   -0.38030E-02  8520   0.542E-01    0.612E-01
DAV:   6    -0.111177015852E+04    0.17608E-02   -0.52759E-03  7995   0.280E-01    0.333E-01
DAV:   7    -0.111177000867E+04    0.14985E-03   -0.26976E-03  8715   0.145E-01    0.189E-01
DAV:   8    -0.111177000518E+04    0.34953E-05   -0.65749E-04  7080   0.636E-02
   1 F= -.11117700E+04 E0= -.11117519E+04  d E =-.361492E-01  mag=    -1.3798

  free  energy   TOTEN  =     -1111.77000518 eV
  energy  without entropy=    -1111.73385601  energy(sigma->0) =    -1111.75193059
```

It started from PET-MAD's structure, slightly shaken. In 16 steps F fell by 0.11 eV, E0 ended at −1111.7519 eV, and the largest force ended at 0.073 eV/Å. The cell's moment is −1.38 μB, against 0.00 without the defect.

Its atoms are F 1 to 7, Mn 8 to 15, As 16 to 23 and Te 24 to 56. These are the relaxed atoms nearest to the defect, and any others that moved far, with the moments that VASP found in their spheres.

| Atom | From the defect (Å) | Offset x, y, z (Å) | Moved (Å) | Moment (μB) |
|---|---|---|---|---|
| Te40 (the defect's) | 0.00 | 0.00 0.00 0.00 | 0.72 | −0.32 |
| Mn14 | 2.73 | −1.29 −2.29 0.75 | 1.50 | −4.45 |
| Mn8 | 2.74 | −0.24 2.72 0.24 | 0.10 | 4.50 |
| Mn9 | 2.81 | 0.36 0.57 −2.73 | 0.22 | 4.49 |
| F4 | 2.90 | 0.30 −1.51 −2.46 | 0.61 | −0.01 |
| Te46 | 3.16 | −0.07 0.70 3.08 | 0.34 | −0.04 |
| Te51 | 3.19 | 2.82 −1.30 0.75 | 0.16 | −0.18 |
| F5 | 3.21 | 0.11 2.61 −1.87 | 0.05 | 0.02 |
| F6 | 3.53 | −0.13 −3.51 −0.39 | 0.14 | −0.03 |
| As20 | 3.77 | 2.59 0.73 2.64 | 0.20 | 0.00 |
| Te26 | 3.88 | 2.70 2.68 0.78 | 0.07 | 0.00 |
| Te42 | 3.88 | 3.12 0.76 −2.19 | 0.17 | −0.05 |
| Te36 | 3.96 | −3.66 −1.48 −0.34 | 0.72 | −0.01 |
| Te30 | 4.00 | −2.52 0.58 −3.05 | 0.10 | −0.02 |

E_defect − E_perfect = −1111.7519 − (−1095.4558) = −16.296 eV.

With the second sampling of k the same atoms gave this.

```
   1 F= -.11117822E+04 E0= -.11117604E+04  d E =-.436272E-01  mag=    -1.3884
```

There the difference is −1111.7604 − (−1095.4915) = −16.269 eV, which is the one used, as that mesh is denser. The error bar is √(0.027² + 0.002²), which is rounded to 0.03 eV.

Against the pure elements, E_f = −16.269 − (−25.247) + (−2.857) = 6.12 ± 0.03 eV. It becomes 6.12 − (0.05) + (−3.86) = 2.21 eV when fixed by the rival phases.

#### The F vacancy, on site F1

##### Charge 0

VASP printed this energy after each step of the relaxation, in eV, and then these last iterations.

```
   1 F= -.10883731E+04 E0= -.10883585E+04  d E =-.292870E-01  mag=    -0.0471
   1 F= -.10884323E+04 E0= -.10884212E+04  d E =-.108843E+04  mag=    -0.0034
   2 F= -.10884476E+04 E0= -.10884382E+04  d E =-.108845E+04  mag=     0.0091
   3 F= -.10884543E+04 E0= -.10884452E+04  d E =-.108845E+04  mag=     0.0117
   4 F= -.10884583E+04 E0= -.10884494E+04  d E =-.108846E+04  mag=     0.0126
   5 F= -.10884542E+04 E0= -.10884456E+04  d E =-.108845E+04  mag=     0.0115
   6 F= -.10884602E+04 E0= -.10884517E+04  d E =-.108846E+04  mag=     0.0103
   7 F= -.10884606E+04 E0= -.10884521E+04  d E =-.108846E+04  mag=     0.0107
   8 F= -.10884613E+04 E0= -.10884527E+04  d E =-.108846E+04  mag=     0.0112
   9 F= -.10884617E+04 E0= -.10884530E+04  d E =-.108846E+04  mag=     0.0122
  10 F= -.10884623E+04 E0= -.10884535E+04  d E =-.108846E+04  mag=     0.0121
  11 F= -.10884626E+04 E0= -.10884538E+04  d E =-.108846E+04  mag=     0.0106
  12 F= -.10884631E+04 E0= -.10884542E+04  d E =-.108846E+04  mag=     0.0100
   1 F= -.10884627E+04 E0= -.10884536E+04  d E =-.181536E-01  mag=     0.0097

       N       E                     dE             d eps       ncg     rms          rms(c)
...
DAV:   4    -0.108846274436E+04    0.56100E-01   -0.16104E-01  9315   0.170E+00    0.711E-01
DAV:   5    -0.108846364259E+04   -0.89824E-03   -0.57045E-02  8175   0.628E-01    0.542E-01
DAV:   6    -0.108846324407E+04    0.39852E-03   -0.24386E-03  8715   0.132E-01    0.443E-01
DAV:   7    -0.108846273123E+04    0.51285E-03   -0.19797E-03  8295   0.143E-01    0.225E-01
DAV:   8    -0.108846272156E+04    0.96660E-05   -0.11584E-03  8325   0.112E-01    0.919E-02
DAV:   9    -0.108846270794E+04    0.13617E-04   -0.20290E-04  4905   0.383E-02
   1 F= -.10884627E+04 E0= -.10884536E+04  d E =-.181536E-01  mag=     0.0097

  free  energy   TOTEN  =     -1088.46270794 eV
  energy  without entropy=    -1088.44455434  energy(sigma->0) =    -1088.45363114
```

It started from PET-MAD's structure, slightly shaken. In 14 steps F fell by 0.09 eV, E0 ended at −1088.4536 eV, and the largest force ended at 0.057 eV/Å. The cell's moment is 0.01 μB, against 0.00 without the defect.

Its atoms are F 1 to 7, Mn 8 to 15, As 16 to 23 and Te 24 to 55. These are the relaxed atoms nearest to the defect, and any others that moved far, with the moments that VASP found in their spheres.

| Atom | From the defect (Å) | Offset x, y, z (Å) | Moved (Å) | Moment (μB) |
|---|---|---|---|---|
| F5 | 2.09 | 0.11 1.67 −1.24 | 0.46 | 0.04 |
| F4 | 2.19 | 0.09 −1.78 −1.28 | 0.39 | −0.01 |
| Mn8 | 2.25 | −0.18 2.10 0.79 | 0.25 | 4.55 |
| Mn14 | 2.30 | −0.19 −2.16 0.77 | 0.22 | −4.55 |
| Mn9 | 2.45 | 0.32 −0.03 −2.43 | 0.25 | 4.56 |
| Te45 | 2.83 | −0.18 −0.04 2.82 | 0.28 | 0.00 |
| Te26 | 3.59 | 2.77 2.03 1.05 | 0.06 | 0.00 |
| Te50 | 3.60 | 2.77 −2.06 1.05 | 0.04 | 0.00 |
| Te36 | 3.65 | −3.01 −2.03 0.35 | 0.03 | 0.02 |
| Te44 | 3.66 | −3.02 2.03 0.38 | 0.07 | −0.01 |
| As20 | 3.73 | 2.49 −0.06 2.78 | 0.08 | 0.00 |
| Te41 | 3.73 | 3.16 −0.07 −1.99 | 0.08 | −0.01 |
| Te30 | 3.76 | −2.65 0.00 −2.67 | 0.05 | 0.00 |
| F3 | 4.00 | 0.00 4.00 −0.07 | 0.03 | −0.02 |

E_defect − E_perfect = −1088.4536 − (−1095.4558) = 7.002 eV.

With the second sampling of k the same atoms gave this.

```
   1 F= -.10884381E+04 E0= -.10884190E+04  d E =-.381486E-01  mag=    -0.0029
```

There the difference is −1088.4190 − (−1095.4915) = 7.072 eV, which is the one used, as that mesh is denser. The error bar is √(0.070² + 0.001²), which is rounded to 0.07 eV.

Against the pure elements, E_f = 7.072 + (−2.857) = 4.22 ± 0.07 eV. It becomes 4.22 + (−3.86) = 0.36 eV when fixed by the rival phases.

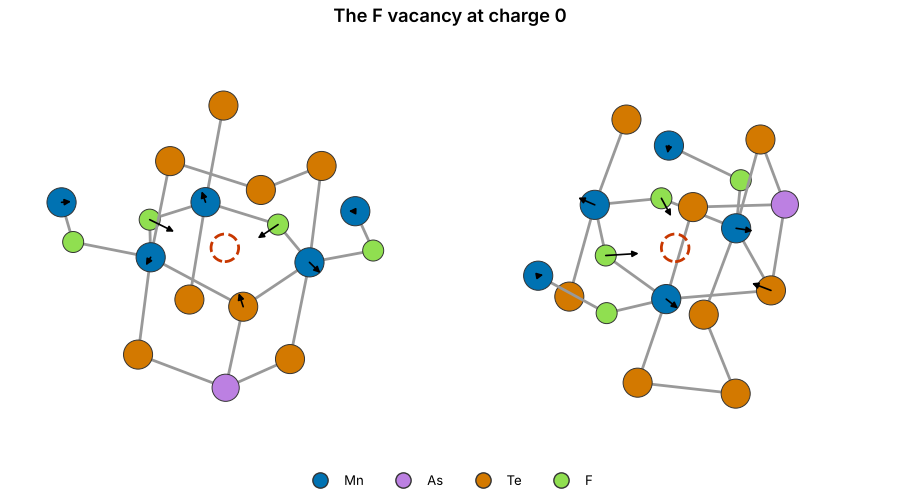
The relaxed atoms within 4.6 Å of the F vacancy at charge 0, in two views. The dashed ring is the site that was emptied. An arrow starts at an atom's new place and shows the move that brought it there, 2 times enlarged, where that is over 0.1 Å.

#### The F interstitial, from void 7

##### Charge 0

VASP printed this energy after each step of the relaxation, in eV, and then these last iterations.

```
   1 F= -.11007364E+04 E0= -.11007253E+04  d E =-.222273E-01  mag=     0.0454
   1 F= -.11008035E+04 E0= -.11007934E+04  d E =-.110080E+04  mag=     0.0364
   2 F= -.11008181E+04 E0= -.11008081E+04  d E =-.110082E+04  mag=     0.0221
   3 F= -.11008234E+04 E0= -.11008136E+04  d E =-.110082E+04  mag=     0.0179
   4 F= -.11008258E+04 E0= -.11008162E+04  d E =-.110083E+04  mag=     0.0153
   5 F= -.11008274E+04 E0= -.11008177E+04  d E =-.110083E+04  mag=     0.0143
   6 F= -.11008281E+04 E0= -.11008183E+04  d E =-.110083E+04  mag=     0.0124
   7 F= -.11008292E+04 E0= -.11008194E+04  d E =-.110083E+04  mag=     0.0129
   8 F= -.11008300E+04 E0= -.11008203E+04  d E =-.110083E+04  mag=     0.0122
   1 F= -.11008306E+04 E0= -.11008209E+04  d E =-.193327E-01  mag=     0.0109

       N       E                     dE             d eps       ncg     rms          rms(c)
...
DAV:   2    -0.110087183032E+04    0.13211E-01   -0.24407E-01  7920   0.164E+00    0.118E+00
DAV:   3    -0.110084182548E+04    0.30005E-01   -0.32648E-02  9990   0.799E-01    0.693E-01
DAV:   4    -0.110083033291E+04    0.11493E-01   -0.37267E-02  9465   0.724E-01    0.317E-01
DAV:   5    -0.110083077025E+04   -0.43735E-03   -0.12059E-02  8610   0.271E-01    0.272E-01
DAV:   6    -0.110083059243E+04    0.17782E-03   -0.78141E-04  8700   0.918E-02    0.182E-01
DAV:   7    -0.110083056713E+04    0.25310E-04   -0.35691E-04  6330   0.525E-02
   1 F= -.11008306E+04 E0= -.11008209E+04  d E =-.193327E-01  mag=     0.0109

  free  energy   TOTEN  =     -1100.83056713 eV
  energy  without entropy=    -1100.81123439  energy(sigma->0) =    -1100.82090076
```

It started from PET-MAD's structure, slightly shaken. In 10 steps F fell by 0.09 eV, E0 ended at −1100.8209 eV, and the largest force ended at 0.040 eV/Å. The cell's moment is 0.01 μB, against 0.00 without the defect.

Its atoms are F 1 to 9, Mn 10 to 17, As 18 to 25 and Te 26 to 57. These are the relaxed atoms nearest to the defect, and any others that moved far, with the moments that VASP found in their spheres.

| Atom | From the defect (Å) | Offset x, y, z (Å) | Moved (Å) | Moment (μB) |
|---|---|---|---|---|
| F9 (the defect's) | 0.00 | 0.00 0.00 0.00 |  | 0.02 |
| Mn15 | 2.00 | −1.95 −0.09 −0.45 | 0.15 | 4.59 |
| Te27 | 2.23 | 2.21 −0.12 −0.24 | 1.18 | 0.02 |
| F1 | 2.82 | −2.26 −0.10 1.68 | 0.16 | 0.02 |
| F2 | 2.84 | −2.06 1.95 0.16 | 0.07 | 0.02 |
| F8 | 2.94 | −2.02 −2.12 0.16 | 0.03 | −0.03 |
| Te44 | 3.40 | 0.56 1.88 2.78 | 0.07 | −0.01 |
| Te36 | 3.47 | 0.56 −2.02 2.76 | 0.11 | 0.01 |
| Te49 | 3.51 | 1.81 1.94 −2.30 | 0.17 | 0.01 |
| Te41 | 3.63 | 1.78 −2.20 −2.28 | 0.17 | −0.02 |
| Mn14 | 3.79 | −2.33 1.93 2.27 | 0.04 | 4.58 |
| Mn12 | 3.90 | −2.33 −2.14 2.28 | 0.05 | −4.58 |
| Te26 | 3.97 | −1.82 1.92 −2.96 | 0.04 | 0.01 |
| Te51 | 4.06 | 1.06 3.92 −0.24 | 0.06 | 0.01 |

These pairs are much closer than any of their kind in the perfect crystal: Te–F at 2.23 Å.

E_defect − E_perfect = −1100.8209 − (−1095.4558) = −5.365 eV.

With the second sampling of k the same atoms gave this.

```
   1 F= -.11007966E+04 E0= -.11007794E+04  d E =-.345188E-01  mag=    -0.0046
```

There the difference is −1100.7794 − (−1095.4915) = −5.288 eV, which is the one used, as that mesh is denser. The error bar is √(0.077² + 0.001²), which is rounded to 0.08 eV.

Against the pure elements, E_f = −5.288 − (−2.857) = −2.43 ± 0.08 eV. It becomes −2.43 − (−3.86) = 1.43 eV when fixed by the rival phases.

##### Charge 0, another start, from void 5

VASP printed this energy after each step of the relaxation, in eV, and then these last iterations.

```
   1 F= -.11004474E+04 E0= -.11004179E+04  d E =-.589989E-01  mag=    -0.2416
   1 F= -.11005256E+04 E0= -.11004977E+04  d E =-.110053E+04  mag=    -0.2595
   2 F= -.11005382E+04 E0= -.11005103E+04  d E =-.110054E+04  mag=    -0.2690
   3 F= -.11005485E+04 E0= -.11005211E+04  d E =-.110055E+04  mag=    -0.2781
   4 F= -.11005533E+04 E0= -.11005262E+04  d E =-.110055E+04  mag=    -0.2870
   5 F= -.11005520E+04 E0= -.11005253E+04  d E =-.110055E+04  mag=    -0.3109
   6 F= -.11005581E+04 E0= -.11005312E+04  d E =-.110056E+04  mag=    -0.3067
   7 F= -.11005589E+04 E0= -.11005319E+04  d E =-.110056E+04  mag=    -0.3055
   8 F= -.11005598E+04 E0= -.11005329E+04  d E =-.110056E+04  mag=    -0.3079
   9 F= -.11005603E+04 E0= -.11005336E+04  d E =-.110056E+04  mag=    -0.3185
  10 F= -.11005610E+04 E0= -.11005343E+04  d E =-.110056E+04  mag=    -0.3201
  11 F= -.11005601E+04 E0= -.11005333E+04  d E =-.110056E+04  mag=    -0.3160
   1 F= -.11005607E+04 E0= -.11005339E+04  d E =-.536405E-01  mag=    -0.3177

       N       E                     dE             d eps       ncg     rms          rms(c)
...
DAV:   2    -0.110059626554E+04    0.19342E-01   -0.18313E-01  8280   0.132E+00    0.970E-01
DAV:   3    -0.110057041400E+04    0.25852E-01   -0.24805E-02 10335   0.659E-01    0.603E-01
DAV:   4    -0.110056101299E+04    0.94010E-02   -0.29359E-02  9435   0.580E-01    0.310E-01
DAV:   5    -0.110056110047E+04   -0.87479E-04   -0.95790E-03  8625   0.225E-01    0.244E-01
DAV:   6    -0.110056078083E+04    0.31964E-03   -0.82321E-04  8595   0.926E-02    0.151E-01
DAV:   7    -0.110056073450E+04    0.46332E-04   -0.47491E-04  7635   0.563E-02
   1 F= -.11005607E+04 E0= -.11005339E+04  d E =-.536405E-01  mag=    -0.3177

  free  energy   TOTEN  =     -1100.56073450 eV
  energy  without entropy=    -1100.50709404  energy(sigma->0) =    -1100.53391427
```

It started from PET-OMat's structure, slightly shaken. In 13 steps F fell by 0.11 eV, E0 ended at −1100.5339 eV, and the largest force ended at 0.042 eV/Å. The cell's moment is −0.32 μB, against 0.00 without the defect.

Its atoms are F 1 to 9, Mn 10 to 17, As 18 to 25 and Te 26 to 57. These are the relaxed atoms nearest to the defect, and any others that moved far, with the moments that VASP found in their spheres.

| Atom | From the defect (Å) | Offset x, y, z (Å) | Moved (Å) | Moment (μB) |
|---|---|---|---|---|
| F9 (the defect's) | 0.00 | 0.00 0.00 0.00 |  | 0.03 |
| Mn11 | 1.93 | −0.12 0.07 1.93 | 0.51 | 4.54 |
| Te34 | 2.52 | −0.50 −2.20 −1.11 | 0.28 | 0.00 |
| Te42 | 2.61 | −0.50 2.31 −1.11 | 0.27 | 0.01 |
| F4 | 3.02 | −0.51 −1.98 2.22 | 0.18 | −0.02 |
| F6 | 3.14 | −0.59 2.10 2.26 | 0.12 | 0.02 |
| Te53 | 3.31 | −0.06 0.04 −3.31 | 0.05 | −0.01 |
| Te32 | 3.40 | −3.22 0.08 1.10 | 0.19 | −0.01 |
| Te43 | 3.44 | 2.74 0.08 2.08 | 0.47 | −0.03 |
| Te57 | 3.59 | 3.01 −1.95 −0.05 | 0.15 | −0.02 |
| Te33 | 3.63 | 2.98 2.07 −0.04 | 0.16 | 0.00 |
| As21 | 3.77 | −3.16 −1.97 −0.60 | 0.10 | −0.01 |
| As23 | 3.87 | −3.15 2.14 −0.68 | 0.06 | −0.01 |
| F5 | 3.96 | −0.79 0.05 3.88 | 0.17 | 0.02 |
| Te37 | 8.30 | −4.43 −3.99 5.77 | 0.33 | −0.01 |

These pairs are much closer than any of their kind in the perfect crystal: Te–F at 2.52 Å.

E_defect − E_perfect = −1100.5339 − (−1095.4558) = −5.078 eV.

With the second sampling of k the same atoms gave this.

```
   1 F= -.11006302E+04 E0= -.11006058E+04  d E =-.488010E-01  mag=    -0.2828
```

There the difference is −1100.6058 − (−1095.4915) = −5.114 eV, which is the one used, as that mesh is denser. The error bar is √(0.036² + 0.001²), which is rounded to 0.04 eV.

Against the pure elements, E_f = −5.114 − (−2.857) = −2.26 ± 0.04 eV. It becomes −2.26 − (−3.86) = 1.60 eV when fixed by the rival phases. The first start shown for this charge has a formation energy lower by 0.174 eV, and that one counts.

#### The F-on-Te antisite, on site Te3

##### Charge 0

VASP printed this energy after each step of the relaxation, in eV, and then these last iterations.

```
   1 F= -.10751210E+04 E0= -.10750911E+04  d E =-.597019E-01  mag=    -0.2014
   1 F= -.10751657E+04 E0= -.10751333E+04  d E =-.107517E+04  mag=    -0.1245
   2 F= -.10751797E+04 E0= -.10751461E+04  d E =-.107518E+04  mag=    -0.0301
   3 F= -.10751866E+04 E0= -.10751527E+04  d E =-.107519E+04  mag=     0.0135
   4 F= -.10751902E+04 E0= -.10751562E+04  d E =-.107519E+04  mag=     0.0620
   5 F= -.10751922E+04 E0= -.10751584E+04  d E =-.107519E+04  mag=     0.0877
   6 F= -.10751949E+04 E0= -.10751612E+04  d E =-.107519E+04  mag=     0.0806
   7 F= -.10751962E+04 E0= -.10751624E+04  d E =-.107520E+04  mag=     0.0801
   8 F= -.10751979E+04 E0= -.10751643E+04  d E =-.107520E+04  mag=     0.0854
   9 F= -.10751990E+04 E0= -.10751655E+04  d E =-.107520E+04  mag=     0.0977
  10 F= -.10751998E+04 E0= -.10751664E+04  d E =-.107520E+04  mag=     0.0981
   1 F= -.10752003E+04 E0= -.10751671E+04  d E =-.663486E-01  mag=     0.0981

       N       E                     dE             d eps       ncg     rms          rms(c)
...
DAV:   2    -0.107525607637E+04    0.36203E-01   -0.29742E-01  8130   0.173E+00    0.129E+00
DAV:   3    -0.107521345039E+04    0.42626E-01   -0.47990E-02  9375   0.815E-01    0.737E-01
DAV:   4    -0.107520114012E+04    0.12310E-01   -0.46933E-02  9225   0.668E-01    0.378E-01
DAV:   5    -0.107520092112E+04    0.21900E-03   -0.12727E-02  9150   0.265E-01    0.332E-01
DAV:   6    -0.107520033791E+04    0.58321E-03   -0.16775E-03  8790   0.142E-01    0.185E-01
DAV:   7    -0.107520025980E+04    0.78108E-04   -0.88905E-04  8340   0.747E-02
   1 F= -.10752003E+04 E0= -.10751671E+04  d E =-.663486E-01  mag=     0.0981

  free  energy   TOTEN  =     -1075.20025980 eV
  energy  without entropy=    -1075.13391121  energy(sigma->0) =    -1075.16708550
```

It started from PET-MAD's structure, slightly shaken. In 12 steps F fell by 0.08 eV, E0 ended at −1075.1671 eV, and the largest force ended at 0.026 eV/Å. The cell's moment is 0.10 μB, against 0.00 without the defect.

Its atoms are F 1 to 9, Mn 10 to 17, As 18 to 25 and Te 26 to 56. These are the relaxed atoms nearest to the defect, and any others that moved far, with the moments that VASP found in their spheres.

| Atom | From the defect (Å) | Offset x, y, z (Å) | Moved (Å) | Moment (μB) |
|---|---|---|---|---|
| F7 (the defect's) | 0.00 | 0.00 0.00 0.00 | 0.83 | 0.04 |
| Mn14 | 1.95 | −1.85 0.23 −0.58 | 0.31 | 4.57 |
| As18 | 2.71 | 0.58 −1.98 1.75 | 0.27 | 0.00 |
| F1 | 2.90 | −1.89 −1.80 −1.25 | 0.08 | 0.02 |
| As24 | 3.01 | 0.64 2.45 1.62 | 0.18 | 0.01 |
| F8 | 3.17 | −1.80 2.29 −1.26 | 0.15 | −0.03 |
| F2 | 3.29 | −1.76 0.24 −2.77 | 0.09 | 0.02 |
| Te31 | 3.36 | −2.06 −1.84 1.91 | 0.12 | 0.00 |
| Te54 | 3.62 | −2.00 2.36 1.89 | 0.12 | −0.01 |
| As21 | 3.78 | 1.11 0.34 3.60 | 0.13 | 0.00 |
| Te27 | 3.82 | 1.22 −1.72 −3.18 | 0.06 | −0.02 |
| Te36 | 3.95 | 0.82 −3.87 −0.11 | 0.11 | 0.00 |
| Te50 | 4.06 | 1.23 2.28 −3.12 | 0.06 | 0.02 |
| Mn15 | 4.15 | −1.65 −1.79 −3.37 | 0.05 | 4.57 |
| As23 | 5.50 | 1.04 4.11 3.51 | 0.32 | 0.01 |
| Te47 | 6.10 | −4.61 −1.82 −3.56 | 0.33 | 0.00 |

E_defect − E_perfect = −1075.1671 − (−1095.4558) = 20.289 eV.

With the second sampling of k the same atoms gave this.

```
   1 F= -.10752382E+04 E0= -.10752067E+04  d E =-.631085E-01  mag=     0.1669
```

There the difference is −1075.2067 − (−1095.4915) = 20.285 eV, which is the one used, as that mesh is denser. The error bar is √(0.004² + 0.001²), which is rounded to 0.01 eV.

Against the pure elements, E_f = 20.285 + (−25.247) − (−2.857) = −2.11 ± 0.01 eV. It becomes −2.11 + (0.05) − (−3.86) = 1.81 eV when fixed by the rival phases.

### All the formation energies

| Defect | fixed by the rival phases (eV) | Error bar (eV) |
|---|---|---|
| Mn vacancy | 1.85 | 0.04 |
| Mn interstitial | 0.63 | 0.01 |
| Mn-on-As antisite | 0.74 | 0.02 |
| Mn-on-Te antisite | 0.89 | 0.02 |
| As vacancy | 0.71 | 0.02 |
| As interstitial | 1.09 | 0.06 |
| As-on-Mn antisite | 1.76 | 0.06 |
| As-on-Te antisite | 0.60 | 0.03 |
| Te vacancy | 1.69 | 0.02 |
| Te interstitial | 1.25 | 0.04 |
| Te-on-Mn antisite | 2.27 | 0.01 |
| Te-on-As antisite | 0.47 | 0.02 |
| Te-on-F antisite | 2.21 | 0.03 |
| F vacancy | 0.36 | 0.07 |
| F interstitial | 1.43 | 0.08 |
| F-on-Te antisite | 1.81 | 0.01 |

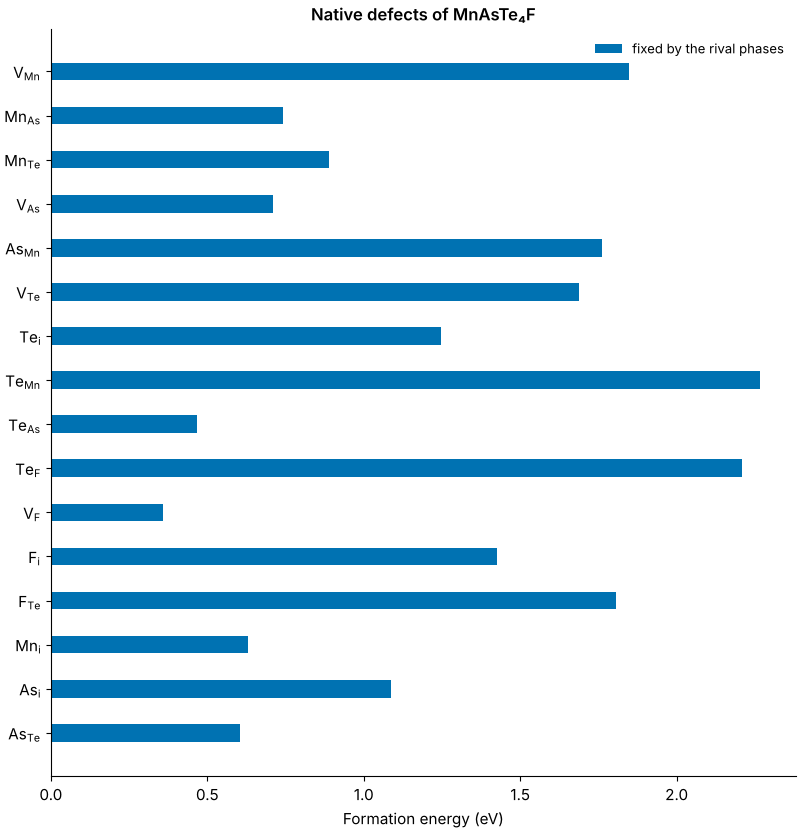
Each defect's formation energy at the chemical potentials that the neighbouring phases fix. V is a vacancy. A subscript i marks an interstitial. A pair of elements is an atom of the first on a site of the second.

### Disorder that keeps the composition

A set of defects that keeps the composition has an energy that depends on no chemical potential. Its members are far apart. In its error bar their changes with k add with their signs.

| Set | Defects | Their E_f against the pure elements (eV) | Sum (eV) | For each defect (eV) |
|---|---|---|---|---|
| As–Te exchange | As-on-Te antisite, Te-on-As antisite | (0.59) + (0.48) | 1.07 ± 0.02 | 0.54 |
| F Frenkel pair | F vacancy, F interstitial | (4.22) + (−2.43) | 1.78 ± 0.15 | 0.89 |
| As Frenkel pair | As vacancy, As interstitial | (0.67) + (1.12) | 1.80 ± 0.07 | 0.90 |
| Mn Frenkel pair | Mn vacancy, Mn interstitial | (3.83) + (−1.36) | 2.47 ± 0.04 | 1.24 |
| Mn–As exchange | Mn-on-As antisite, As-on-Mn antisite | (−1.28) + (3.79) | 2.50 ± 0.08 | 1.25 |
| Schottky set | As vacancy, F vacancy, Mn vacancy, 4 × Te vacancy | (0.67) + (4.22) + (3.83) + 4 × (1.63), with 7 atoms returned to the crystal at −0.799 each | 9.66 ± 0.11 | 1.38 |
| Te Frenkel pair | Te vacancy, Te interstitial | (1.63) + (1.30) | 2.93 ± 0.05 | 1.47 |
| Mn–Te exchange | Mn-on-Te antisite, Te-on-Mn antisite | (−1.15) + (4.31) | 3.16 ± 0.02 | 1.58 |
| Te–F exchange | Te-on-F antisite, F-on-Te antisite | (6.12) + (−2.11) | 4.02 ± 0.03 | 2.01 |

### Limits

The supercell has 56 atoms, and no larger one was tried. Each kind was calculated on one site, from one start, except for the few that were started again, where the lowest formation energy counts. Clusters and impurities are left out, so the cheapest defect is only that among defects of single atoms. The crystal has covalent Te–As and Te–Te bonds, so a defect of a whole bonded group, which wasn't tried, could be cheaper. In 1 of the states that count the energy had nearly stopped falling, but a force of over 0.1 eV/Å was left. The error bars cover the k-points, and the unfinished relaxation, and leave out the cell's size, the functional and any lower minimum that no start found. The filling of the shells with U wasn't controlled, so part of an energy's change with k may be a change of filling. Spin–orbit coupling is left out. The balance between an ion's charges, and so the levels and chemical potentials, depends on U. The ions' moments start with 2 Mn up and 2 Mn down in the cell of 28 atoms, an order taken from the study of its magnetism. A Hubbard term is added, with U − J = 1.9 eV on the d shell of Mn (fitted so that the shell has HSE06's moment), in the crystal and in every phase that holds that element.
